# Simulated properties of SrEuCdSe3O9, polymorph F1 (part 5 of 5)

The nominal charges in SrEuCdSe3O9 are Sr +2, Eu +2, Cd +2, Se +4 and O -2. A structure search gave the polymorphs and their orderings their names. “The learned potential” is the interatomic potential of that search. PET-MAD and PET-OMat are open learned potentials, and are named wherever they're used. Our DFT code, like VASP, is a plane-wave DFT code. These logs supplement a report on the compound, whose other calculations supply the inputs that aren't derived here.

F1-1, one ordering of polymorph F1, as relaxed in r²SCAN+rVV10 with no U, in fractional coordinates:
P1; a 9.462, b 9.638, c 10.857, α 83.6, β 81.4, γ 65.1
Sr 0.477 0.623 0.749
Sr 0.572 0.714 0.342
Sr 0.765 0.612 0.983
Sr 0.849 0.711 0.571
Eu 0.194 0.043 0.915
Eu 0.819 0.960 0.092
Eu 0.903 0.059 0.681
Eu 0.096 0.953 0.323
Cd 0.239 0.390 0.997
Cd 0.431 0.277 0.666
Cd 0.516 0.363 0.242
Cd 0.153 0.306 0.419
Se 0.568 0.935 0.828
Se 0.023 0.379 0.766
Se 0.650 0.285 0.897
Se 0.100 0.736 0.835
Se 0.919 0.271 0.163
Se 0.350 0.690 0.109
Se 0.990 0.614 0.225
Se 0.434 0.071 0.170
Se 0.233 0.597 0.494
Se 0.678 0.058 0.436
Se 0.316 0.979 0.556
Se 0.753 0.395 0.502
O 0.636 0.041 0.719
O 0.634 0.238 0.053
O 0.460 0.364 0.858
O 0.038 0.428 0.612
O 0.335 0.147 0.558
O 0.035 0.627 0.942
O 0.329 0.523 0.104
O 0.352 0.233 0.252
O 0.332 0.133 0.043
O 0.212 0.299 0.807
O 0.317 0.437 0.410
O 0.334 0.534 0.622
O 0.997 0.366 0.050
O 0.956 0.556 0.377
O 0.803 0.700 0.181
O 0.374 0.755 0.958
O 0.680 0.447 0.886
O 0.359 0.952 0.251
O 0.654 0.895 0.428
O 0.669 0.579 0.554
O 0.652 0.427 0.377
O 0.538 0.608 0.149
O 0.655 0.756 0.769
O 0.677 0.902 0.948
O 0.306 0.719 0.416
O 0.293 0.915 0.707
O 0.127 0.058 0.516
O 0.714 0.112 0.284
O 0.012 0.779 0.237
O 0.673 0.301 0.615
O 0.996 0.215 0.777
O 0.012 0.914 0.897
O 0.990 0.774 0.716
O 0.866 0.976 0.481
O 0.003 0.086 0.109
O 0.023 0.235 0.286
Sr has 7 O at 2.44–2.70 Å; Eu has 7 O at 2.42–2.70 Å; Cd has 6 or 7 O at 2.27–2.60 Å; Se has 3 O at 1.69–1.74 Å.
By those neighbours, the Sr polyhedra share corners and edges with one another and form chains; the Eu polyhedra share corners and edges with one another and form chains; the Cd polyhedra share corners and edges with one another and form chains; no two Se share an anion. All the bonds between cations and anions together form a three-dimensional network.

A calculation below may use another cell or other axes, or relax the structure again.

## Band edges against the vacuum of SrEuCdSe₃O₉, polymorph F1

### Set-up

The slabs are cut from F1-1, the ordering of polymorph F1 that stands for the most weight at 300 K, 74%. All the spins start parallel, as in the lowest order that fits the crystal's cell. No other order or filling of the orbitals was tried in the slabs. U is 5.8 eV on Eu, as calculated for this crystal. The crystal's cell and atoms were relaxed without U, and are kept. The slabs are those of the surface energies, with the same indices.

A crystal's levels have no zero of their own, so a slab ties them to the vacuum. A thin slab's own levels are moved by its faces and by confinement, so the crystal's edges are carried into it instead, by the potential at the cores of the atoms in its middle. The ionisation energy runs from the valence top to the vacuum, and the electron affinity from the conduction bottom. Both depend on the face, through its dipole.

### The crystal

In r²SCAN+rVV10+U on a 2×2×2 mesh, VASP printed the potential at each atom's core, and the levels at the k-points of the two edges:

```
 average (electrostatic) potential at core
       1-120.1623       2-120.0604       3-120.1497       4-120.0809       5-120.0220
       6-120.1708       7-120.0378       8-119.9906       9-119.9529      10-120.1519
      11-120.0120      12-119.9945      13-119.9877      14-120.0057      15-119.8815
      16-120.0181      17-119.8812      18-119.8671      19-119.7990      20-119.9175
      21-119.8213      22-120.0131      23-119.9942      24-119.9285      25-119.8941
      26-119.9726      27-119.9259      28-119.9499      29-119.7952      30-119.9924
      31-119.8630      32-119.9515      33-119.9435      34-119.8278      35-119.8604
      36-119.8162      37 -61.1345      38 -61.0973      39 -61.1073      40 -61.1307
      41 -60.9778      42 -61.0782      43 -60.9674      44 -60.9612      45 -60.9972
      46 -60.9418      47 -61.0241      48 -60.9992      49 -60.0743      50 -59.8606
      51 -60.0853      52 -60.0502      53 -72.1410      54 -72.1426      55 -72.0671
      56 -72.0625      57 -88.8603      58 -88.8449      59 -88.8751      60 -88.6687

 spin component 1
 k-point     3 :       0.0000    0.5000    0.0000
  band No.  band energies     occupation 
    234       5.4072      1.00000
    235       5.4374      1.00000
    236       5.4532      1.00000
    237       7.0690      0.00000
    238       7.3604      0.00000
    239       7.5673      0.00000

 spin component 1
 k-point     8 :       0.5000    0.5000    0.5000
  band No.  band energies     occupation 
    234       5.4073      1.00000
    235       5.4375      1.00000
    236       5.4515      1.00000
    237       6.9106      0.00000
    238       7.0356      0.00000
    239       7.3466      0.00000
```

The highest filled level is 5.453 eV and the lowest empty one 6.911, on the crystal's own zero. The gap on this mesh is 1.458 eV.

### The (1 −1 0) face

The slab has 120 atoms in 2 repeats of the crystal, and as cut is 9.4 Å thick. No thicker one was run in DFT.

This is VASP's electrostatic energy of an electron, averaged over planes, on the slab's own zero. Each pair is a height above the slab's middle in Å and the energy in eV.

```
−11.91 3.773; −11.41 3.774; −10.91 3.774; −10.41 3.775; −9.91 3.775; −9.41 3.776; −8.91 3.776; −8.41 3.777; −7.91 3.778; −7.41 3.777; −6.91 3.769; −6.41 3.727; −5.91 3.508; −5.41 2.427; −4.91 −2.017; −4.41 −5.991; −3.91 −6.415; −3.41 −5.911; −2.91 −4.125; −2.41 −3.139; −1.91 −6.531; −1.41 −7.052; −0.91 −5.593; −0.41 −5.305; 0.09 −2.634; 0.59 −5.853; 1.09 −5.938; 1.59 −7.052; 2.09 −5.876; 2.59 −2.362; 3.09 −5.281; 3.59 −5.961; 4.09 −6.245; 4.59 −5.377; 5.09 −0.403; 5.59 2.950; 6.09 3.610; 6.59 3.744; 7.09 3.770; 7.59 3.775; 8.09 3.775; 8.59 3.774; 9.09 3.773; 9.59 3.773; 10.09 3.772; 10.59 3.772; 11.09 3.771; 11.59 3.771; 12.09 3.771
```

The vacuum level, read 1.5 Å from the cell's edge, is 3.774 eV below the slab and 3.771 above it. It changes by 0.001 eV over the next 0.7 Å inward.

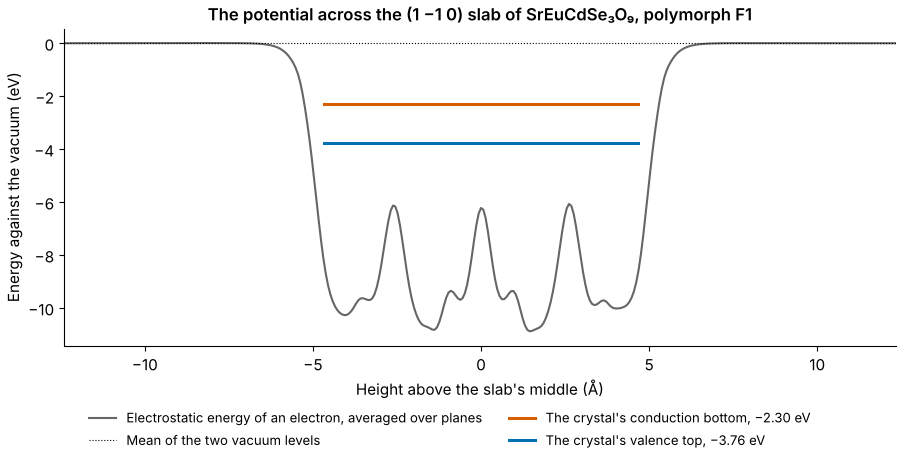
The potential across the (1 −1 0) slab in r²SCAN+rVV10+U, with the crystal's band edges placed on it.

VASP printed the potential at each atom's core, and the levels at the k-points of the slab's highest filled one and its lowest empty one:

```
 average (electrostatic) potential at core
       1-124.9905       2-124.6797       3-124.7257       4-124.9088       5-125.0954
       6-125.0169       7-124.8512       8-124.8018       9-124.7088      10-124.9565
      11-125.1162      12-125.3527      13-125.2389      14-124.8680      15-124.9055
      16-125.0700      17-124.8625      18-125.2770      19-125.2121      20-125.3633
      21-125.6946      22-125.4103      23-125.3773      24-125.4912      25-125.3609
      26-125.3398      27-125.3381      28-125.2868      29-125.2708      30-125.2734
      31-125.5126      32-125.3650      33-125.5336      34-125.4939      35-125.6451
      36-125.3031      37-125.3578      38-125.5989      39-125.3895      40-125.5916
      41-125.4347      42-125.4962      43-125.2147      44-125.2863      45-125.3169
      46-125.3096      47-125.4005      48-125.4266      49-125.5145      50-125.2144
      51-125.4772      52-125.7424      53-125.3413      54-125.4311      55-124.9963
      56-125.1449      57-125.2549      58-124.7879      59-124.9622      60-125.1232
      61-125.2025      62-124.9822      63-124.7693      64-125.1745      65-125.0094
      66-124.7670      67-125.2209      68-124.8243      69-125.1160      70-124.8111
      71-124.7460      72-124.6855      73 -65.9598      74 -65.9494      75 -66.1722
      76 -65.9710      77 -66.0273      78 -66.3286      79 -66.3615      80 -66.4824
      81 -66.4111      82 -66.5678      83 -66.5602      84 -66.4475      85 -66.3504
      86 -66.5449      87 -66.4673      88 -66.5969      89 -66.4454      90 -66.4807
      91 -66.0651      92 -66.2803      93 -65.9819      94 -65.9222      95 -66.2257
      96 -66.0036      97 -65.9345      98 -65.7065      99 -65.4173     100 -65.5375
     101 -65.5713     102 -65.4000     103 -65.7678     104 -65.8268     105 -77.4562
     106 -77.6009     107 -77.5341     108 -77.4871     109 -77.5168     110 -77.5233
     111 -77.5657     112 -77.6187     113 -94.1470     114 -94.3351     115 -94.0879
     116 -94.1782     117 -94.1641     118 -94.0907     119 -94.1846     120 -94.2734

 spin component 1
 k-point     1 :       0.0000    0.0000    0.0000
  band No.  band energies     occupation 
    470       0.0216      1.00000
    471       0.0343      1.00000
    472       0.0575      1.00000
    473       1.5000      0.00000
    474       1.5454      0.00000
    475       1.6325      0.00000

 spin component 1
 k-point     2 :       0.5000    0.0000    0.0000
  band No.  band energies     occupation 
    470       0.0242      1.00000
    471       0.0335      1.00000
    472       0.0552      1.00000
    473       1.4658      0.00000
    474       1.5563      0.00000
    475       1.5916      0.00000
```

The potential at each atom's core, in eV, is compared with that at the same site of the crystal. The atoms marked as inner give the shift between the two zeros, and the others show how far the face's influence reaches.

| Atom | Height (Å) | In the slab | In the crystal | Shift | Inner |
| --- | --- | --- | --- | --- | --- |
| Se 73 | −4.60 | −65.960 | −60.942 | −5.018 |  |
| Se 74 | −4.55 | −65.949 | −61.135 | −4.815 |  |
| O 3 | −4.55 | −124.726 | −119.950 | −4.776 |  |
| Se 75 | −4.53 | −66.172 | −60.997 | −5.175 |  |
| O 2 | −4.52 | −124.680 | −120.162 | −4.517 |  |
| O 6 | −4.50 | −125.017 | −119.988 | −5.029 |  |
| O 4 | −4.49 | −124.909 | −120.081 | −4.828 |  |
| O 1 | −4.49 | −124.990 | −119.894 | −5.096 |  |
| Se 77 | −4.46 | −66.027 | −60.978 | −5.049 |  |
| Se 76 | −4.44 | −65.971 | −61.097 | −4.874 |  |
| Se 78 | −4.40 | −66.329 | −61.078 | −5.250 |  |
| O 5 | −4.34 | −125.095 | −120.018 | −5.077 |  |
| O 7 | −3.97 | −124.851 | −119.799 | −5.052 |  |
| O 8 | −3.93 | −124.802 | −119.928 | −4.873 |  |
| O 9 | −3.92 | −124.709 | −119.863 | −4.846 |  |
| O 11 | −3.80 | −125.116 | −119.995 | −5.122 |  |
| O 10 | −3.78 | −124.957 | −119.816 | −5.140 |  |
| O 12 | −3.67 | −125.353 | −120.038 | −5.315 |  |
| Sr 97 | −3.34 | −65.934 | −60.074 | −5.860 |  |
| Sr 98 | −3.33 | −65.707 | −59.861 | −5.846 |  |
| Cd 105 | −3.31 | −77.456 | −72.062 | −5.394 |  |
| Eu 113 | −3.30 | −94.147 | −88.875 | −5.272 |  |
| O 13 | −3.28 | −125.239 | −120.012 | −5.227 |  |
| Cd 106 | −3.27 | −77.601 | −72.141 | −5.460 |  |
| Eu 114 | −3.25 | −94.335 | −88.845 | −5.490 |  |
| O 14 | −3.25 | −124.868 | −119.828 | −5.040 |  |
| O 15 | −3.21 | −124.906 | −119.994 | −4.911 |  |
| O 17 | −3.13 | −124.862 | −119.860 | −5.002 |  |
| O 18 | −3.08 | −125.277 | −120.013 | −5.264 |  |
| O 16 | −3.00 | −125.070 | −120.152 | −4.918 |  |
| O 19 | −2.15 | −125.212 | −119.926 | −5.286 |  |
| O 20 | −2.09 | −125.363 | −119.918 | −5.446 | yes |
| O 21 | −2.06 | −125.695 | −120.150 | −5.545 | yes |
| O 22 | −2.05 | −125.410 | −119.951 | −5.459 | yes |
| O 23 | −2.02 | −125.377 | −119.882 | −5.496 | yes |
| O 24 | −1.94 | −125.491 | −119.991 | −5.501 | yes |
| Sr 99 | −1.84 | −65.417 | −60.050 | −5.367 | yes |
| Eu 115 | −1.82 | −94.088 | −88.669 | −5.419 | yes |
| Eu 116 | −1.78 | −94.178 | −88.860 | −5.318 | yes |
| Sr 100 | −1.77 | −65.537 | −60.085 | −5.452 | yes |
| Cd 107 | −1.77 | −77.534 | −72.067 | −5.467 | yes |
| Cd 108 | −1.76 | −77.487 | −72.143 | −5.344 | yes |
| O 25 | −1.59 | −125.361 | −120.022 | −5.339 | yes |
| O 26 | −1.53 | −125.340 | −119.953 | −5.387 | yes |
| O 27 | −1.44 | −125.338 | −119.944 | −5.395 | yes |
| O 28 | −1.40 | −125.287 | −119.821 | −5.466 | yes |
| O 29 | −1.36 | −125.271 | −119.881 | −5.390 | yes |
| O 30 | −1.36 | −125.273 | −119.795 | −5.478 | yes |
| Se 79 | −0.82 | −66.362 | −61.024 | −5.337 | yes |
| Se 80 | −0.72 | −66.482 | −60.999 | −5.483 | yes |
| Se 81 | −0.69 | −66.411 | −60.961 | −5.450 | yes |
| Se 82 | −0.68 | −66.568 | −61.131 | −5.437 | yes |
| Se 83 | −0.68 | −66.560 | −61.107 | −5.453 | yes |
| O 31 | −0.64 | −125.513 | −119.992 | −5.520 | yes |
| Se 84 | −0.62 | −66.448 | −60.967 | −5.480 | yes |
| O 32 | −0.61 | −125.365 | −119.973 | −5.392 | yes |
| O 33 | −0.52 | −125.534 | −120.060 | −5.473 | yes |
| O 34 | −0.50 | −125.494 | −120.006 | −5.488 | yes |
| O 35 | −0.46 | −125.645 | −120.171 | −5.474 | yes |
| O 36 | −0.46 | −125.303 | −119.867 | −5.436 | yes |
| O 37 | 0.46 | −125.358 | −119.894 | −5.464 | yes |
| O 38 | 0.50 | −125.599 | −120.162 | −5.437 | yes |
| O 39 | 0.54 | −125.389 | −119.950 | −5.440 | yes |
| O 40 | 0.58 | −125.592 | −120.081 | −5.511 | yes |
| O 41 | 0.63 | −125.435 | −120.018 | −5.417 | yes |
| Se 85 | 0.63 | −66.350 | −60.942 | −5.409 | yes |
| O 42 | 0.69 | −125.496 | −119.988 | −5.508 | yes |
| Se 86 | 0.70 | −66.545 | −61.135 | −5.410 | yes |
| Se 87 | 0.72 | −66.467 | −60.997 | −5.470 | yes |
| Se 88 | 0.75 | −66.597 | −61.097 | −5.500 | yes |
| Se 89 | 0.78 | −66.445 | −60.978 | −5.468 | yes |
| Se 90 | 0.84 | −66.481 | −61.078 | −5.402 | yes |
| O 43 | 1.35 | −125.215 | −119.799 | −5.416 | yes |
| O 44 | 1.43 | −125.286 | −119.928 | −5.358 | yes |
| O 45 | 1.46 | −125.317 | −119.863 | −5.454 | yes |
| O 46 | 1.49 | −125.310 | −119.816 | −5.493 | yes |
| O 47 | 1.56 | −125.400 | −119.995 | −5.406 | yes |
| O 48 | 1.59 | −125.427 | −120.038 | −5.389 | yes |
| Eu 117 | 1.78 | −94.164 | −88.875 | −5.289 | yes |
| Cd 109 | 1.80 | −77.517 | −72.062 | −5.454 | yes |
| Cd 110 | 1.81 | −77.523 | −72.141 | −5.382 | yes |
| Sr 101 | 1.84 | −65.571 | −60.074 | −5.497 | yes |
| Sr 102 | 1.86 | −65.400 | −59.861 | −5.539 | yes |
| Eu 118 | 1.86 | −94.091 | −88.845 | −5.246 | yes |
| O 49 | 1.97 | −125.514 | −120.012 | −5.502 | yes |
| O 50 | 2.02 | −125.214 | −119.828 | −5.387 | yes |
| O 51 | 2.07 | −125.477 | −119.994 | −5.483 | yes |
| O 52 | 2.13 | −125.742 | −120.152 | −5.591 |  |
| O 53 | 2.13 | −125.341 | −119.860 | −5.481 |  |
| O 54 | 2.18 | −125.431 | −120.013 | −5.418 |  |
| O 57 | 3.11 | −125.255 | −120.150 | −5.105 |  |
| O 55 | 3.14 | −124.996 | −119.926 | −5.070 |  |
| O 58 | 3.16 | −124.788 | −119.951 | −4.836 |  |
| O 56 | 3.22 | −125.145 | −119.918 | −5.227 |  |
| O 59 | 3.24 | −124.962 | −119.882 | −5.081 |  |
| Sr 103 | 3.29 | −65.768 | −60.050 | −5.718 |  |
| Eu 120 | 3.31 | −94.273 | −88.860 | −5.413 |  |
| Eu 119 | 3.32 | −94.185 | −88.669 | −5.516 |  |
| Cd 112 | 3.33 | −77.619 | −72.143 | −5.476 |  |
| O 60 | 3.35 | −125.123 | −119.991 | −5.133 |  |
| Cd 111 | 3.36 | −77.566 | −72.067 | −5.499 |  |
| Sr 104 | 3.37 | −65.827 | −60.085 | −5.742 |  |
| O 61 | 3.66 | −125.203 | −120.022 | −5.180 |  |
| O 62 | 3.75 | −124.982 | −119.953 | −5.029 |  |
| O 64 | 3.88 | −125.174 | −119.821 | −5.353 |  |
| O 63 | 3.89 | −124.769 | −119.944 | −4.826 |  |
| O 65 | 3.97 | −125.009 | −119.881 | −5.128 |  |
| O 66 | 3.98 | −124.767 | −119.795 | −4.972 |  |
| Se 91 | 4.44 | −66.065 | −61.024 | −5.041 |  |
| O 68 | 4.48 | −124.824 | −119.973 | −4.852 |  |
| O 69 | 4.50 | −125.116 | −120.060 | −5.056 |  |
| O 71 | 4.53 | −124.746 | −120.171 | −4.575 |  |
| Se 95 | 4.53 | −66.226 | −61.107 | −5.118 |  |
| O 67 | 4.54 | −125.221 | −119.992 | −5.228 |  |
| Se 94 | 4.54 | −65.922 | −61.131 | −4.792 |  |
| Se 92 | 4.54 | −66.280 | −60.999 | −5.281 |  |
| Se 93 | 4.57 | −65.982 | −60.961 | −5.021 |  |
| O 70 | 4.59 | −124.811 | −120.006 | −4.805 |  |
| O 72 | 4.59 | −124.686 | −119.867 | −4.818 |  |
| Se 96 | 4.61 | −66.004 | −60.967 | −5.036 |  |

The 56 inner atoms' mean shift is −5.436 eV, with a scatter of 0.062 about a slope that, if it went on, would drop 0.01 eV from the middle to a side.

So the crystal's valence top lies at 5.453 + (−5.436) = 0.017 eV on the slab's zero. The ionisation energy is 3.772 − (0.017) = 3.755 eV, as the mean of 3.76 below and 3.75 above. The electron affinity is that less the gap, 3.755 − 1.458 = 2.298 eV.

For both energies the error in eV is 0.062 for the inner cores' scatter and 0.009 for the field inside, which combine as √(0.062² + 0.009²) = 0.063. The slab's highest filled level lies 0.04 eV above the crystal's valence top. Within the atoms' spheres it is 97% Eu f and 2% O p, with 53% on the 53% of the atoms that lie within 2.5 Å of the outermost. The slab's lowest empty level lies 0.01 eV below the crystal's conduction bottom. Within the atoms' spheres it is 35% Cd s, 24% O p and 19% Se p, with 55% on the 53% of the atoms that lie within 2.5 Å of the outermost.

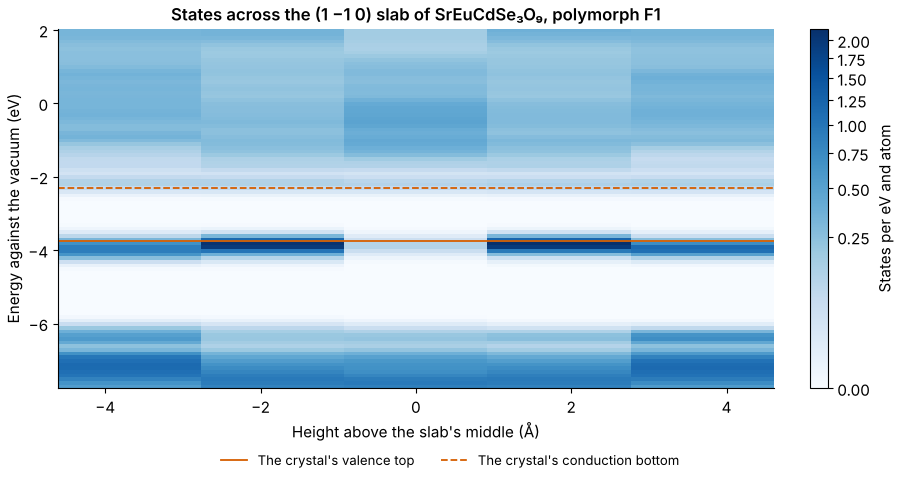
The density of states in slices across the (1 −1 0) slab in r²SCAN+rVV10+U, counting only what lies within the atoms' spheres, with each atom shared between its two nearest slices. It comes from a 2×2×1 mesh with each level broadened by a Gaussian of 0.1 eV, so edges are blurred and a wide band can show false dips. The colour scale is stretched at its low end, so that faint states show.

These are the states per eV and atom near the edges, by slices of height in Å. Energies are in eV from the crystal's valence top.

| Energy | −4.6 to −2.8 | −2.8 to −0.9 | −0.9 to 0.9 | 0.9 to 2.8 | 2.8 to 4.6 |
| --- | --- | --- | --- | --- | --- |
| −2.36 | 0.199 | 0.088 | 0.054 | 0.037 | 0.079 |
| −2.16 | 0.008 | 0.003 | 0.001 | 0.000 | 0.000 |
| −1.96 | 0.000 | 0.000 | 0.000 | 0.000 | 0.000 |
| −1.76 | 0.000 | 0.000 | 0.000 | 0.000 | 0.000 |
| −1.56 | 0.000 | 0.000 | 0.000 | 0.000 | 0.000 |
| −1.36 | 0.000 | 0.000 | 0.000 | 0.000 | 0.000 |
| −1.16 | 0.000 | 0.000 | 0.000 | 0.000 | 0.000 |
| −0.96 | 0.000 | 0.000 | 0.000 | 0.000 | 0.000 |
| −0.76 | 0.000 | 0.000 | 0.000 | 0.000 | 0.000 |
| −0.56 | 0.048 | 0.019 | 0.000 | 0.005 | 0.014 |
| −0.36 | 0.639 | 0.373 | 0.012 | 0.272 | 0.523 |
| −0.16 | 0.897 | 1.947 | 0.113 | 1.961 | 1.152 |
| 0.04 | 0.325 | 1.169 | 0.051 | 1.205 | 0.261 |
| 0.24 | 0.013 | 0.040 | 0.001 | 0.037 | 0.006 |
| 0.44 | 0.000 | 0.000 | 0.000 | 0.000 | 0.000 |
| 0.64 | 0.000 | 0.000 | 0.000 | 0.000 | 0.000 |
| 0.84 | 0.000 | 0.000 | 0.000 | 0.000 | 0.000 |
| 1.04 | 0.000 | 0.000 | 0.000 | 0.000 | 0.000 |
| 1.24 | 0.003 | 0.003 | 0.003 | 0.004 | 0.004 |
| 1.44 | 0.071 | 0.074 | 0.071 | 0.086 | 0.090 |
| 1.64 | 0.122 | 0.120 | 0.098 | 0.108 | 0.122 |
| 1.84 | 0.032 | 0.036 | 0.030 | 0.033 | 0.029 |
| 2.04 | 0.078 | 0.122 | 0.119 | 0.131 | 0.081 |
| 2.24 | 0.080 | 0.136 | 0.178 | 0.142 | 0.070 |
| 2.44 | 0.128 | 0.239 | 0.345 | 0.235 | 0.116 |
| 2.64 | 0.209 | 0.280 | 0.418 | 0.282 | 0.247 |
| 2.84 | 0.345 | 0.267 | 0.402 | 0.270 | 0.277 |
| 3.04 | 0.280 | 0.251 | 0.406 | 0.245 | 0.274 |
| 3.24 | 0.306 | 0.296 | 0.487 | 0.293 | 0.328 |
| 3.44 | 0.348 | 0.272 | 0.461 | 0.289 | 0.369 |
| 3.64 | 0.332 | 0.265 | 0.440 | 0.277 | 0.350 |
| 3.84 | 0.332 | 0.236 | 0.361 | 0.236 | 0.314 |

### The (001) face

The slab has 60 atoms in 1 repeat of the crystal, and as cut is 13.3 Å thick. No thicker one was run in DFT.

This is VASP's electrostatic energy of an electron, averaged over planes, on the slab's own zero. Each pair is a height above the slab's middle in Å and the energy in eV.

```
−13.90 3.131; −13.40 3.131; −12.90 3.131; −12.40 3.131; −11.90 3.131; −11.40 3.131; −10.90 3.131; −10.40 3.131; −9.90 3.131; −9.40 3.131; −8.90 3.131; −8.40 3.130; −7.90 3.127; −7.40 3.112; −6.90 3.039; −6.40 2.709; −5.90 1.349; −5.40 −0.841; −4.90 −5.849; −4.40 −4.920; −3.90 −3.091; −3.40 −4.309; −2.90 −6.291; −2.40 −6.474; −1.90 −5.622; −1.40 −6.819; −0.90 −6.347; −0.40 −5.790; 0.10 −3.353; 0.60 −5.536; 1.10 −6.007; 1.60 −6.347; 2.10 −5.606; 2.60 −6.159; 3.10 −5.054; 3.60 −3.261; 4.10 −5.232; 4.60 −5.467; 5.10 −2.346; 5.60 0.958; 6.10 2.484; 6.60 3.241; 7.10 3.390; 7.60 3.420; 8.10 3.426; 8.60 3.428; 9.10 3.428; 9.60 3.428; 10.10 3.428; 10.60 3.428; 11.10 3.428; 11.60 3.428; 12.10 3.428; 12.60 3.428; 13.10 3.428; 13.60 3.428; 14.10 3.428
```

The vacuum level, read 1.5 Å from the cell's edge, is 3.131 eV below the slab and 3.428 above it. It changes by 0.000 eV over the next 0.7 Å inward.

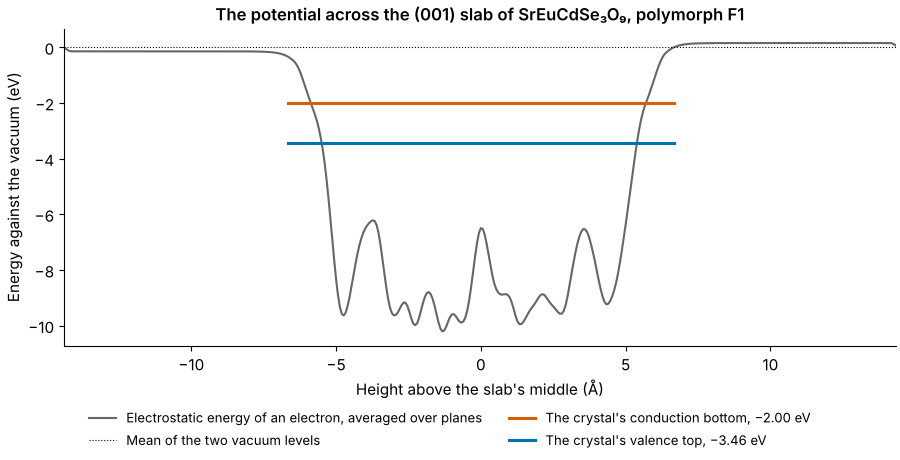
The potential across the (001) slab in r²SCAN+rVV10+U, with the crystal's band edges placed on it. The step at the cell's edge is the dipole correction.

VASP printed the potential at each atom's core, and the levels at the k-points of the slab's highest filled one and its lowest empty one:

```
 average (electrostatic) potential at core
       1-125.5167       2-124.5702       3-125.5539       4-124.7426       5-125.2797
       6-125.3955       7-124.7932       8-125.6604       9-125.7570      10-125.7859
      11-125.3888      12-125.7264      13-125.6874      14-125.5115      15-125.7004
      16-125.9127      17-125.5666      18-125.6544      19-125.5280      20-125.7714
      21-125.6620      22-125.6634      23-125.4494      24-125.5967      25-125.3719
      26-125.3731      27-125.2866      28-125.8274      29-124.8083      30-125.6431
      31-125.3956      32-125.6163      33-125.2292      34-124.4888      35-124.3933
      36-125.2181      37 -66.7137      38 -65.8282      39 -66.5106      40 -66.7781
      41 -66.9482      42 -66.7202      43 -66.6977      44 -66.7547      45 -66.5372
      46 -66.5239      47 -65.6683      48 -66.5472      49 -67.1380      50 -65.8371
      51 -65.7329      52 -65.8771      53 -77.8554      54 -77.8003      55 -77.6046
      56 -78.4608      57 -94.3259      58 -94.4405      59 -94.4936      60 -94.4935

 spin component 1
 k-point     4 :       0.3333    0.3333    0.0000
  band No.  band energies     occupation 
    234      -0.1945      1.00000
    235      -0.1708      1.00000
    236      -0.1617      1.00000
    237       0.2728      0.00000
    238       1.2173      0.00000
    239       1.6950      0.00000

 spin component 1
 k-point     1 :       0.0000    0.0000    0.0000
  band No.  band energies     occupation 
    234      -0.1964      1.00000
    235      -0.1651      1.00000
    236      -0.1623      1.00000
    237       0.2285      0.00000
    238       1.2592      0.00000
    239       1.7635      0.00000
```

The potential at each atom's core, in eV, is compared with that at the same site of the crystal. The atoms marked as inner give the shift between the two zeros, and the others show how far the face's influence reaches.

| Atom | Height (Å) | In the slab | In the crystal | Shift | Inner |
| --- | --- | --- | --- | --- | --- |
| Se 37 | −5.47 | −66.714 | −60.999 | −5.715 |  |
| O 2 | −4.98 | −124.570 | −119.926 | −4.644 |  |
| O 4 | −4.83 | −124.743 | −120.022 | −4.721 |  |
| Se 38 | −4.80 | −65.828 | −61.024 | −4.804 |  |
| O 3 | −4.79 | −125.554 | −119.918 | −5.636 |  |
| O 6 | −4.65 | −125.395 | −119.992 | −5.403 |  |
| O 1 | −4.59 | −125.517 | −119.821 | −5.695 |  |
| Sr 49 | −4.45 | −67.138 | −60.050 | −7.088 |  |
| O 5 | −4.11 | −125.280 | −120.081 | −5.199 |  |
| Cd 53 | −3.69 | −77.855 | −72.143 | −5.713 |  |
| Eu 57 | −3.42 | −94.326 | −88.875 | −5.451 |  |
| O 7 | −3.13 | −124.793 | −119.973 | −4.821 |  |
| O 9 | −3.05 | −125.757 | −120.162 | −5.595 |  |
| O 8 | −3.04 | −125.660 | −119.944 | −5.717 |  |
| Sr 50 | −2.68 | −65.837 | −60.074 | −5.763 | yes |
| Se 39 | −2.50 | −66.511 | −61.097 | −5.413 | yes |
| O 10 | −2.47 | −125.786 | −119.994 | −5.792 | yes |
| O 11 | −2.39 | −125.389 | −119.863 | −5.526 | yes |
| O 12 | −2.07 | −125.726 | −120.152 | −5.575 | yes |
| Se 40 | −1.84 | −66.778 | −61.135 | −5.644 | yes |
| Se 41 | −1.76 | −66.948 | −61.131 | −5.818 | yes |
| O 13 | −1.52 | −125.687 | −120.150 | −5.538 | yes |
| O 14 | −1.21 | −125.511 | −119.881 | −5.630 | yes |
| O 15 | −1.10 | −125.700 | −119.951 | −5.749 | yes |
| Se 42 | −1.10 | −66.720 | −61.107 | −5.613 | yes |
| Eu 58 | −0.90 | −94.441 | −88.860 | −5.580 | yes |
| O 16 | −0.61 | −125.913 | −120.171 | −5.742 | yes |
| O 17 | −0.55 | −125.567 | −119.928 | −5.638 | yes |
| O 18 | −0.45 | −125.654 | −120.018 | −5.636 | yes |
| Sr 51 | −0.18 | −65.733 | −60.085 | −5.648 | yes |
| Cd 54 | −0.02 | −77.800 | −72.141 | −5.659 | yes |
| O 19 | 0.46 | −125.528 | −119.953 | −5.575 | yes |
| O 20 | 0.54 | −125.771 | −119.988 | −5.784 | yes |
| O 21 | 0.57 | −125.662 | −120.060 | −5.602 | yes |
| Eu 59 | 0.99 | −94.494 | −88.845 | −5.649 | yes |
| O 22 | 1.12 | −125.663 | −120.038 | −5.626 | yes |
| Se 43 | 1.17 | −66.698 | −61.078 | −5.619 | yes |
| O 23 | 1.18 | −125.449 | −119.860 | −5.589 | yes |
| O 24 | 1.61 | −125.597 | −120.013 | −5.584 | yes |
| Se 44 | 1.75 | −66.755 | −60.978 | −5.777 | yes |
| Se 45 | 1.83 | −66.537 | −60.961 | −5.576 | yes |
| O 25 | 1.94 | −125.372 | −119.882 | −5.490 | yes |
| Se 46 | 2.42 | −66.524 | −60.967 | −5.556 | yes |
| O 26 | 2.55 | −125.373 | −119.795 | −5.578 | yes |
| Cd 55 | 2.60 | −77.605 | −72.067 | −5.538 | yes |
| O 27 | 2.69 | −125.287 | −119.867 | −5.420 | yes |
| O 28 | 2.71 | −125.827 | −119.991 | −5.837 | yes |
| O 29 | 3.10 | −124.808 | −119.950 | −4.858 |  |
| O 30 | 3.11 | −125.643 | −119.816 | −5.827 |  |
| Eu 60 | 3.58 | −94.493 | −88.669 | −5.825 |  |
| Sr 52 | 3.76 | −65.877 | −59.861 | −6.017 |  |
| O 31 | 3.98 | −125.396 | −120.006 | −5.390 |  |
| Cd 56 | 4.17 | −78.461 | −72.062 | −6.398 |  |
| O 34 | 4.32 | −124.489 | −119.799 | −4.690 |  |
| O 32 | 4.46 | −125.616 | −120.012 | −5.604 |  |
| O 36 | 4.57 | −125.218 | −119.995 | −5.224 |  |
| Se 47 | 4.72 | −65.668 | −60.942 | −4.727 |  |
| O 33 | 4.75 | −125.229 | −119.894 | −5.335 |  |
| O 35 | 5.03 | −124.393 | −119.828 | −4.566 |  |
| Se 48 | 5.40 | −66.547 | −60.997 | −5.550 |  |

The 33 inner atoms' mean shift is −5.629 eV, with a scatter of 0.103 about a slope that, if it went on, would drop 0.07 eV from the middle to a side.

So the crystal's valence top lies at 5.453 + (−5.629) = −0.176 eV on the slab's zero. The ionisation energy is 3.279 − (−0.176) = 3.455 eV, as the mean of 3.31 below and 3.60 above. The electron affinity is that less the gap, 3.455 − 1.458 = 1.997 eV.

For both energies the error in eV is 0.103 for the inner cores' scatter and 0.067 for the field inside, which combine as √(0.103² + 0.067²) = 0.123. The slab's highest filled level lies 0.01 eV above the crystal's valence top. Within the atoms' spheres it is 97% Eu f, with 98% on the 45% of the atoms that lie within 2.5 Å of the outermost. The slab's lowest empty level lies 1.05 eV below the crystal's conduction bottom. Within the atoms' spheres it is 41% Cd s, 22% O p and 11% Cd p, with 80% on the 45% of the atoms that lie within 2.5 Å of the outermost.

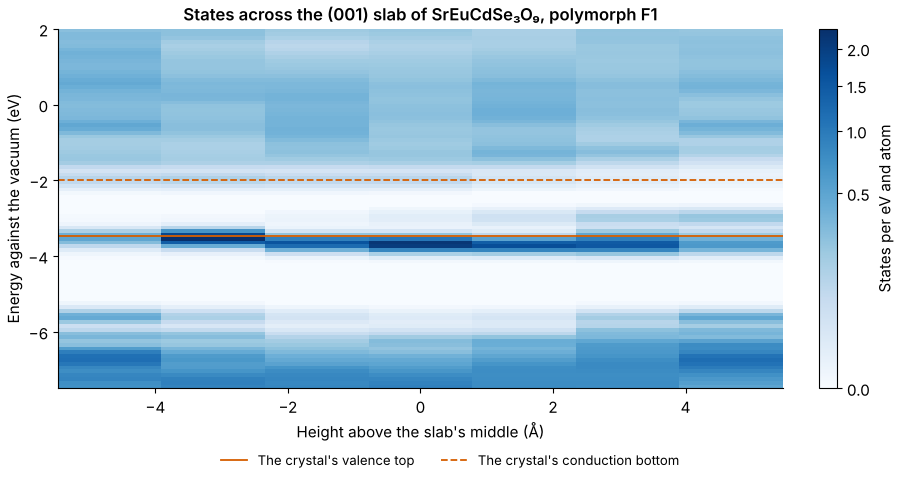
The density of states in slices across the (001) slab in r²SCAN+rVV10+U, counting only what lies within the atoms' spheres, with each atom shared between its two nearest slices. It comes from a 3×3×1 mesh with each level broadened by a Gaussian of 0.1 eV, so edges are blurred and a wide band can show false dips. The colour scale is stretched at its low end, so that faint states show.

These are the states per eV and atom near the edges, by slices of height in Å. Energies are in eV from the crystal's valence top.

| Energy | −5.5 to −3.9 | −3.9 to −2.3 | −2.3 to −0.8 | −0.8 to 0.8 | 0.8 to 2.3 | 2.3 to 3.9 | 3.9 to 5.5 |
| --- | --- | --- | --- | --- | --- | --- | --- |
| −2.39 | 0.052 | 0.024 | 0.008 | 0.011 | 0.017 | 0.115 | 0.170 |
| −2.19 | 0.445 | 0.147 | 0.034 | 0.015 | 0.030 | 0.177 | 0.477 |
| −1.99 | 0.138 | 0.045 | 0.010 | 0.003 | 0.006 | 0.036 | 0.099 |
| −1.79 | 0.001 | 0.000 | 0.000 | 0.000 | 0.000 | 0.000 | 0.000 |
| −1.59 | 0.000 | 0.000 | 0.000 | 0.000 | 0.000 | 0.000 | 0.000 |
| −1.39 | 0.000 | 0.000 | 0.000 | 0.000 | 0.000 | 0.000 | 0.000 |
| −1.19 | 0.000 | 0.000 | 0.000 | 0.000 | 0.000 | 0.000 | 0.000 |
| −0.99 | 0.000 | 0.000 | 0.000 | 0.000 | 0.000 | 0.000 | 0.000 |
| −0.79 | 0.000 | 0.000 | 0.000 | 0.000 | 0.000 | 0.000 | 0.000 |
| −0.59 | 0.000 | 0.000 | 0.003 | 0.011 | 0.014 | 0.024 | 0.010 |
| −0.39 | 0.013 | 0.062 | 0.385 | 0.847 | 0.859 | 0.852 | 0.349 |
| −0.19 | 0.297 | 1.413 | 1.583 | 2.145 | 1.416 | 1.467 | 0.606 |
| 0.01 | 0.393 | 1.842 | 0.239 | 0.241 | 0.090 | 0.480 | 0.203 |
| 0.21 | 0.023 | 0.108 | 0.003 | 0.003 | 0.004 | 0.048 | 0.029 |
| 0.41 | 0.000 | 0.001 | 0.002 | 0.009 | 0.040 | 0.150 | 0.205 |
| 0.61 | 0.000 | 0.000 | 0.001 | 0.004 | 0.020 | 0.073 | 0.103 |
| 0.81 | 0.000 | 0.000 | 0.000 | 0.000 | 0.000 | 0.001 | 0.001 |
| 1.01 | 0.000 | 0.000 | 0.000 | 0.000 | 0.000 | 0.000 | 0.000 |
| 1.21 | 0.006 | 0.007 | 0.006 | 0.006 | 0.002 | 0.001 | 0.000 |
| 1.41 | 0.086 | 0.107 | 0.086 | 0.082 | 0.025 | 0.010 | 0.003 |
| 1.61 | 0.068 | 0.082 | 0.060 | 0.061 | 0.020 | 0.009 | 0.003 |
| 1.81 | 0.082 | 0.074 | 0.072 | 0.075 | 0.076 | 0.040 | 0.016 |
| 2.01 | 0.216 | 0.170 | 0.189 | 0.206 | 0.255 | 0.154 | 0.071 |
| 2.21 | 0.195 | 0.159 | 0.258 | 0.222 | 0.361 | 0.281 | 0.169 |
| 2.41 | 0.172 | 0.151 | 0.259 | 0.190 | 0.267 | 0.185 | 0.136 |
| 2.61 | 0.213 | 0.206 | 0.350 | 0.222 | 0.248 | 0.141 | 0.216 |
| 2.81 | 0.432 | 0.279 | 0.379 | 0.212 | 0.233 | 0.162 | 0.356 |
| 3.01 | 0.395 | 0.263 | 0.368 | 0.244 | 0.335 | 0.224 | 0.342 |
| 3.21 | 0.316 | 0.248 | 0.354 | 0.271 | 0.397 | 0.273 | 0.222 |
| 3.41 | 0.294 | 0.245 | 0.327 | 0.255 | 0.379 | 0.265 | 0.203 |
| 3.61 | 0.328 | 0.333 | 0.363 | 0.242 | 0.354 | 0.267 | 0.226 |
| 3.81 | 0.362 | 0.325 | 0.340 | 0.259 | 0.336 | 0.265 | 0.327 |

### The hybrid's correction

A semilocal functional usually puts a crystal's filled levels too high and its gap too narrow. The effect of the hybrid HSE06 is found on a thin slab of 60 atoms cut on (1 0 −1) and relaxed in PET-OMat, and on the crystal. Each is run in both functionals at one geometry, cutoff (500 eV) and mesh, so that those errors cancel. The slab gives the move of the valence top against the vacuum, and the crystal the change of the gap. The hybrid has no U.

The thin slab in r²SCAN+rVV10+U, with its cycles, its levels at the two edges and its planar average:

```
       N       E                     dE             d eps       ncg     rms          rms(c)
DAV:   1    -0.783212744112E+03   -0.78321E+03   -0.98112E+00  1590   0.127E+01    0.196E+01
DAV:   2    -0.783273672082E+03   -0.60928E-01   -0.17712E+00  2130   0.420E+00    0.188E+01
DAV:   3    -0.783231767831E+03    0.41904E-01   -0.28063E-01  2355   0.147E+00    0.147E+01
DAV:   4    -0.783214183136E+03    0.17585E-01   -0.85331E-02  2235   0.757E-01    0.849E+00
DAV:   5    -0.783205272073E+03    0.89111E-02   -0.51291E-02  2130   0.774E-01    0.116E+00
DAV:   6    -0.783206885132E+03   -0.16131E-02   -0.20200E-02  2145   0.356E-01    0.128E+00
DAV:   7    -0.783206726738E+03    0.15839E-03   -0.75822E-03  2415   0.206E-01    0.439E-01
DAV:   8    -0.783207135843E+03   -0.40911E-03   -0.38149E-03  2070   0.149E-01    0.422E-01
DAV:   9    -0.783207433780E+03   -0.29794E-03   -0.15985E-03  2310   0.984E-02    0.210E-01
DAV:  10    -0.783207653227E+03   -0.21945E-03   -0.90015E-04  2145   0.894E-02    0.743E-02
DAV:  11    -0.783207894593E+03   -0.24137E-03   -0.56684E-04  2145   0.644E-02    0.416E-02
DAV:  12    -0.783208078227E+03   -0.18363E-03   -0.27419E-04  1665   0.379E-02    0.331E-02
DAV:  13    -0.783208276911E+03   -0.19868E-03   -0.19046E-04  1440   0.474E-02    0.261E-02
DAV:  14    -0.783208460763E+03   -0.18385E-03   -0.14501E-04  1590   0.317E-02    0.195E-02
DAV:  15    -0.783208730102E+03   -0.26934E-03   -0.12113E-04  1410   0.366E-02    0.256E-02
DAV:  16    -0.783208846362E+03   -0.11626E-03   -0.11363E-04  1530   0.321E-02    0.164E-02
DAV:  17    -0.783208994675E+03   -0.14831E-03   -0.96600E-05  1395   0.310E-02    0.119E-02
DAV:  18    -0.783209099392E+03   -0.10472E-03   -0.56087E-05  1395   0.236E-02    0.173E-02
DAV:  19    -0.783209176693E+03   -0.77301E-04   -0.26194E-05  1215   0.215E-02    0.173E-02
DAV:  20    -0.783209223347E+03   -0.46653E-04   -0.28225E-05  1230   0.181E-02    0.588E-03
DAV:  21    -0.783209272088E+03   -0.48741E-04   -0.16202E-05  1305   0.175E-02    0.638E-03
DAV:  22    -0.783209296970E+03   -0.24882E-04   -0.12321E-05  1095   0.146E-02    0.794E-03
DAV:  23    -0.783209413943E+03   -0.11697E-03   -0.11021E-05  1185   0.168E-02    0.772E-03
DAV:  24    -0.783209539329E+03   -0.12539E-03   -0.11875E-05  1230   0.154E-02    0.254E-03
DAV:  25    -0.783209567912E+03   -0.28583E-04   -0.75463E-06  1170   0.138E-02    0.228E-03
DAV:  26    -0.783209575784E+03   -0.78713E-05   -0.48543E-06  1005   0.985E-03
   1 F= -.78320958E+03 E0= -.78320958E+03  d E =-.554145E-31  mag=    28.0000

 spin component 1
 k-point     1 :       0.0000    0.0000    0.0000
  band No.  band energies     occupation 
    234      -1.4497      1.00000
    235      -1.4382      1.00000
    236      -1.4232      1.00000
    237       0.2102      0.00000
    238       0.3877      0.00000
    239       0.5678      0.00000

−9.92 2.910; −9.42 2.910; −8.92 2.910; −8.42 2.910; −7.92 2.910; −7.42 2.911; −6.92 2.911; −6.42 2.911; −5.92 2.911; −5.42 2.910; −4.92 2.905; −4.42 2.884; −3.92 2.775; −3.42 2.169; −2.92 −1.482; −2.42 −10.034; −1.92 −13.311; −1.42 −9.924; −0.92 −6.364; −0.42 −1.308; 0.08 −0.252; 0.58 −4.575; 1.08 −8.827; 1.58 −12.138; 2.08 −12.470; 2.58 −4.281; 3.08 1.401; 3.58 2.729; 4.08 2.952; 4.58 2.994; 5.08 3.002; 5.58 3.004; 6.08 3.004; 6.58 3.004; 7.08 3.004; 7.58 3.003; 8.08 3.003; 8.58 3.003; 9.08 3.003; 9.58 3.003; 10.08 3.002
```

The crystal in r²SCAN+rVV10+U:

```
       N       E                     dE             d eps       ncg     rms          rms(c)
DAV:   1    -0.793005609015E+03   -0.79301E+03   -0.91709E+00  1515   0.120E+01    0.208E+01
DAV:   2    -0.793071848763E+03   -0.66240E-01   -0.14121E+00  2040   0.382E+00    0.194E+01
DAV:   3    -0.793038854776E+03    0.32994E-01   -0.30540E-01  2220   0.143E+00    0.128E+01
DAV:   4    -0.793044945370E+03   -0.60906E-02   -0.82521E-02  2250   0.669E-01    0.817E+00
DAV:   5    -0.793045410332E+03   -0.46496E-03   -0.43139E-02  2130   0.547E-01    0.960E-01
DAV:   6    -0.793046861649E+03   -0.14513E-02   -0.17559E-02  2430   0.268E-01    0.919E-01
DAV:   7    -0.793047460981E+03   -0.59933E-03   -0.85168E-03  2355   0.247E-01    0.329E-01
DAV:   8    -0.793047866897E+03   -0.40592E-03   -0.41651E-03  2415   0.113E-01    0.183E-01
DAV:   9    -0.793048076358E+03   -0.20946E-03   -0.21756E-03  2385   0.994E-02    0.133E-01
DAV:  10    -0.793048194156E+03   -0.11780E-03   -0.11596E-03  2250   0.546E-02    0.500E-02
DAV:  11    -0.793048246535E+03   -0.52379E-04   -0.63958E-04  1665   0.473E-02    0.293E-02
DAV:  12    -0.793048277763E+03   -0.31228E-04   -0.33534E-04  1110   0.257E-02    0.163E-02
DAV:  13    -0.793048298464E+03   -0.20701E-04   -0.21974E-04  1035   0.234E-02    0.233E-02
DAV:  14    -0.793048306991E+03   -0.85262E-05   -0.11717E-04   870   0.175E-02
   1 F= -.79304831E+03 E0= -.79304831E+03  d E =-.530506E-14  mag=    28.0000

 spin component 1
 k-point     1 :       0.0000    0.0000    0.0000
  band No.  band energies     occupation 
    234       5.4364      1.00000
    235       5.4617      1.00000
    236       5.4774      1.00000
    237       6.9876      0.00000
    238       7.3728      0.00000
    239       7.4234      0.00000
```

The thin slab in HSE06, with its cycles, its levels at the two edges and its planar average:

```
       N       E                     dE             d eps       ncg     rms          rms(c)
DAV:   1    -0.517302997360E+03   -0.51730E+03   -0.17507E+01  2070   0.164E+01    0.101E+01
DAV:   2    -0.517237996601E+03    0.65001E-01   -0.33323E+00  2070   0.675E+00    0.120E+01
DAV:   3    -0.517240878081E+03   -0.28815E-02   -0.42201E-01  2340   0.170E+00    0.141E+01
DAV:   4    -0.517108194465E+03    0.13268E+00   -0.20610E-01  2250   0.126E+00    0.176E+01
DAV:   5    -0.517116035053E+03   -0.78406E-02   -0.49558E-02  2460   0.403E-01    0.184E+01
DAV:   6    -0.517149632697E+03   -0.33598E-01   -0.14105E+00  2220   0.358E+00    0.359E+01
DAV:   7    -0.517026030309E+03    0.12360E+00   -0.11983E+00  2280   0.361E+00    0.814E+00
DAV:   8    -0.517021182326E+03    0.48480E-02   -0.90328E-02  2010   0.773E-01    0.660E+00
DAV:   9    -0.516992309768E+03    0.28873E-01   -0.70004E-01  2160   0.277E+00    0.956E+00
DAV:  10    -0.516963406670E+03    0.28903E-01   -0.11545E-01  2130   0.115E+00    0.452E+00
DAV:  11    -0.516964788103E+03   -0.13814E-02   -0.14635E-02  2340   0.433E-01    0.384E+00
DAV:  12    -0.516959404215E+03    0.53839E-02   -0.74442E-03  2310   0.251E-01    0.394E+00
DAV:  13    -0.516958955625E+03    0.44859E-03   -0.22982E-03  2430   0.108E-01    0.377E+00
DAV:  14    -0.516956700393E+03    0.22552E-02   -0.17236E-03  2160   0.142E-01    0.359E+00
DAV:  15    -0.516952744429E+03    0.39560E-02   -0.39086E-03  2220   0.205E-01    0.309E+00
DAV:  16    -0.516950391211E+03    0.23532E-02   -0.63396E-03  2100   0.240E-01    0.181E+00
DAV:  17    -0.516950323565E+03    0.67647E-04   -0.22816E-03  2220   0.120E-01    0.111E+00
DAV:  18    -0.516950526756E+03   -0.20319E-03   -0.37879E-04  2550   0.572E-02    0.911E-01
DAV:  19    -0.516950661504E+03   -0.13475E-03   -0.13680E-04  2070   0.334E-02    0.686E-01
DAV:  20    -0.516950608382E+03    0.53122E-04   -0.77253E-04  2040   0.984E-02    0.133E-01
DAV:  21    -0.516950676218E+03   -0.67836E-04   -0.30002E-04  2370   0.468E-02    0.667E-02
DAV:  22    -0.516950725970E+03   -0.49751E-04   -0.43111E-05  1710   0.181E-02    0.740E-02
DAV:  23    -0.516950766040E+03   -0.40070E-04   -0.12628E-05  1560   0.118E-02    0.468E-02
DAV:  24    -0.516950810517E+03   -0.44477E-04   -0.89611E-06  1380   0.151E-02    0.116E-02
DAV:  25    -0.516950844552E+03   -0.34035E-04   -0.12604E-05  1590   0.993E-03    0.119E-02
DAV:  26    -0.516950861102E+03   -0.16550E-04   -0.33145E-06  1410   0.786E-03    0.196E-02
DAV:  27    -0.516950880438E+03   -0.19335E-04   -0.24231E-06  1260   0.954E-03    0.280E-02
DAV:  28    -0.516950911808E+03   -0.31371E-04   -0.32910E-06  1290   0.723E-03    0.270E-02
DAV:  29    -0.516950921974E+03   -0.10166E-04   -0.18574E-06  1410   0.702E-03    0.215E-02
DAV:  30    -0.516950929382E+03   -0.74076E-05   -0.78248E-07  1200   0.403E-03    0.172E-02
DAV:  31    -0.516950948319E+03   -0.18937E-04   -0.98385E-07  1260   0.361E-03    0.899E-03
DAV:  32    -0.516950960925E+03   -0.12606E-04   -0.84185E-07  1350   0.399E-03    0.851E-03
DAV:  33    -0.516950966845E+03   -0.59197E-05   -0.73346E-07  1410   0.329E-03
   1 F= -.51695097E+03 E0= -.51695097E+03  d E =-.131259E-14  mag=    28.0000

 spin component 1
 k-point     1 :       0.0000    0.0000    0.0000
  band No.  band energies     occupation 
    234      -1.1714      1.00000
    235      -1.1275      1.00000
    236      -1.1140      1.00000
    237       0.5607      0.00000
    238       0.7294      0.00000
    239       0.9207      0.00000

 spin component 2
 k-point     1 :       0.0000    0.0000    0.0000
  band No.  band energies     occupation 
    206      -4.5218      1.00000
    207      -4.3971      1.00000
    208      -4.2088      1.00000
    209       0.5588      0.00000
    210       0.7393      0.00000
    211       0.9430      0.00000

−9.92 2.918; −9.42 2.918; −8.92 2.918; −8.42 2.918; −7.92 2.918; −7.42 2.918; −6.92 2.918; −6.42 2.918; −5.92 2.917; −5.42 2.916; −4.92 2.912; −4.42 2.891; −3.92 2.783; −3.42 2.179; −2.92 −1.469; −2.42 −10.032; −1.92 −13.328; −1.42 −9.956; −0.92 −6.413; −0.42 −1.361; 0.08 −0.306; 0.58 −4.631; 1.08 −8.871; 1.58 −12.165; 2.08 −12.479; 2.58 −4.271; 3.08 1.417; 3.58 2.742; 4.08 2.965; 4.58 3.006; 5.08 3.014; 5.58 3.016; 6.08 3.017; 6.58 3.017; 7.08 3.017; 7.58 3.017; 8.08 3.017; 8.58 3.017; 9.08 3.017; 9.58 3.017; 10.08 3.018
```

The crystal in HSE06:

```
       N       E                     dE             d eps       ncg     rms          rms(c)
DAV:   1    -0.526107081625E+03   -0.52611E+03   -0.36307E+01  2160   0.169E+01    0.781E+01
DAV:   2    -0.641631630136E+03   -0.11552E+03   -0.10728E+03  2040   0.242E+01    0.184E+02
DAV:   3    -0.568201108110E+03    0.73431E+02   -0.10250E+02  1980   0.160E+01    0.130E+02
DAV:   4    -0.523198195843E+03    0.45003E+02   -0.39011E+01  2040   0.213E+01    0.900E+01
DAV:   5    -0.484685558146E+03    0.38513E+02   -0.16083E+02  2040   0.672E+01    0.474E+01
DAV:   6    -0.526037940083E+03   -0.41352E+02   -0.44566E+00  1980   0.162E+01    0.368E+01
DAV:   7    -0.524683116231E+03    0.13548E+01   -0.16061E+00  2400   0.101E+01    0.291E+01
DAV:   8    -0.523858944374E+03    0.82417E+00   -0.10302E+00  2100   0.928E+00    0.240E+01
DAV:   9    -0.522803927299E+03    0.10550E+01   -0.36433E+00  2100   0.177E+01    0.171E+01
DAV:  10    -0.522933779491E+03   -0.12985E+00   -0.84809E-01  2340   0.149E+00    0.155E+01
DAV:  11    -0.522948033847E+03   -0.14254E-01   -0.45548E-02  2760   0.410E-01    0.150E+01
DAV:  12    -0.522924639176E+03    0.23395E-01   -0.20545E-02  2340   0.527E-01    0.144E+01
DAV:  13    -0.522826482189E+03    0.98157E-01   -0.53453E-01  2220   0.272E+00    0.120E+01
DAV:  14    -0.522835102324E+03   -0.86201E-02   -0.13481E-01  2280   0.756E-01    0.998E+00
DAV:  15    -0.522760116379E+03    0.74986E-01   -0.49967E-02  2460   0.807E-01    0.843E+00
DAV:  16    -0.522647819666E+03    0.11230E+00   -0.10258E-01  2040   0.106E+00    0.530E+00
DAV:  17    -0.522579360391E+03    0.68459E-01   -0.98874E-02  2160   0.104E+00    0.467E+00
DAV:  18    -0.522512534149E+03    0.66826E-01   -0.84627E-02  2160   0.103E+00    0.345E+00
DAV:  19    -0.522486970384E+03    0.25564E-01   -0.17035E-01  2040   0.190E+00    0.402E+00
DAV:  20    -0.522531935292E+03   -0.44965E-01   -0.17156E-01  2220   0.152E+00    0.423E+00
DAV:  21    -0.522684869407E+03   -0.15293E+00   -0.29276E-01  2220   0.131E+00    0.581E+00
DAV:  22    -0.522669429068E+03    0.15440E-01   -0.38218E-02  2340   0.426E-01    0.527E+00
DAV:  23    -0.522687825416E+03   -0.18396E-01   -0.70562E-03  2640   0.263E-01    0.531E+00
DAV:  24    -0.522689958547E+03   -0.21331E-02   -0.38136E-02  2100   0.626E-01    0.429E+00
DAV:  25    -0.522690412757E+03   -0.45421E-03   -0.17404E-02  2580   0.307E-01    0.386E+00
DAV:  26    -0.522627518685E+03    0.62894E-01   -0.21113E-02  2160   0.487E-01    0.312E+00
DAV:  27    -0.522597094358E+03    0.30424E-01   -0.15788E-02  2160   0.282E-01    0.285E+00
DAV:  28    -0.522548246799E+03    0.48848E-01   -0.32934E-02  2160   0.541E-01    0.204E+00
DAV:  29    -0.522508010833E+03    0.40236E-01   -0.47549E-02  2220   0.554E-01    0.145E+00
DAV:  30    -0.522498973505E+03    0.90373E-02   -0.15983E-02  2400   0.282E-01    0.117E+00
DAV:  31    -0.522494984111E+03    0.39894E-02   -0.43121E-03  2640   0.156E-01    0.107E+00
DAV:  32    -0.522489533842E+03    0.54503E-02   -0.32809E-03  2160   0.200E-01    0.901E-01
DAV:  33    -0.522487160407E+03    0.23734E-02   -0.19159E-03  2460   0.145E-01    0.711E-01
DAV:  34    -0.522484369399E+03    0.27910E-02   -0.17214E-03  2220   0.132E-01    0.647E-01
DAV:  35    -0.522482764622E+03    0.16048E-02   -0.11828E-03  2400   0.114E-01    0.523E-01
DAV:  36    -0.522481484797E+03    0.12798E-02   -0.89874E-04  2280   0.110E-01    0.417E-01
DAV:  37    -0.522480175251E+03    0.13095E-02   -0.12039E-03  2100   0.148E-01    0.276E-01
DAV:  38    -0.522479903286E+03    0.27196E-03   -0.66260E-04  2460   0.747E-02    0.209E-01
DAV:  39    -0.522479899188E+03    0.40983E-05   -0.12005E-04  2520   0.307E-02    0.231E-01
DAV:  40    -0.522479877534E+03    0.21654E-04   -0.31096E-05  2040   0.137E-02    0.222E-01
DAV:  41    -0.522479444843E+03    0.43269E-03   -0.28153E-04  2400   0.108E-01    0.177E-01
DAV:  42    -0.522479361317E+03    0.83526E-04   -0.14935E-04  2280   0.499E-02    0.113E-01
DAV:  43    -0.522479141992E+03    0.21933E-03   -0.44136E-04  2280   0.168E-01    0.767E-02
DAV:  44    -0.522479170915E+03   -0.28923E-04   -0.19761E-04  2220   0.304E-02    0.632E-02
DAV:  45    -0.522479164063E+03    0.68516E-05   -0.11668E-04  2280   0.898E-02    0.625E-02
DAV:  46    -0.522479176479E+03   -0.12416E-04   -0.48071E-05  1860   0.173E-02    0.585E-02
DAV:  47    -0.522479156553E+03    0.19926E-04   -0.72393E-05  1860   0.698E-02    0.242E-02
DAV:  48    -0.522479161086E+03   -0.45322E-05   -0.21142E-05  1680   0.103E-02
   1 F= -.52247916E+03 E0= -.52247916E+03  d E =-.668124E-12  mag=    28.0002

 spin component 1
 k-point     1 :       0.0000    0.0000    0.0000
  band No.  band energies     occupation 
    234       5.7801      1.00000
    235       5.8047      1.00000
    236       5.8226      1.00000
    237       7.4113      0.00000
    238       7.8016      0.00000
    239       7.8564      0.00000
```

| eV | r²SCAN+rVV10+U | HSE06 |
| --- | --- | --- |
| Slab (1×1×1): vacuum level | 2.957 | 2.968 |
| Slab: highest filled level | −1.423 | −1.114 |
| Slab: their difference | 4.380 | 4.082 |
| Crystal (1×1×1): highest filled level | 5.477 | 5.823 |
| Crystal: lowest empty level | 6.988 | 7.411 |
| Crystal: gap on that mesh | 1.511 | 1.588 |

HSE06 changes the ionisation energy by 4.082 − 4.380 = −0.298 eV, and the gap by +0.077 eV, to 1.53. The electron affinity therefore changes by −0.375 eV. These changes are applied to every face, which assumes that the thin slab's levels respond as the crystal's do. As a test, the thin slab's own gap goes from 1.633 to 1.673 eV, a change that differs from the crystal's by 0.037 eV. That is taken as the error of the shift, though it tests the gap and not the valence top alone.

### The alignment

| Face | Ionisation energy, r²SCAN+rVV10+U (eV) | Electron affinity (eV) | Ionisation energy, shifted by HSE06 (eV) | Electron affinity (eV) |
| --- | --- | --- | --- | --- |
| (1 −1 0) | 3.76 | 2.30 | 3.46 | 1.92 |
| (001) | 3.46 | 2.00 | 3.16 | 1.62 |

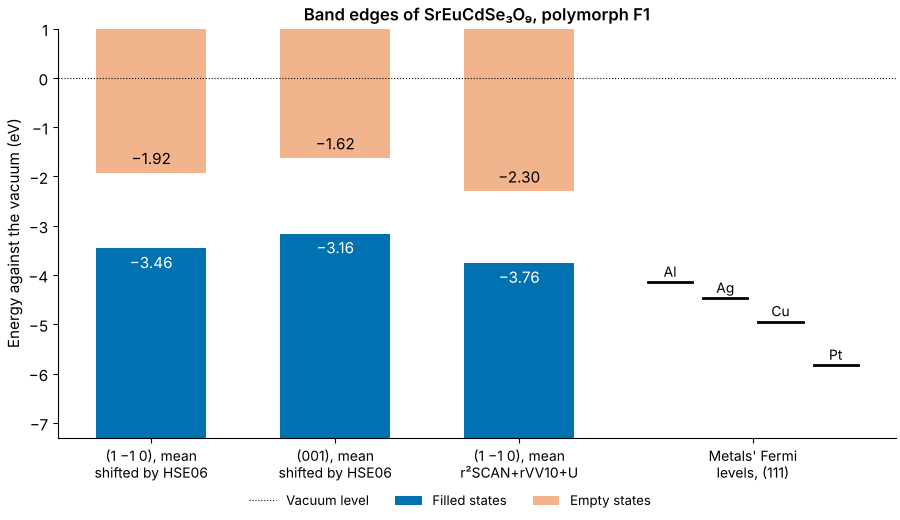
The band edges against the vacuum, face by face, beside the Fermi levels of metals as calculated in r²SCAN+rVV10. A mean is that of a slab's two unlike sides.

In r²SCAN+rVV10+U the (1 −1 0) slab has no state as much as 0.15 eV inside the crystal's gap, on its k-mesh.

By the Schottky–Mott rule a metal of work function Φ has a barrier of Φ less the affinity for electrons, and of the ionisation energy less Φ for holes. A negative barrier means that carriers spill in. Real interfaces have states of their own, which draw the barriers toward a common value. The metals' work functions come from (111) slabs, calculated in r²SCAN+rVV10 by the same method. For each, the Fermi level and the planar average were:

```
Al, 9 layers, 20×20×1 mesh

 E-fermi :   4.0038     XC(G=0):  -7.6679     alpha+bet : -9.9940

−14.64 8.146; −13.14 8.146; −11.64 8.032; −10.14 3.371; −8.64 −3.695; −7.14 −11.490; −5.64 3.044; −4.14 −6.661; −2.64 −9.401; −1.14 3.188; 0.36 −9.142; 1.86 −6.858; 3.36 3.047; 4.86 −11.383; 6.36 −4.547; 7.86 2.814; 9.36 −13.411; 10.86 7.278; 12.36 8.130; 13.86 8.147; 15.36 8.145
```

So Al has 8.146 − (4.004) = 4.14 eV.

```
Ag, 9 layers, 20×20×1 mesh

 E-fermi :   3.0705     XC(G=0):  -8.9833     alpha+bet : -6.3007

−15.12 7.538; −13.62 7.537; −12.12 7.489; −10.62 5.384; −9.12 −10.134; −7.62 −4.396; −6.12 2.654; −4.62 −13.264; −3.12 0.235; −1.62 −0.237; −0.12 −13.071; 1.38 2.918; 2.88 −5.026; 4.38 −9.917; 5.88 3.656; 7.38 −9.875; 8.88 −4.741; 10.38 3.585; 11.88 7.450; 13.38 7.536; 14.88 7.538
```

So Ag has 7.538 − (3.070) = 4.47 eV.

```
Cu, 10 layers, 22×22×1 mesh

 E-fermi :   1.7365     XC(G=0):  -9.4817     alpha+bet : -7.3724

−14.81 6.679; −13.31 6.674; −11.81 6.627; −10.31 4.255; −8.81 −5.879; −7.31 −8.695; −5.81 −1.137; −4.31 0.255; −2.81 −7.567; −1.31 −7.301; 0.19 0.661; 1.69 −1.623; 3.19 −9.003; 4.69 −5.147; 6.19 1.355; 7.69 −3.765; 9.19 −9.046; 10.69 5.743; 12.19 6.656; 13.69 6.675; 15.19 6.680
```

So Cu has 6.679 − (1.736) = 4.94 eV.

```
Pt, 9 layers, 20×20×1 mesh

 E-fermi :   4.3449     XC(G=0): -10.1580     alpha+bet : -9.2344

−14.69 10.172; −13.19 10.170; −11.69 10.127; −10.19 6.765; −8.69 −10.223; −7.19 −10.721; −5.69 3.965; −4.19 −12.144; −2.69 −10.215; −1.19 3.995; 0.31 −12.902; 1.81 −9.117; 3.31 3.831; 4.81 −13.684; 6.31 −8.427; 7.81 4.113; 9.31 −14.334; 10.81 9.616; 12.31 10.164; 13.81 10.171; 15.31 10.172
```

So Pt has 10.172 − (4.345) = 5.83 eV.

The barriers are those on (1 −1 0), as the mean of its two sides, in the HSE06-shifted levels, whose ionisation energy is 3.46 eV and affinity 1.92 eV. Another face's differ as its edges do.

| Metal | Φ on (111) (eV) | Barrier for electrons (eV) | Barrier for holes (eV) |
| --- | --- | --- | --- |
| Al | 4.14 | 2.22 | −0.68 |
| Ag | 4.47 | 2.55 | −1.01 |
| Cu | 4.94 | 3.02 | −1.49 |
| Pt | 5.83 | 3.90 | −2.37 |

### Other orderings of this polymorph

#### F1-107

It stands for 17% of the weight at 300 K. For its crystal VASP printed:

```
 average (electrostatic) potential at core
       1-120.0773       2-119.9567       3-119.8451       4-120.1362       5-119.8737
       6-119.9705       7-119.7939       8-119.8144       9-119.7637      10-119.9450
      11-119.8585      12-119.8347      13-119.9056      14-120.0881      15-120.0299
      16-119.8773      17-119.7533      18-119.9353      19-120.0305      20-120.0743
      21-119.9581      22-119.8419      23-120.0373      24-119.8625      25-120.0474
      26-119.9902      27-120.0995      28-120.0262      29-120.0847      30-120.1640
      31-119.8822      32-119.9852      33-120.0780      34-120.1621      35-119.9702
      36-120.0044      37 -61.0575      38 -61.0673      39 -60.9290      40 -61.0435
      41 -61.0222      42 -60.9577      43 -61.1072      44 -60.9212      45 -60.9780
      46 -61.0817      47 -61.0810      48 -61.1716      49 -59.8350      50 -59.9153
      51 -60.0330      52 -59.8476      53 -72.2673      54 -72.1325      55 -72.1919
      56 -72.1147      57 -88.8352      58 -88.8846      59 -88.8102      60 -88.9254

 spin component 1
 k-point     7 :       0.0000    0.5000    0.5000
  band No.  band energies     occupation 
    234       5.2883      1.00000
    235       5.2964      1.00000
    236       5.3034      1.00000
    237       7.2021      0.00000
    238       7.2277      0.00000
    239       7.3897      0.00000

 spin component 1
 k-point     4 :       0.5000    0.5000    0.0000
  band No.  band energies     occupation 
    234       5.2881      1.00000
    235       5.2919      1.00000
    236       5.2997      1.00000
    237       6.9110      0.00000
    238       7.1267      0.00000
    239       7.3279      0.00000
```

On this mesh its valence top is 5.303 eV, and its gap is 1.608 eV.

##### The (1 −1 0) face of F1-107

The slab has 120 atoms in 2 repeats of the crystal, and as cut is 9.3 Å thick. No thicker one was run in DFT.

This is VASP's electrostatic energy of an electron, averaged over planes, on the slab's own zero. Each pair is a height above the slab's middle in Å and the energy in eV.

```
−11.89 3.779; −11.39 3.778; −10.89 3.778; −10.39 3.778; −9.89 3.778; −9.39 3.778; −8.89 3.777; −8.39 3.777; −7.89 3.776; −7.39 3.774; −6.89 3.765; −6.39 3.723; −5.89 3.510; −5.39 2.466; −4.89 −2.072; −4.39 −5.808; −3.89 −6.581; −3.39 −6.144; −2.89 −4.286; −2.39 −3.487; −1.89 −6.295; −1.39 −6.889; −0.89 −5.493; −0.39 −5.068; 0.11 −2.721; 0.61 −5.845; 1.11 −6.089; 1.61 −7.063; 2.11 −5.783; 2.61 −2.488; 3.11 −5.636; 3.61 −5.794; 4.11 −6.007; 4.61 −5.209; 5.11 −0.004; 5.61 3.026; 6.11 3.602; 6.61 3.716; 7.11 3.739; 7.61 3.743; 8.11 3.744; 8.61 3.744; 9.11 3.744; 9.61 3.744; 10.11 3.744; 10.61 3.744; 11.11 3.744; 11.61 3.744; 12.11 3.744
```

The vacuum level, read 1.5 Å from the cell's edge, is 3.778 eV below the slab and 3.744 above it. It changes by 0.000 eV over the next 0.7 Å inward.

VASP printed the potential at each atom's core, and the levels at the k-points of the slab's highest filled one and its lowest empty one:

```
 average (electrostatic) potential at core
       1-124.8064       2-124.6740       3-124.6554       4-124.7875       5-124.9671
       6-124.7825       7-124.8615       8-124.8371       9-124.9630      10-124.9627
      11-124.9432      12-124.9772      13-125.0159      14-124.8250      15-124.9678
      16-124.9188      17-125.1312      18-125.0420      19-125.3457      20-125.2165
      21-125.2859      22-125.5782      23-125.2533      24-125.5198      25-125.4057
      26-125.3776      27-125.2364      28-125.3252      29-125.1855      30-125.1906
      31-125.4149      32-125.3811      33-125.3728      34-125.3229      35-125.5624
      36-125.3817      37-125.5465      38-125.4536      39-125.2922      40-125.4360
      41-125.4930      42-125.2893      43-125.2177      44-125.2175      45-125.3050
      46-125.3088      47-125.3905      48-125.3679      49-125.3657      50-125.3070
      51-125.3834      52-125.2995      53-125.5553      54-125.4665      55-125.1609
      56-124.9384      57-125.0322      58-125.1163      59-124.9365      60-125.0741
      61-125.3003      62-125.1996      63-124.8468      64-124.9399      65-124.8878
      66-124.8447      67-125.0242      68-124.8998      69-124.7525      70-124.7767
      71-124.8231      72-124.7471      73 -65.9215      74 -65.9315      75 -66.0349
      76 -66.0082      77 -65.9526      78 -66.0336      79 -66.4211      80 -66.3681
      81 -66.3494      82 -66.4830      83 -66.5651      84 -66.3463      85 -66.3705
      86 -66.4073      87 -66.4888      88 -66.3829      89 -66.4705      90 -66.4741
      91 -66.1808      92 -66.0177      93 -66.0236      94 -65.9808      95 -66.0878
      96 -65.9997      97 -65.6193      98 -65.1824      99 -65.3770     100 -65.1629
     101 -65.3688     102 -65.6164     103 -65.7394     104 -65.5389     105 -77.4141
     106 -77.4365     107 -77.5255     108 -77.3870     109 -77.5626     110 -77.5179
     111 -77.5412     112 -77.4383     113 -94.3834     114 -94.3260     115 -94.5125
     116 -94.1101     117 -94.2279     118 -94.1834     119 -94.1033     120 -94.4457

 spin component 1
 k-point     2 :       0.5000    0.0000    0.0000
  band No.  band energies     occupation 
    470      -0.0086      1.00000
    471      -0.0047      1.00000
    472      -0.0037      1.00000
    473       1.6125      0.00000
    474       1.7543      0.00000
    475       1.7876      0.00000

 spin component 1
 k-point     1 :       0.0000    0.0000    0.0000
  band No.  band energies     occupation 
    470      -0.0113      1.00000
    471      -0.0051      1.00000
    472      -0.0044      1.00000
    473       1.5882      0.00000
    474       1.7152      0.00000
    475       1.7798      0.00000
```

The potential at each atom's core, in eV, is compared with that at the same site of the crystal. The atoms marked as inner give the shift between the two zeros, and the others show how far the face's influence reaches.

| Atom | Height (Å) | In the slab | In the crystal | Shift | Inner |
| --- | --- | --- | --- | --- | --- |
| Se 74 | −4.55 | −65.931 | −61.022 | −4.909 |  |
| O 3 | −4.53 | −124.655 | −119.906 | −4.750 |  |
| Se 73 | −4.52 | −65.921 | −60.978 | −4.943 |  |
| O 1 | −4.52 | −124.806 | −120.136 | −4.670 |  |
| O 2 | −4.52 | −124.674 | −120.047 | −4.627 |  |
| O 5 | −4.51 | −124.967 | −120.077 | −4.890 |  |
| Se 75 | −4.50 | −66.035 | −61.067 | −4.968 |  |
| O 4 | −4.47 | −124.787 | −120.026 | −4.761 |  |
| Se 76 | −4.46 | −66.008 | −60.958 | −5.050 |  |
| Se 78 | −4.42 | −66.034 | −61.057 | −4.976 |  |
| Se 77 | −4.38 | −65.953 | −61.082 | −4.871 |  |
| O 6 | −4.36 | −124.782 | −119.877 | −4.905 |  |
| O 8 | −3.85 | −124.837 | −119.835 | −5.002 |  |
| O 7 | −3.83 | −124.862 | −119.794 | −5.068 |  |
| O 9 | −3.79 | −124.963 | −119.862 | −5.100 |  |
| O 11 | −3.76 | −124.943 | −120.031 | −4.913 |  |
| O 10 | −3.74 | −124.963 | −119.882 | −5.081 |  |
| O 12 | −3.73 | −124.977 | −120.004 | −4.973 |  |
| Eu 113 | −3.35 | −94.383 | −88.925 | −5.458 |  |
| Sr 97 | −3.34 | −65.619 | −59.915 | −5.704 |  |
| O 13 | −3.32 | −125.016 | −119.970 | −5.046 |  |
| Eu 114 | −3.31 | −94.326 | −88.885 | −5.441 |  |
| Cd 105 | −3.29 | −77.414 | −72.132 | −5.282 |  |
| Eu 115 | −3.26 | −94.513 | −88.835 | −5.677 |  |
| Cd 106 | −3.23 | −77.436 | −72.192 | −5.245 |  |
| O 15 | −3.20 | −124.968 | −119.945 | −5.023 |  |
| O 14 | −3.16 | −124.825 | −119.859 | −4.966 |  |
| O 16 | −3.08 | −124.919 | −119.842 | −5.077 |  |
| O 18 | −3.05 | −125.042 | −120.037 | −5.005 |  |
| O 17 | −2.97 | −125.131 | −120.162 | −4.969 |  |
| O 19 | −2.19 | −125.346 | −120.030 | −5.316 |  |
| O 20 | −2.11 | −125.216 | −119.814 | −5.402 | yes |
| O 21 | −2.11 | −125.286 | −119.985 | −5.301 | yes |
| O 22 | −2.08 | −125.578 | −120.100 | −5.479 | yes |
| O 23 | −2.04 | −125.253 | −119.845 | −5.408 | yes |
| O 24 | −2.02 | −125.520 | −120.074 | −5.446 | yes |
| Sr 98 | −1.85 | −65.182 | −59.835 | −5.347 | yes |
| Sr 99 | −1.81 | −65.377 | −60.033 | −5.344 | yes |
| Eu 116 | −1.81 | −94.110 | −88.810 | −5.300 | yes |
| Cd 107 | −1.79 | −77.525 | −72.267 | −5.258 | yes |
| Sr 100 | −1.79 | −65.163 | −59.848 | −5.315 | yes |
| Cd 108 | −1.78 | −77.387 | −72.115 | −5.272 | yes |
| O 25 | −1.57 | −125.406 | −120.085 | −5.321 | yes |
| O 26 | −1.56 | −125.378 | −120.078 | −5.300 | yes |
| O 27 | −1.42 | −125.236 | −119.874 | −5.363 | yes |
| O 28 | −1.42 | −125.325 | −119.958 | −5.367 | yes |
| O 29 | −1.41 | −125.186 | −119.764 | −5.422 | yes |
| O 30 | −1.35 | −125.191 | −119.753 | −5.437 | yes |
| Se 79 | −0.84 | −66.421 | −61.107 | −5.314 | yes |
| Se 80 | −0.78 | −66.368 | −61.044 | −5.325 | yes |
| Se 81 | −0.72 | −66.349 | −60.921 | −5.428 | yes |
| Se 82 | −0.69 | −66.483 | −61.081 | −5.402 | yes |
| O 31 | −0.66 | −125.415 | −120.088 | −5.327 | yes |
| Se 83 | −0.65 | −66.565 | −61.172 | −5.394 | yes |
| Se 84 | −0.64 | −66.346 | −60.929 | −5.417 | yes |
| O 32 | −0.61 | −125.381 | −119.935 | −5.446 | yes |
| O 33 | −0.53 | −125.373 | −119.957 | −5.416 | yes |
| O 34 | −0.52 | −125.323 | −119.971 | −5.352 | yes |
| O 35 | −0.48 | −125.562 | −120.164 | −5.398 | yes |
| O 36 | −0.48 | −125.382 | −119.990 | −5.391 | yes |
| O 37 | 0.48 | −125.546 | −120.136 | −5.410 | yes |
| O 38 | 0.48 | −125.454 | −120.047 | −5.406 | yes |
| O 39 | 0.50 | −125.292 | −119.906 | −5.387 | yes |
| O 40 | 0.57 | −125.436 | −120.026 | −5.410 | yes |
| O 41 | 0.62 | −125.493 | −120.077 | −5.416 | yes |
| Se 85 | 0.65 | −66.371 | −60.978 | −5.393 | yes |
| O 42 | 0.69 | −125.289 | −119.877 | −5.412 | yes |
| Se 86 | 0.70 | −66.407 | −61.022 | −5.385 | yes |
| Se 87 | 0.70 | −66.489 | −61.067 | −5.421 | yes |
| Se 88 | 0.71 | −66.383 | −60.958 | −5.425 | yes |
| Se 89 | 0.78 | −66.471 | −61.082 | −5.389 | yes |
| Se 90 | 0.78 | −66.474 | −61.057 | −5.417 | yes |
| O 43 | 1.40 | −125.218 | −119.794 | −5.424 | yes |
| O 44 | 1.40 | −125.218 | −119.835 | −5.383 | yes |
| O 45 | 1.43 | −125.305 | −119.862 | −5.443 | yes |
| O 46 | 1.45 | −125.309 | −119.882 | −5.427 | yes |
| O 47 | 1.53 | −125.391 | −120.031 | −5.360 | yes |
| O 48 | 1.54 | −125.368 | −120.004 | −5.364 | yes |
| Eu 117 | 1.77 | −94.228 | −88.925 | −5.303 | yes |
| Cd 109 | 1.78 | −77.563 | −72.132 | −5.430 | yes |
| Eu 118 | 1.81 | −94.183 | −88.885 | −5.299 | yes |
| Sr 101 | 1.81 | −65.369 | −59.915 | −5.453 | yes |
| Cd 110 | 1.82 | −77.518 | −72.192 | −5.326 | yes |
| Eu 119 | 1.88 | −94.103 | −88.835 | −5.268 | yes |
| O 49 | 1.95 | −125.366 | −119.970 | −5.395 | yes |
| O 50 | 2.03 | −125.307 | −119.859 | −5.448 | yes |
| O 51 | 2.07 | −125.383 | −119.945 | −5.438 | yes |
| O 52 | 2.10 | −125.299 | −119.842 | −5.458 | yes |
| O 53 | 2.12 | −125.555 | −120.162 | −5.393 | yes |
| O 54 | 2.16 | −125.466 | −120.037 | −5.429 |  |
| O 55 | 3.07 | −125.161 | −120.030 | −5.131 |  |
| O 58 | 3.10 | −125.116 | −120.100 | −5.017 |  |
| O 56 | 3.12 | −124.938 | −119.814 | −5.124 |  |
| O 57 | 3.15 | −125.032 | −119.985 | −5.047 |  |
| O 59 | 3.15 | −124.936 | −119.845 | −5.091 |  |
| O 60 | 3.19 | −125.074 | −120.074 | −5.000 |  |
| Cd 111 | 3.25 | −77.541 | −72.267 | −5.274 |  |
| Cd 112 | 3.28 | −77.438 | −72.115 | −5.324 |  |
| Sr 103 | 3.31 | −65.739 | −60.033 | −5.706 |  |
| Sr 102 | 3.31 | −65.616 | −59.835 | −5.781 |  |
| Eu 120 | 3.32 | −94.446 | −88.810 | −5.636 |  |
| Sr 104 | 3.35 | −65.539 | −59.848 | −5.691 |  |
| O 62 | 3.61 | −125.200 | −120.078 | −5.122 |  |
| O 61 | 3.63 | −125.300 | −120.085 | −5.216 |  |
| O 63 | 3.85 | −124.847 | −119.874 | −4.973 |  |
| O 64 | 3.85 | −124.940 | −119.958 | −4.982 |  |
| O 65 | 3.89 | −124.888 | −119.764 | −5.124 |  |
| O 66 | 3.93 | −124.845 | −119.753 | −5.091 |  |
| Se 91 | 4.38 | −66.181 | −61.107 | −5.074 |  |
| Se 92 | 4.44 | −66.018 | −61.044 | −4.974 |  |
| O 67 | 4.47 | −125.024 | −120.088 | −4.936 |  |
| O 69 | 4.48 | −124.752 | −119.957 | −4.796 |  |
| O 71 | 4.48 | −124.823 | −120.164 | −4.659 |  |
| Se 93 | 4.50 | −66.024 | −60.921 | −5.102 |  |
| Se 94 | 4.53 | −65.981 | −61.081 | −4.900 |  |
| O 68 | 4.53 | −124.900 | −119.935 | −4.965 |  |
| Se 96 | 4.54 | −66.000 | −60.929 | −5.071 |  |
| Se 95 | 4.55 | −66.088 | −61.172 | −4.916 |  |
| O 70 | 4.61 | −124.777 | −119.971 | −4.806 |  |
| O 72 | 4.64 | −124.747 | −119.990 | −4.757 |  |

The 58 inner atoms' mean shift is −5.382 eV, with a scatter of 0.052 about a slope that, if it went on, would drop 0.04 eV from the middle to a side.

So the crystal's valence top lies at 5.303 + (−5.382) = −0.079 eV on the slab's zero. The ionisation energy is 3.761 − (−0.079) = 3.840 eV, as the mean of 3.86 below and 3.82 above. The electron affinity is that less the gap, 3.840 − 1.608 = 2.232 eV.

At each point of the relaxation the driver returned the mean vacuum level and the held cores' mean potential, in eV.

| Point | Vacuum | Cores | Difference |
| --- | --- | --- | --- |
| 1 | 3.785 | −103.639 | 107.424 |
| 2 | 3.769 | −103.576 | 107.345 |
| 3 | 3.761 | −103.570 | 107.331 |

For both energies the error in eV is 0.052 for the inner cores' scatter, 0.044 for the field inside and 0.014 for the last step of the relaxation, which combine as √(0.052² + 0.044² + 0.014²) = 0.070. The slab's highest filled level lies 0.08 eV above the crystal's valence top. Within the atoms' spheres it is 98% Eu f, with 1% on the 54% of the atoms that lie within 2.5 Å of the outermost. The slab's lowest empty level lies 0.06 eV above the crystal's conduction bottom. Within the atoms' spheres it is 37% Cd s, 22% O p and 17% Se p, with 56% on the 54% of the atoms that lie within 2.5 Å of the outermost.

These are the states per eV and atom near the edges, by slices of height in Å. Energies are in eV from the crystal's valence top.

| Energy | −4.6 to −2.8 | −2.8 to −0.9 | −0.9 to 0.9 | 0.9 to 2.8 | 2.8 to 4.6 |
| --- | --- | --- | --- | --- | --- |
| −2.32 | 0.358 | 0.158 | 0.139 | 0.137 | 0.310 |
| −2.12 | 0.104 | 0.050 | 0.025 | 0.009 | 0.015 |
| −1.92 | 0.001 | 0.001 | 0.000 | 0.000 | 0.000 |
| −1.72 | 0.000 | 0.000 | 0.000 | 0.000 | 0.000 |
| −1.52 | 0.000 | 0.000 | 0.000 | 0.000 | 0.000 |
| −1.32 | 0.000 | 0.000 | 0.000 | 0.000 | 0.000 |
| −1.12 | 0.000 | 0.000 | 0.000 | 0.000 | 0.000 |
| −0.92 | 0.000 | 0.000 | 0.000 | 0.000 | 0.000 |
| −0.72 | 0.007 | 0.003 | 0.000 | 0.000 | 0.001 |
| −0.52 | 0.361 | 0.135 | 0.001 | 0.043 | 0.130 |
| −0.32 | 1.492 | 0.507 | 0.011 | 0.343 | 0.668 |
| −0.12 | 0.963 | 0.673 | 0.107 | 2.194 | 0.183 |
| 0.08 | 0.076 | 1.008 | 0.080 | 1.877 | 0.025 |
| 0.28 | 0.001 | 0.070 | 0.004 | 0.090 | 0.001 |
| 0.48 | 0.000 | 0.000 | 0.000 | 0.000 | 0.000 |
| 0.68 | 0.000 | 0.000 | 0.000 | 0.000 | 0.000 |
| 0.88 | 0.000 | 0.000 | 0.000 | 0.000 | 0.000 |
| 1.08 | 0.000 | 0.000 | 0.000 | 0.000 | 0.000 |
| 1.28 | 0.000 | 0.000 | 0.000 | 0.000 | 0.000 |
| 1.48 | 0.002 | 0.003 | 0.004 | 0.008 | 0.007 |
| 1.68 | 0.034 | 0.049 | 0.062 | 0.094 | 0.084 |
| 1.88 | 0.133 | 0.159 | 0.127 | 0.137 | 0.117 |
| 2.08 | 0.097 | 0.107 | 0.103 | 0.133 | 0.079 |
| 2.28 | 0.057 | 0.101 | 0.099 | 0.097 | 0.065 |
| 2.48 | 0.082 | 0.190 | 0.234 | 0.146 | 0.093 |
| 2.68 | 0.137 | 0.235 | 0.360 | 0.229 | 0.165 |
| 2.88 | 0.228 | 0.305 | 0.458 | 0.292 | 0.293 |
| 3.08 | 0.237 | 0.252 | 0.398 | 0.251 | 0.242 |
| 3.28 | 0.295 | 0.282 | 0.505 | 0.313 | 0.300 |
| 3.48 | 0.363 | 0.270 | 0.461 | 0.289 | 0.368 |
| 3.68 | 0.379 | 0.269 | 0.423 | 0.251 | 0.359 |
| 3.88 | 0.279 | 0.249 | 0.394 | 0.240 | 0.338 |
| 4.08 | 0.317 | 0.229 | 0.312 | 0.223 | 0.327 |

Over the lowest such faces of the orderings F1-1 and F1-107, which stand for 90% of the weight at 300 K, the ionisation energy averages 3.47 eV with a spread of 0.03, and the affinity 1.91 eV with a spread of 0.03, with the same correction from HSE06 for each. The weighted means are (0.735 × 3.457 + 0.166 × 3.542)/0.901 = 3.473 and (0.735 × 1.923 + 0.166 × 1.857)/0.901 = 1.911 eV.

### Wall times

VASP, r²SCAN+rVV10+U: the crystal of 60 atoms on a 2×2×2 mesh took 24 minutes on a machine with 16 CPU cores. VASP, HSE06 and r²SCAN+rVV10+U together: the crystal of 60 atoms on a 1×1×1 mesh took 33 minutes on a machine with 60 CPU cores. VASP, HSE06 and r²SCAN+rVV10+U together: the thin slab of 60 atoms on a 1×1×1 mesh took 73 minutes on half of a machine with 60 CPU cores.

### Result

On (1 −1 0), the lowest of the faces that give band edges in DFT, the ionisation energy is 3.46 ± 0.07 eV and the electron affinity 1.92 ± 0.07 eV in the HSE06-shifted levels, with a gap of 1.53 eV. These are the means of its two unlike sides. The error in eV is 0.062 for the inner cores' scatter, 0.009 for the field inside and 0.037 for the hybrid's shift, which combine as √(0.062² + 0.009² + 0.037²) = 0.073, and leaves out the functional's own. In r²SCAN+rVV10+U they are 3.76 and 2.30 eV. In the HSE06-shifted levels they are 3.16 and 1.62 eV on (001).

By the Schottky–Mott rule, which ignores the interface's own states, the barrier for electrons from Al is 2.22 eV, and that for holes from Pt is none. Water's redox levels weren't simulated, so nothing is claimed about splitting it.

### Limits

The faces are clean and in vacuum. Water, adsorbates or another termination add dipoles, which would move these levels. Spin–orbit coupling is left out, and would move an edge that lies on a heavy element. An edge that lies in a shell with a U moves with that U, whose own error isn't in the bar, and multiplets are left out. (1 −1 0) is at PET-OMat's geometry, whose error in the dipole isn't in the error bar. (001) is at PET-OMat's geometry, whose error in the dipole isn't in the error bar.

Further known sources of error: an incomplete relaxation.

## Adsorption of small molecules on SrEuCdSe₃O₉, polymorph F1

### Set-up

The slabs are cut from F1-1, the ordering of polymorph F1 that stands for the most weight at 300 K, 74%. Its indices are those of the surface energies.

The adsorption energy is E = E_both − E_slab − E_molecule, which is negative where the molecule binds. It bears on how the crystal takes to air, and on its use as a sensor or a catalyst.

The face is (001), on its best cut. It is the upper side of the (001) slab, whose other side differs and isn't searched. It is in a slab of 60 atoms whose surface cell is 9.46 by 9.64 Å at 65.1°, with one molecule in it. The sites are searched in PET-MAD, an open machine-learned potential trained on r²SCAN, with the D3 dispersion correction added. In each try the molecule is turned at random, lowered at a random place until it touches, and relaxed together with 14 of the slab's atoms. Those over 4 Å under the top are held. So are the magnetic atoms and their nearest neighbours, out to 1.15 times each one's shortest distance, where PET-OMat had relaxed them, since PET-MAD has no spin. Any binding to them is therefore unsure, in either direction. Water is also started split, as OH and H. A molecule counts as split if its own bonds have changed. After each try the molecule is taken away and the face relaxed again. If that lies over 0.05 eV under the clean face, the molecule has also set off a change of the face, and E_slab is the changed face's energy. A try doesn't count if it gains over 6 eV, if it only swaps an H with the slab, or if the molecule or a piece of it ends over 4.5 Å from the slab.

### The search

PET-MAD returned −383.6493 eV for the clean slab, and the following for the molecules alone.

| Molecule | Energy (eV) | Bonds (Å) |
| --- | --- | --- |
| H₂O | −15.3019 | O–H 0.96, O–H 0.96 |
| CO₂ | −24.7570 | C–O 1.16, C–O 1.16 |
| CO | −16.0395 | O–C 1.13 |
| NH₃ | −20.7768 | N–H 1.01, N–H 1.01, N–H 1.01 |

#### H₂O

The contacts are the shortest distance from each of the molecule's elements to the slab, and name the molecule's atom first. The height is its mean above the face's outermost atom.

| Started | Ended | Energy (eV) | E_slab (eV) | Adsorption energy (eV) | Its bonds (Å) | Closest contacts (Å) | Height (Å) | Face's largest move (Å) | Counts |
| --- | --- | --- | --- | --- | --- | --- | --- | --- | --- |
| split | whole | −400.3263 | −383.6493 | −1.375 | O–H 0.96, O–H 1.00 | H–O 1.84, O–Cd 2.32 | 0.27 | 0.39 | yes |
| whole | whole | −400.3257 | −383.6493 | −1.374 | O–H 0.96, O–H 1.00 | H–O 1.81, O–Cd 2.31 | 0.28 | 0.41 | yes |
| whole | whole | −400.3255 | −383.6493 | −1.374 | O–H 0.96, O–H 0.99 | H–O 1.86, O–Cd 2.32 | 0.24 | 0.39 | yes |
| whole | whole | −400.3023 | −383.6493 | −1.351 | O–H 0.96, O–H 0.98 | H–O 2.28, O–Cd 2.40 | 0.06 | 0.26 | yes |
| split | whole | −400.2050 | −383.6493 | −1.254 | O–H 0.97, O–H 0.98 | H–O 2.46, O–Cd 2.55 | 0.50 | 0.10 | yes |
| whole | whole | −400.2050 | −383.6493 | −1.254 | O–H 0.97, O–H 0.98 | H–O 2.47, O–Cd 2.55 | 0.49 | 0.09 | yes |
| whole | whole | −400.2047 | −383.6493 | −1.253 | O–H 0.97, O–H 0.98 | H–O 2.48, O–Cd 2.55 | 0.51 | 0.10 | yes |
| split | whole | −399.6919 | −383.6493 | −0.741 | O–H 0.96, O–H 0.97 | H–O 2.00, O–Sr 2.57 | 1.25 | 0.21 | yes |
| split | split | −399.6479 | −383.6493 | −0.697 | O–H 0.96 | H–O 0.97, O–Cd 2.16 | 0.14 | 0.64 | yes, though still falling |
| whole | whole | −399.6313 | −383.6493 | −0.680 | O–H 0.96, O–H 0.96 | O–Sr 2.63, H–O 2.86 | 1.45 | 0.12 | yes |
| whole | whole | −399.6295 | −383.6493 | −0.678 | O–H 0.96, O–H 0.96 | O–Sr 2.63, H–O 2.80 | 1.46 | 0.12 | yes |
| whole | whole | −399.6279 | −383.6493 | −0.677 | O–H 0.96, O–H 0.96 | O–Sr 2.64, H–O 3.12 | 1.53 | 0.10 | yes |
| whole | whole | −399.5850 | −383.6493 | −0.634 | O–H 0.96, O–H 0.97 | H–O 1.87, O–O 2.78 | 0.89 | 0.07 | yes |
| whole | whole | −399.5837 | −383.6493 | −0.632 | O–H 0.96, O–H 0.97 | H–O 1.89, O–O 2.75 | 1.02 | 0.09 | yes |
| whole | whole | −399.5532 | −383.6493 | −0.602 | O–H 0.96, O–H 0.97 | H–O 1.75, O–O 2.70 | 0.80 | 0.20 | yes, though still falling |
| whole | whole | −399.2520 | −383.6493 | −0.301 | O–H 0.96, O–H 0.96 | H–O 2.17, O–O 2.96 | 2.47 | 0.06 | yes |
| whole | whole | −399.2446 | −383.6493 | −0.293 | O–H 0.96, O–H 0.96 | H–O 2.19, O–O 2.93 | 1.88 | 0.12 | yes |
| whole | whole | −399.1257 | −383.6493 | −0.174 | O–H 0.96, O–H 0.96 | O–Se 3.17, H–O 3.44 | 2.62 | 0.06 | yes |
| split | split | −398.9767 | −383.6493 | −0.025 | O–H 0.96 | H–Cd 1.69, O–Se 2.20 | 0.86 | 0.62 | yes |
| split | split | −398.9013 | −383.6493 | 0.050 | O–H 0.96 | H–Cd 1.71, O–Se 2.20 | 0.64 | 0.98 | yes |
| split | split | −398.8053 | −383.6493 | 0.146 | O–H 0.97 | H–O 0.96, O–Se 1.83 | −0.08 | 1.95 | yes |
| split | split | −398.7759 | −383.6493 | 0.175 | O–H 0.96 | H–Cd 1.66, O–Cd 2.11 | 0.80 | 1.69 | yes |
| split | split | −398.6460 | −383.6493 | 0.305 | O–H 0.99 | O–Cd 2.17, H–Sr 2.38 | 0.13 | 0.64 | yes |
| split | split | −397.8234 | −383.6493 | 1.128 | O–H 0.96 | H–O 0.98, O–Se 2.14 | −0.14 | 1.41 | yes |
| split | split | −397.4401 | −383.6493 | 1.511 | O–H 1.02 | H–O 0.96, O–Se 1.78 | −0.36 | 1.26 | yes |
| split | split | −396.8752 | −383.6493 | 2.076 | O–H 0.97 | H–Se 1.77, O–Cd 2.21 | −1.63 | 1.46 | yes |
| split | split | −396.1136 | −383.6493 | 2.838 | O–H 0.96 | H–O 2.01, O–Se 2.16 | 0.60 | 0.29 | yes |
| split | split | −395.7842 | −383.6493 | 3.167 | O–H 0.96 | O–O 1.48, H–Se 1.51 | −0.01 | 0.67 | yes |

#### CO₂

| Started | Ended | Energy (eV) | E_slab (eV) | Adsorption energy (eV) | Its bonds (Å) | Closest contacts (Å) | Height (Å) | Face's largest move (Å) | Counts |
| --- | --- | --- | --- | --- | --- | --- | --- | --- | --- |
| whole | whole | −409.3895 | −383.6493 | −0.983 | C–O 1.15, C–O 1.17 | O–Eu 2.68, C–O 2.77 | 1.08 | 0.04 | yes |
| whole | whole | −409.3891 | −383.6493 | −0.983 | C–O 1.15, C–O 1.18 | O–Eu 2.68, C–O 2.78 | 1.07 | 0.03 | yes |
| whole | whole | −409.3797 | −383.6493 | −0.973 | C–O 1.15, C–O 1.18 | O–Eu 2.63, C–O 2.79 | 1.42 | 0.05 | yes |
| whole | whole | −409.3584 | −383.6493 | −0.952 | C–O 1.15, C–O 1.17 | O–Eu 2.74, C–O 2.94 | 0.84 | 0.06 | yes |
| whole | whole | −409.3236 | −383.6493 | −0.917 | C–O 1.15, C–O 1.17 | O–Cd 2.45, C–Cd 3.30 | 1.91 | 0.06 | yes |
| whole | whole | −409.2786 | −383.6493 | −0.872 | C–O 1.16, C–O 1.17 | O–Cd 2.48, C–Cd 3.39 | 1.75 | 0.04 | yes |
| whole | whole | −409.2783 | −383.6493 | −0.872 | C–O 1.16, C–O 1.17 | O–Cd 2.47, C–Cd 3.37 | 1.73 | 0.03 | yes |
| whole | whole | −409.1578 | −383.6493 | −0.751 | C–O 1.16, C–O 1.17 | O–Sr 2.76, C–O 3.08 | 1.69 | 0.08 | yes |
| whole | whole | −409.1283 | −383.6493 | −0.722 | C–O 1.16, C–O 1.17 | O–Sr 2.79, C–O 3.37 | 1.81 | 0.09 | yes |
| whole | whole | −408.9711 | −383.6493 | −0.565 | C–O 1.16, C–O 1.17 | C–O 3.24, O–Se 3.25 | 2.22 | 0.02 | yes |
| whole | whole | −408.9499 | −383.6493 | −0.544 | C–O 1.16, C–O 1.16 | C–O 3.54, O–O 3.54 | 2.36 | 0.06 | yes |
| whole | whole | −408.8604 | −383.6493 | −0.454 | C–O 1.16, C–O 1.17 | O–O 3.28, C–Se 3.71 | 3.00 | 0.06 | yes |
| whole | whole | −408.8568 | −383.6493 | −0.450 | C–O 1.16, C–O 1.17 | O–O 3.31, C–O 3.42 | 2.78 | 0.04 | yes |
| whole | whole | −408.8485 | −383.6493 | −0.442 | C–O 1.16, C–O 1.17 | O–O 3.89, C–O 4.23 | 3.51 | 0.05 | yes |

#### CO

| Started | Ended | Energy (eV) | E_slab (eV) | Adsorption energy (eV) | Its bonds (Å) | Closest contacts (Å) | Height (Å) | Face's largest move (Å) | Counts |
| --- | --- | --- | --- | --- | --- | --- | --- | --- | --- |
| whole | whole | −400.6927 | −383.6493 | −1.004 | O–C 1.15 | C–Cd 2.34, O–O 3.13 | 0.56 | 0.27 | yes |
| whole | whole | −400.6915 | −383.6493 | −1.003 | O–C 1.15 | C–Cd 2.34, O–O 3.17 | 0.61 | 0.27 | yes |
| whole | whole | −400.5731 | −383.6493 | −0.884 | O–C 1.13 | C–Cd 2.29, O–Cd 3.39 | 1.68 | 0.17 | yes |
| whole | whole | −400.5726 | −383.6493 | −0.884 | O–C 1.13 | C–Cd 2.30, O–Cd 3.39 | 1.66 | 0.13 | yes |
| whole | whole | −400.5699 | −383.6493 | −0.881 | O–C 1.13 | C–Cd 2.30, O–Cd 3.40 | 1.65 | 0.12 | yes |
| whole | whole | −400.1029 | −383.6493 | −0.414 | O–C 1.13 | C–Sr 2.95, O–O 3.72 | 1.90 | 0.07 | yes |
| whole | whole | −400.0994 | −383.6493 | −0.411 | O–C 1.14 | O–Cd 2.59, C–Cd 3.32 | 1.33 | 0.07 | yes |
| whole | whole | −400.0957 | −383.6493 | −0.407 | O–C 1.14 | O–Cd 2.49, C–Cd 3.40 | 1.07 | 0.03 | yes |
| whole | whole | −400.0197 | −383.6493 | −0.331 | O–C 1.14 | O–Cd 2.49, C–Cd 3.42 | 1.44 | 0.03 | yes |
| whole | whole | −399.9242 | −383.6493 | −0.235 | O–C 1.14 | O–Sr 2.87, C–Se 3.15 | 1.70 | 0.08 | yes |
| whole | whole | −399.8611 | −383.6493 | −0.172 | O–C 1.13 | C–O 3.55, O–O 4.11 | 2.98 | 0.06 | yes |
| whole | whole | −399.8563 | −383.6493 | −0.168 | O–C 1.13 | C–O 3.63, O–O 4.32 | 3.44 | 0.02 | yes |
| whole | whole | −399.8535 | −383.6493 | −0.165 | O–C 1.13 | C–O 3.84, O–O 4.17 | 2.84 | 0.04 | yes |
| whole | whole | −399.8457 | −383.6493 | −0.157 | O–C 1.13 | C–O 3.23, O–O 3.37 | 2.60 | 0.03 | yes |

#### NH₃

| Started | Ended | Energy (eV) | E_slab (eV) | Adsorption energy (eV) | Its bonds (Å) | Closest contacts (Å) | Height (Å) | Face's largest move (Å) | Counts |
| --- | --- | --- | --- | --- | --- | --- | --- | --- | --- |
| whole | whole | −405.9170 | −383.6493 | −1.491 | N–H 1.01, N–H 1.02, N–H 1.03 | H–O 2.22, N–Cd 2.29 | 0.58 | 0.25 | yes |
| whole | whole | −405.8285 | −383.6493 | −1.402 | N–H 1.01, N–H 1.02, N–H 1.02 | N–Cd 2.29, H–Cd 2.76 | 1.44 | 0.12 | yes |
| whole | whole | −405.8267 | −383.6493 | −1.401 | N–H 1.02, N–H 1.02, N–H 1.02 | N–Cd 2.28, H–Cd 2.66 | 0.93 | 0.15 | yes |
| whole | whole | −405.7936 | −383.6493 | −1.367 | N–H 1.02, N–H 1.02, N–H 1.02 | N–Cd 2.30, H–Cd 2.81 | 1.18 | 0.12 | yes |
| whole | whole | −405.2101 | −383.6493 | −0.784 | N–H 1.01, N–H 1.01, N–H 1.02 | H–O 2.70, N–Sr 2.71 | 1.48 | 1.50 | yes |
| whole | whole | −405.2077 | −383.6493 | −0.782 | N–H 1.01, N–H 1.01, N–H 1.02 | N–Sr 2.70, H–O 2.75 | 1.48 | 1.37 | yes |
| whole | whole | −405.2011 | −383.6493 | −0.775 | N–H 1.01, N–H 1.01, N–H 1.01 | H–O 2.64, N–Sr 2.67 | 1.50 | 1.07 | yes |
| whole | whole | −405.1796 | −383.6493 | −0.753 | N–H 1.01, N–H 1.01, N–H 1.02 | H–O 2.13, N–Sr 2.68 | 1.36 | 0.74 | yes |
| whole | whole | −405.1791 | −383.6493 | −0.753 | N–H 1.01, N–H 1.01, N–H 1.01 | H–O 2.49, N–Sr 2.68 | 1.44 | 1.02 | yes |
| whole | whole | −404.9834 | −383.6493 | −0.557 | N–H 1.01, N–H 1.01, N–H 1.02 | H–O 2.06, N–Se 2.70 | 1.35 | 1.09 | yes |
| whole | whole | −404.9771 | −383.6493 | −0.551 | N–H 1.01, N–H 1.01, N–H 1.01 | H–O 2.13, N–Se 2.70 | 1.34 | 1.08 | yes |
| whole | whole | −404.6823 | −383.6493 | −0.256 | N–H 1.01, N–H 1.01, N–H 1.01 | N–Se 2.84, H–O 2.93 | 2.13 | 1.36 | yes |
| whole | whole | −404.5962 | −383.6493 | −0.170 | N–H 1.01, N–H 1.01, N–H 1.02 | H–O 2.96, N–O 3.33 | 2.34 | 0.03 | yes |
| whole | whole | −404.5929 | −383.6493 | −0.167 | N–H 1.01, N–H 1.01, N–H 1.01 | H–O 2.59, N–Se 3.38 | 2.88 | 0.06 | yes |

For the most strongly bound try, NH₃, E = −405.9170 − (−383.6493) − (−20.7768) = −1.491 eV. The whole search took 8 minutes on a machine with 60 CPU cores.

### The check in DFT

These lowest tries are run as they are in r²SCAN+rVV10+U, with a dipole correction, a 600 eV cutoff and a 2×2×1 mesh. Forces remain, since DFT relaxes nothing here and the held atoms never moved. All the spins start parallel, as in the lowest order that fits the crystal's cell. No other order or filling of the orbitals was tried in the slabs. U is 5.8 eV on Eu, as calculated for this crystal. The crystal's cell and atoms were relaxed without U, and are kept. For the clean slab VASP printed:

```
       N       E                     dE             d eps       ncg     rms          rms(c)
DAV:   1    -0.810381527518E+03   -0.81038E+03   -0.16056E+02  8235   0.664E+01    0.393E+01
DAV:   2    -0.792674815329E+03    0.17707E+02   -0.25586E+02  7935   0.506E+01    0.384E+01
DAV:   3    -0.790961021253E+03    0.17138E+01   -0.14667E+01  8730   0.190E+01    0.376E+01
DAV:   4    -0.789251857760E+03    0.17092E+01   -0.26857E+00  9480   0.932E+00    0.241E+01
DAV:   5    -0.788234558670E+03    0.10173E+01   -0.83212E-01  8880   0.703E+00    0.210E+01
DAV:   6    -0.785938102535E+03    0.22965E+01   -0.29318E+00  8505   0.207E+01    0.224E+01
DAV:   7    -0.785559505185E+03    0.37860E+00   -0.47616E+00  8955   0.749E+00    0.769E+00
DAV:   8    -0.785597335761E+03   -0.37831E-01   -0.78062E-01  8100   0.243E+00    0.565E+00
DAV:   9    -0.785570296766E+03    0.27039E-01   -0.10322E-01  9210   0.125E+00    0.357E+00
DAV:  10    -0.785539422926E+03    0.30874E-01   -0.18166E-01  8430   0.190E+00    0.137E+00
DAV:  11    -0.785541758562E+03   -0.23356E-02   -0.59407E-02  8535   0.130E+00    0.123E+00
DAV:  12    -0.785547400083E+03   -0.56415E-02   -0.21241E-02  8385   0.442E-01    0.265E+00
DAV:  13    -0.785549204650E+03   -0.18046E-02   -0.12281E-02  9405   0.485E-01    0.173E+00
DAV:  14    -0.785552644256E+03   -0.34396E-02   -0.60216E-03  8250   0.305E-01    0.580E-01
DAV:  15    -0.785557918656E+03   -0.52744E-02   -0.42888E-03  8655   0.352E-01    0.510E-01
DAV:  16    -0.785561840254E+03   -0.39216E-02   -0.31836E-03  7740   0.207E-01    0.594E-01
DAV:  17    -0.785563453245E+03   -0.16130E-02   -0.30902E-03  9195   0.240E-01    0.301E-01
DAV:  18    -0.785564282579E+03   -0.82933E-03   -0.80115E-04  6900   0.123E-01    0.198E-01
DAV:  19    -0.785565460781E+03   -0.11782E-02   -0.33812E-04  5145   0.619E-02    0.119E-01
DAV:  20    -0.785568257551E+03   -0.27968E-02   -0.55203E-04  6165   0.108E-01    0.700E-02
DAV:  21    -0.785569773920E+03   -0.15164E-02   -0.44443E-04  7200   0.700E-02    0.640E-02
DAV:  22    -0.785571384132E+03   -0.16102E-02   -0.25542E-04  5520   0.715E-02    0.612E-02
DAV:  23    -0.785573318134E+03   -0.19340E-02   -0.32413E-04  6375   0.664E-02    0.334E-02
DAV:  24    -0.785574737956E+03   -0.14198E-02   -0.22649E-04  5850   0.485E-02    0.201E-02
DAV:  25    -0.785575620531E+03   -0.88258E-03   -0.10205E-04  5235   0.407E-02    0.188E-02
DAV:  26    -0.785576508223E+03   -0.88769E-03   -0.14295E-04  5385   0.382E-02    0.232E-02
DAV:  27    -0.785576900452E+03   -0.39223E-03   -0.71405E-05  5085   0.337E-02    0.236E-02
DAV:  28    -0.785577176894E+03   -0.27644E-03   -0.42811E-05  4710   0.287E-02    0.158E-02
DAV:  29    -0.785577374093E+03   -0.19720E-03   -0.31361E-05  4635   0.264E-02    0.102E-02
DAV:  30    -0.785577520457E+03   -0.14636E-03   -0.27601E-05  4455   0.240E-02    0.527E-03
DAV:  31    -0.785577576600E+03   -0.56143E-04   -0.20936E-05  4635   0.230E-02
   1 F= -.78557758E+03 E0= -.78557758E+03  d E =-.105539E-17  mag=    28.0000

  FREE ENERGIE OF THE ION-ELECTRON SYSTEM (eV)
  ---------------------------------------------------
  free  energy   TOTEN  =      -785.57757660 eV

  energy  without entropy=     -785.57757660  energy(sigma->0) =     -785.57757660

 dipolmoment           0.000000      0.000000      0.142534 electrons x Angstroem
```

With NH₃:

```
       N       E                     dE             d eps       ncg     rms          rms(c)
DAV:   1    -0.807200344790E+03   -0.80720E+03   -0.10701E+01  6888   0.156E+01    0.186E+01
DAV:   2    -0.807314524366E+03   -0.11418E+00   -0.20527E+00  8192   0.468E+00    0.187E+01
DAV:   3    -0.807315099923E+03   -0.57556E-03   -0.24265E-01  9296   0.124E+00    0.176E+01
DAV:   4    -0.807234197355E+03    0.80903E-01   -0.14463E-01  7880   0.178E+00    0.746E+00
DAV:   5    -0.807219161511E+03    0.15036E-01   -0.99200E-02  8624   0.100E+00    0.419E+00
DAV:   6    -0.807205960013E+03    0.13201E-01   -0.30073E-02  8856   0.735E-01    0.108E+00
DAV:   7    -0.807205959168E+03    0.84558E-06   -0.24206E-02  8288   0.451E-01    0.764E-01
DAV:   8    -0.807205740004E+03    0.21916E-03   -0.75038E-03  9328   0.186E-01    0.571E-01
DAV:   9    -0.807205774481E+03   -0.34477E-04   -0.41432E-03  8008   0.206E-01    0.287E-01
DAV:  10    -0.807205989765E+03   -0.21528E-03   -0.26401E-03  7968   0.133E-01    0.164E-01
DAV:  11    -0.807206498954E+03   -0.50919E-03   -0.17269E-03  7072   0.136E-01    0.745E-02
DAV:  12    -0.807207087323E+03   -0.58837E-03   -0.14058E-03  7904   0.888E-02    0.668E-02
DAV:  13    -0.807207381276E+03   -0.29395E-03   -0.52666E-04  4920   0.628E-02    0.557E-02
DAV:  14    -0.807208042131E+03   -0.66086E-03   -0.55772E-04  5224   0.696E-02    0.514E-02
DAV:  15    -0.807208762441E+03   -0.72031E-03   -0.62091E-04  6360   0.773E-02    0.502E-02
DAV:  16    -0.807209704231E+03   -0.94179E-03   -0.72445E-04  6128   0.889E-02    0.362E-02
DAV:  17    -0.807210142567E+03   -0.43834E-03   -0.41414E-04  6536   0.592E-02    0.297E-02
DAV:  18    -0.807210308437E+03   -0.16587E-03   -0.10201E-04  4248   0.402E-02    0.217E-02
DAV:  19    -0.807210633459E+03   -0.32502E-03   -0.11763E-04  4400   0.399E-02    0.152E-02
DAV:  20    -0.807210872586E+03   -0.23913E-03   -0.92078E-05  4800   0.365E-02    0.120E-02
DAV:  21    -0.807211172302E+03   -0.29972E-03   -0.82543E-05  4392   0.352E-02    0.794E-03
DAV:  22    -0.807211410284E+03   -0.23798E-03   -0.85310E-05  4840   0.331E-02    0.871E-03
DAV:  23    -0.807211555156E+03   -0.14487E-03   -0.39595E-05  4320   0.284E-02    0.854E-03
DAV:  24    -0.807211655895E+03   -0.10074E-03   -0.26138E-05  4288   0.250E-02    0.794E-03
DAV:  25    -0.807211796273E+03   -0.14038E-03   -0.22291E-05  4216   0.221E-02    0.585E-03
DAV:  26    -0.807211883366E+03   -0.87092E-04   -0.19233E-05  4312   0.211E-02    0.425E-03
DAV:  27    -0.807211938838E+03   -0.55473E-04   -0.14800E-05  4192   0.191E-02
   1 F= -.80721194E+03 E0= -.80721194E+03  d E =-.671004E-34  mag=    28.0000

  FREE ENERGIE OF THE ION-ELECTRON SYSTEM (eV)
  ---------------------------------------------------
  free  energy   TOTEN  =      -807.21193884 eV

  energy  without entropy=     -807.21193884  energy(sigma->0) =     -807.21193884

 dipolmoment           0.000000      0.000000     -0.219026 electrons x Angstroem

 POSITION                                       TOTAL-FORCE (eV/Angst)
 -----------------------------------------------------------------------------------
      6.20316      1.91863     20.61804         0.054412      0.014428      0.000961
      7.72989      1.96220     20.00684         0.069280      0.009011     -0.105725
      7.32338      2.85111     21.32809         0.051742      0.016231     -0.006452
      6.98731      2.53739     20.42333        -0.100947     -0.057910      0.088409
      8.73348      5.08654     10.13158         0.459526     -0.301494     -0.256896
      3.69508      1.07284      9.74457         0.921263     -0.086855     -0.435739
     11.29766      5.76310      9.92967        -0.343931     -0.028598     -0.032610
      6.20979      2.15052      9.88869         0.120435      0.006542      0.175483
      4.83145      4.75066     10.60875        -0.096770      0.025380      0.158846
     10.50743      3.17973     10.07406        -0.512418      1.016421     -0.736044
      5.39394      0.18377     11.59010        -0.065306     -0.013989     -0.231697
      5.81967      7.75223     11.67581        -0.038841     -0.297446     -0.057455
      8.96385      1.31249     11.66606        -0.241649      0.048002      0.057358
     12.14054      7.63563     12.25148         0.102372     -0.460064     -0.051396
      3.71440      2.90229     12.32935         0.161254      0.269981     -0.042250
      6.15633      3.65392     12.65309         0.324535      0.102176      0.079065
      8.84106      4.25078     13.19769         0.103056     -0.096416     -0.227041
     11.30600      4.99690     13.50476        -0.017075      0.037585     -0.015315
      2.84803      0.34399     13.61782         0.125740     -0.601473     -0.203905
      6.02444      6.60693     14.10600         0.173378     -0.019050     -0.092635
      9.16755      0.26114     14.16613        -0.131743     -0.060960     -0.256943
      9.78023      7.73373     14.27200        -0.006478     -0.220032      0.152880
      7.00112      2.34047     15.18214         0.128258     -0.009703      0.029047
      4.78455      4.37878     15.26274         0.076978     -0.008956      0.406547
     10.29639      3.26620     15.28819         0.023177      0.122432     -0.292814
      8.64917      5.78636     15.84371         0.163863      0.022411     -0.118665
      3.80888      1.96983     15.89534        -0.243621      0.785380      0.229019
     11.06232      6.60696     16.34142         0.051639     -0.153184      0.095716
      4.51175      7.37482     16.66337        -0.123846     -0.082022     -0.114627
      6.90302      8.10225     17.26562        -0.643010     -0.978237     -0.167081
      6.85822      0.87563     17.41330        -0.003947     -0.187166      0.240774
      7.93710      3.35293     17.36904        -0.034035      0.164024      0.126619
      1.55106      2.49645     17.82434        -0.250666     -0.113838      0.217958
      4.83446      3.26288     17.83254         0.221130      0.402307      0.121709
      5.48713      6.22090     18.78173        -0.003058     -0.101574      0.285046
      8.48261      5.37498     18.97303         0.032701      0.039463      0.081580
      9.61559      7.74103     19.46927         0.541418     -0.236940      0.257888
      9.45189      0.80887     19.20182        -0.236086     -0.159393      0.001243
      2.65546      1.04376     19.74816        -1.026851      0.495579      0.377804
     11.01153      5.54714     19.25167         0.047107     -0.112030      0.016835
     10.19139      4.63163      9.25084        -0.241059     -0.138133      1.105752
      5.33945      0.69830      9.91793        -0.182371     -0.232863      0.141985
      4.61826      4.33155     12.21873        -0.012233      0.143395      0.041083
      8.08117      0.48729     12.88394         0.195807      0.294197     -0.215536
      6.91296      7.49475     12.95580        -0.552502      0.540330     -0.050383
     10.38701      3.58659     13.62145        -0.336814      0.182444      0.159575
      9.53144      7.25029     15.89008        -0.030777      0.180058     -0.034213
      3.85259      3.61802     16.48472        -0.003547     -1.373101     -0.130990
      7.91566      1.86579     16.54426         0.060458     -0.163843     -0.249246
      5.97749      6.64724     17.21554         0.397765      0.923100     -0.374409
      1.23560      1.92636     19.44990         0.722058      0.166304      0.022477
      9.60001      6.12459     20.01338         0.030949      0.265299     -0.152903
      3.96141      6.94413     10.27119        -0.053918     -0.102197      0.250932
      9.88081      6.45498     12.03511         0.020292      0.257847     -0.065926
      3.47351      6.49468     14.54225         0.034998      0.009136      0.058815
     12.23786      7.60409     18.44828         0.024819      0.100562     -0.109203
      7.74864      3.26537     11.03373        -0.040162     -0.061906      0.117090
      7.08313      4.56047     14.69535         0.019591     -0.130342     -0.031889
      9.98751      4.48104     17.30017         0.016348     -0.149089     -0.004890
      6.55718      4.22406     18.93633        -0.118753     -0.006497     -0.290807
      2.08833      1.52932     11.30299        -0.142282     -0.221802      0.459768
      5.12502      1.48192     13.81687         0.038369     -0.078908     -0.175613
      1.52589      0.85198     15.70928         0.107594      0.179932      0.389188
      4.43369      0.75710     18.29960         0.212382      0.226058     -0.616156
 -----------------------------------------------------------------------------------
    total drift:                               -0.027534      0.017069     -0.088007
```

For NH₃ alone:

```
  FREE ENERGIE OF THE ION-ELECTRON SYSTEM (eV)
  ---------------------------------------------------
  free  energy   TOTEN  =       -20.19720939 eV

  energy  without entropy=      -20.19720939  energy(sigma->0) =      -20.19720939
```

So E = −807.2119 − (−785.5776) − (−20.1972) = −1.437 eV, against PET-MAD's −1.491. The largest force on the molecule's atoms is 0.15 eV/Å.

With H₂O:

```
       N       E                     dE             d eps       ncg     rms          rms(c)
DAV:   1    -0.801874097996E+03   -0.80187E+03   -0.10641E+01  6824   0.152E+01    0.182E+01
DAV:   2    -0.801971153951E+03   -0.97056E-01   -0.15932E+00  8160   0.379E+00    0.189E+01
DAV:   3    -0.801989549242E+03   -0.18395E-01   -0.20610E-01  9152   0.114E+00    0.191E+01
DAV:   4    -0.802021027717E+03   -0.31478E-01   -0.69894E-02  8872   0.108E+00    0.229E+01
DAV:   5    -0.801919736922E+03    0.10129E+00   -0.70450E-01  7656   0.439E+00    0.727E+00
DAV:   6    -0.801934708025E+03   -0.14971E-01   -0.15443E-01  8360   0.157E+00    0.436E+00
DAV:   7    -0.801932477227E+03    0.22308E-02   -0.55413E-02  8640   0.744E-01    0.348E+00
DAV:   8    -0.801932115199E+03    0.36203E-03   -0.14155E-02  8688   0.407E-01    0.310E+00
DAV:   9    -0.801932596960E+03   -0.48176E-03   -0.91398E-03  8680   0.309E-01    0.254E+00
DAV:  10    -0.801933584105E+03   -0.98715E-03   -0.58679E-03  8552   0.277E-01    0.158E+00
DAV:  11    -0.801934953026E+03   -0.13689E-02   -0.39080E-03  8168   0.219E-01    0.676E-01
DAV:  12    -0.801935913922E+03   -0.96090E-03   -0.16900E-03  8792   0.128E-01    0.179E-01
DAV:  13    -0.801936152481E+03   -0.23856E-03   -0.59456E-04  6088   0.733E-02    0.109E-01
DAV:  14    -0.801936306102E+03   -0.15362E-03   -0.36600E-04  4728   0.642E-02    0.187E-01
DAV:  15    -0.801936578927E+03   -0.27283E-03   -0.25714E-04  4472   0.676E-02    0.531E-02
DAV:  16    -0.801936680492E+03   -0.10156E-03   -0.15347E-04  4368   0.453E-02    0.359E-02
DAV:  17    -0.801936820525E+03   -0.14003E-03   -0.10791E-04  3888   0.451E-02    0.214E-02
DAV:  18    -0.801936998602E+03   -0.17808E-03   -0.12081E-04  4272   0.378E-02    0.215E-02
DAV:  19    -0.801937162763E+03   -0.16416E-03   -0.97783E-05  4368   0.393E-02    0.164E-02
DAV:  20    -0.801937444923E+03   -0.28216E-03   -0.14034E-04  4496   0.415E-02    0.279E-02
DAV:  21    -0.801937610106E+03   -0.16518E-03   -0.77706E-05  4640   0.393E-02    0.990E-03
DAV:  22    -0.801937722892E+03   -0.11279E-03   -0.94718E-05  4272   0.365E-02    0.151E-02
DAV:  23    -0.801937786925E+03   -0.64033E-04   -0.49591E-05  4368   0.363E-02    0.139E-02
DAV:  24    -0.801937854636E+03   -0.67711E-04   -0.39141E-05  3936   0.287E-02    0.817E-03
DAV:  25    -0.801937895236E+03   -0.40600E-04   -0.31155E-05  4208   0.292E-02
   1 F= -.80193790E+03 E0= -.80193790E+03  d E =-.253037E-22  mag=    28.0000

  FREE ENERGIE OF THE ION-ELECTRON SYSTEM (eV)
  ---------------------------------------------------
  free  energy   TOTEN  =      -801.93789524 eV

  energy  without entropy=     -801.93789524  energy(sigma->0) =     -801.93789524

 dipolmoment           0.000000      0.000000     -0.090986 electrons x Angstroem

 POSITION                                       TOTAL-FORCE (eV/Angst)
 -----------------------------------------------------------------------------------
      7.05859      2.23176     21.02800         0.051822     -0.022642     -0.062038
      7.88025      1.82283     19.75514         0.115149      0.005112     -0.053361
      8.73348      5.08654     10.13158         0.458944     -0.301813     -0.262246
      3.69508      1.07284      9.74457         0.921808     -0.087498     -0.439260
     11.29766      5.76310      9.92967        -0.342811     -0.028414     -0.037946
      6.20979      2.15052      9.88869         0.121575      0.006882      0.171227
      4.83145      4.75066     10.60875        -0.096589      0.024637      0.156091
     10.50743      3.17973     10.07406        -0.512274      1.015982     -0.740717
      5.39394      0.18377     11.59010        -0.064441     -0.013294     -0.234509
      5.81967      7.75223     11.67581        -0.039246     -0.297262     -0.062272
      8.96385      1.31249     11.66606        -0.243229      0.046795      0.056715
     12.14054      7.63563     12.25148         0.103221     -0.458472     -0.053350
      3.71440      2.90229     12.32935         0.162690      0.270603     -0.044670
      6.15633      3.65392     12.65309         0.325198      0.101334      0.078496
      8.84106      4.25078     13.19769         0.099772     -0.096408     -0.230958
     11.30600      4.99690     13.50476        -0.012701      0.042460     -0.014429
      2.84803      0.34399     13.61782         0.124114     -0.599254     -0.206218
      6.02444      6.60693     14.10600         0.171674     -0.020531     -0.096906
      9.16755      0.26114     14.16613        -0.130805     -0.064124     -0.265618
      9.78023      7.73373     14.27200         0.015605     -0.228740      0.131560
      7.00112      2.34047     15.18214         0.110750     -0.020011     -0.026413
      4.78455      4.37878     15.26274         0.087936     -0.000949      0.384013
     10.29639      3.26620     15.28819         0.030416      0.120881     -0.303367
      8.64917      5.78636     15.84371         0.166351      0.006724     -0.121099
      3.80888      1.96983     15.89534        -0.243890      0.816856      0.217750
     11.06113      6.60865     16.34885         0.073000     -0.148890      0.062335
      4.51175      7.37482     16.66337        -0.216295     -0.011580     -0.046244
      6.90302      8.10225     17.26562        -0.711904     -1.018454     -0.171220
      6.85822      0.87563     17.41330         0.132617     -0.194193      0.033141
      7.96640      3.33849     17.35432        -0.031359      0.184420      0.131382
      1.55106      2.49645     17.82434        -0.282324     -0.169890      0.254442
      4.83446      3.26288     17.83254         0.214090      0.432735      0.082518
      5.48435      6.22205     18.78782        -0.012140     -0.096544      0.274989
      8.46813      5.37249     18.98254         0.007152     -0.007194      0.024827
      9.61559      7.74103     19.46927         0.501469     -0.396618      0.207748
      9.39620      0.90163     19.28097        -0.273860     -0.147314     -0.049239
      2.65546      1.04376     19.74816        -1.394457      0.550987      0.321330
     10.99971      5.54988     19.24146         0.079681     -0.126924     -0.016349
      7.04973      2.27705     20.06631        -0.080339      0.052854      0.107588
     10.19139      4.63163      9.25084        -0.241358     -0.138540      1.103768
      5.33945      0.69830      9.91793        -0.182084     -0.234672      0.140713
      4.61826      4.33155     12.21873        -0.013209      0.142784      0.038202
      8.08117      0.48729     12.88394         0.193463      0.290678     -0.229146
      6.91296      7.49475     12.95580        -0.551301      0.536609     -0.046561
     10.38701      3.58659     13.62145        -0.335743      0.172423      0.165157
      9.53144      7.25029     15.89008        -0.060166      0.212953      0.016429
      3.85160      3.61836     16.48243         0.010422     -1.389803     -0.093695
      7.92033      1.84904     16.53280         0.029969     -0.174025     -0.209191
      5.97446      6.64921     17.22215         0.470827      0.911736     -0.372934
      1.25676      1.96908     19.46770         0.836765      0.086441      0.081741
      9.59238      6.12900     20.01489         0.020995      0.313568     -0.098153
      3.96141      6.94413     10.27119        -0.054451     -0.102634      0.245733
      9.88081      6.45498     12.03511         0.019039      0.257863     -0.069345
      3.47351      6.49468     14.54225         0.028070      0.014222      0.074830
     12.23040      7.62289     18.46718         0.002443      0.079882     -0.092957
      7.74864      3.26537     11.03373        -0.038558     -0.060913      0.113579
      7.08313      4.56047     14.69535         0.037640     -0.121188     -0.037475
      9.99825      4.48955     17.30157         0.011157     -0.136888      0.000154
      6.57917      4.21045     18.87110        -0.123432     -0.015083     -0.245943
      2.08833      1.52932     11.30299        -0.140982     -0.220969      0.457655
      5.12502      1.48192     13.81687         0.033573     -0.087009     -0.179741
      1.52589      0.85198     15.70928         0.144870      0.172544      0.371996
      4.43369      0.75710     18.29960         0.515675      0.367772     -0.292538
 -----------------------------------------------------------------------------------
    total drift:                               -0.047390      0.037891     -0.060371
```

For H₂O alone:

```
  FREE ENERGIE OF THE ION-ELECTRON SYSTEM (eV)
  ---------------------------------------------------
  free  energy   TOTEN  =       -15.06444121 eV

  energy  without entropy=      -15.06444121  energy(sigma->0) =      -15.06444121
```

So E = −801.9379 − (−785.5776) − (−15.0644) = −1.296 eV, against PET-MAD's −1.375. The largest force on the molecule's atoms is 0.14 eV/Å.

With CO₂:

```
       N       E                     dE             d eps       ncg     rms          rms(c)
DAV:   1    -0.811216658003E+03   -0.81122E+03   -0.11078E+01  6776   0.156E+01    0.182E+01
DAV:   2    -0.811296798783E+03   -0.80141E-01   -0.16511E+00  8392   0.392E+00    0.192E+01
DAV:   3    -0.811319939165E+03   -0.23140E-01   -0.20136E-01  8904   0.119E+00    0.197E+01
DAV:   4    -0.811334801604E+03   -0.14862E-01   -0.84258E-02  8656   0.136E+00    0.215E+01
DAV:   5    -0.811422371898E+03   -0.87570E-01   -0.86520E-01  8320   0.481E+00    0.333E+01
DAV:   6    -0.811569529544E+03   -0.14716E+00   -0.79082E-01  7912   0.299E+00    0.425E+01
DAV:   7    -0.811513445721E+03    0.56084E-01   -0.19125E-01  8768   0.144E+00    0.446E+01
DAV:   8    -0.811423521718E+03    0.89924E-01   -0.11954E-01  7320   0.120E+00    0.404E+01
DAV:   9    -0.811343863161E+03    0.79659E-01   -0.15980E-01  8176   0.145E+00    0.333E+01
DAV:  10    -0.811325111155E+03    0.18752E-01   -0.30233E-02  8832   0.541E-01    0.309E+01
DAV:  11    -0.811316925012E+03    0.81861E-02   -0.10557E-02  8392   0.358E-01    0.290E+01
DAV:  12    -0.811293864935E+03    0.23060E-01   -0.38358E-02  8136   0.767E-01    0.250E+01
DAV:  13    -0.811280210903E+03    0.13654E-01   -0.42746E-02  8352   0.783E-01    0.211E+01
DAV:  14    -0.811275608778E+03    0.46021E-02   -0.14123E-02  8440   0.407E-01    0.191E+01
DAV:  15    -0.811279508828E+03   -0.39001E-02   -0.81908E-03  6800   0.391E-01    0.207E+01
DAV:  16    -0.811263730029E+03    0.15779E-01   -0.85633E-02  7192   0.134E+00    0.141E+01
DAV:  17    -0.811254952988E+03    0.87770E-02   -0.86630E-02  8368   0.112E+00    0.964E+00
DAV:  18    -0.811253476751E+03    0.14762E-02   -0.34418E-02  8200   0.781E-01    0.647E+00
DAV:  19    -0.811253240100E+03    0.23665E-03   -0.15686E-02  8296   0.513E-01    0.443E+00
DAV:  20    -0.811253388216E+03   -0.14812E-03   -0.51621E-03  8496   0.239E-01    0.357E+00
DAV:  21    -0.811253563290E+03   -0.17507E-03   -0.16843E-03  7600   0.117E-01    0.314E+00
DAV:  22    -0.811253544204E+03    0.19087E-04   -0.10970E-03  7048   0.128E-01    0.255E+00
DAV:  23    -0.811253106954E+03    0.43725E-03   -0.44930E-03  7288   0.316E-01    0.127E+00
DAV:  24    -0.811252911912E+03    0.19504E-03   -0.34235E-03  7896   0.209E-01    0.472E-01
DAV:  25    -0.811253054702E+03   -0.14279E-03   -0.72983E-04  6728   0.812E-02    0.425E-01
DAV:  26    -0.811253090456E+03   -0.35754E-04   -0.49135E-04  5936   0.946E-02
   1 F= -.81125309E+03 E0= -.81125309E+03  d E =-.515724E-17  mag=    28.0000

  FREE ENERGIE OF THE ION-ELECTRON SYSTEM (eV)
  ---------------------------------------------------
  free  energy   TOTEN  =      -811.25309046 eV

  energy  without entropy=     -811.25309046  energy(sigma->0) =     -811.25309046

 dipolmoment           0.000000      0.000000      0.064887 electrons x Angstroem

 POSITION                                       TOTAL-FORCE (eV/Angst)
 -----------------------------------------------------------------------------------
      4.41246      2.68364     21.12591         0.045710     -0.121418     -0.454221
      8.73348      5.08654     10.13158         0.461607     -0.301485     -0.273871
      3.69508      1.07284      9.74457         0.923981     -0.088307     -0.448095
     11.29766      5.76310      9.92967        -0.345922     -0.031795     -0.047499
      6.20979      2.15052      9.88869         0.118817      0.005291      0.163585
      4.83145      4.75066     10.60875        -0.096601      0.025993      0.145873
     10.50743      3.17973     10.07406        -0.513568      1.022024     -0.753505
      5.39394      0.18377     11.59010        -0.066107     -0.007510     -0.253142
      5.81967      7.75223     11.67581        -0.045857     -0.296374     -0.072423
      8.96385      1.31249     11.66606        -0.241742      0.049494      0.045029
     12.14054      7.63563     12.25148         0.100661     -0.458326     -0.063376
      3.71440      2.90229     12.32935         0.166998      0.271300     -0.046742
      6.15633      3.65392     12.65309         0.321348      0.101008      0.076845
      8.84106      4.25078     13.19769         0.082795     -0.088714     -0.240927
     11.30600      4.99690     13.50476        -0.008426      0.043966     -0.028672
      2.84803      0.34399     13.61782         0.134751     -0.602945     -0.221954
      6.02444      6.60693     14.10600         0.178578     -0.028751     -0.102154
      9.16755      0.26114     14.16613        -0.151475     -0.059860     -0.283115
      9.78023      7.73373     14.27200        -0.014337     -0.212869      0.137344
      7.00112      2.34047     15.18214         0.197777      0.038498      0.178334
      4.78455      4.37878     15.26274         0.063039     -0.019261      0.403379
     10.29639      3.26620     15.28819         0.016109      0.143093     -0.302641
      8.64917      5.78636     15.84371         0.138363     -0.053493     -0.049224
      3.80888      1.96983     15.89534        -0.212405      0.855485      0.237551
     11.06190      6.60255     16.33647         0.035119     -0.157168      0.083452
      4.51175      7.37482     16.66337        -0.311203     -0.109061     -0.346804
      6.90302      8.10225     17.26562        -0.666861     -1.023842     -0.187386
      6.85822      0.87563     17.41330        -0.009927     -0.217600      0.090502
      7.96463      3.32359     17.39091        -0.054844      0.178814      0.154862
      1.55106      2.49645     17.82434        -0.069555      0.069931      0.010858
      4.83446      3.26288     17.83254         0.226509      0.461139      0.075576
      5.45411      6.23224     18.78484         0.005772     -0.180456      0.347110
      8.43172      5.36523     19.03445        -0.024037     -0.004396      0.053278
      9.61559      7.74103     19.46927         0.424163     -0.617313      0.233329
      9.57194      0.64089     18.99725        -0.214070     -0.213693     -0.008895
      2.65546      1.04376     19.74816        -0.780291      0.545401      0.494199
     10.95757      5.51900     19.24765         0.083815     -0.130375      0.035461
      5.21122      2.21543     20.40347         0.163853      0.301690      0.493488
      3.67292      3.20315     21.83960        -0.092929     -0.011885      0.175614
     10.19139      4.63163      9.25084        -0.242241     -0.139218      1.121178
      5.33945      0.69830      9.91793        -0.180678     -0.239471      0.160920
      4.61826      4.33155     12.21873        -0.016545      0.141865      0.045713
      8.08117      0.48729     12.88394         0.203901      0.286542     -0.208066
      6.91296      7.49475     12.95580        -0.546002      0.536836     -0.035600
     10.38701      3.58659     13.62145        -0.335626      0.165591      0.198682
      9.53144      7.25029     15.89008        -0.012520      0.145792     -0.021893
      3.84808      3.61735     16.47884        -0.011093     -1.364647     -0.180237
      7.92109      1.84145     16.53889        -0.013753     -0.200064     -0.216154
      5.96460      6.65857     17.22280         0.425948      1.055379     -0.379290
      1.19536      1.84190     19.40676         0.504980      0.193104      0.136463
      9.57861      6.13595     20.04215         0.046142      0.330686     -0.184935
      3.96141      6.94413     10.27119        -0.053845     -0.100352      0.267059
      9.88081      6.45498     12.03511         0.020791      0.253224     -0.058945
      3.47351      6.49468     14.54225         0.036862      0.032126      0.067987
     12.20546      7.57231     18.45520         0.027517      0.162199     -0.071426
      7.74864      3.26537     11.03373        -0.035673     -0.063330      0.127777
      7.08313      4.56047     14.69535         0.048393     -0.112209     -0.084502
      9.99112      4.47859     17.32306         0.039375     -0.166773     -0.028572
      6.56645      4.25353     18.80430        -0.234336     -0.002969     -0.343854
      2.08833      1.52932     11.30299        -0.146509     -0.221764      0.482445
      5.12502      1.48192     13.81687         0.039334     -0.094500     -0.181039
      1.52589      0.85198     15.70928         0.062397      0.158094      0.507951
      4.43369      0.75710     18.29960         0.403569      0.167626     -0.572686
 -----------------------------------------------------------------------------------
    total drift:                               -0.008986      0.048007     -0.049509
```

For CO₂ alone:

```
  FREE ENERGIE OF THE ION-ELECTRON SYSTEM (eV)
  ---------------------------------------------------
  free  energy   TOTEN  =       -25.19075556 eV

  energy  without entropy=      -25.19075556  energy(sigma->0) =      -25.19075556
```

So E = −811.2531 − (−785.5776) − (−25.1908) = −0.485 eV, against PET-MAD's −0.983. The largest force on the molecule's atoms is 0.60 eV/Å.

With H₂O, split:

```
       N       E                     dE             d eps       ncg     rms          rms(c)
DAV:   1    -0.800757942792E+03   -0.80076E+03   -0.74208E-03  8895   0.208E-01    0.446E-01
DAV:   2    -0.800758043105E+03   -0.10031E-03   -0.10470E-03  6450   0.974E-02    0.410E-01
DAV:   3    -0.800758046846E+03   -0.37402E-05   -0.14757E-04  4530   0.600E-02    0.312E-01
DAV:   4    -0.800758113939E+03   -0.67094E-04   -0.18884E-04  4290   0.803E-02    0.182E-01
DAV:   5    -0.800758130599E+03   -0.16659E-04   -0.79347E-05  3975   0.466E-02
   1 F= -.80075813E+03 E0= -.80075813E+03  d E =-.225520E-07  mag=    28.0000

  FREE ENERGIE OF THE ION-ELECTRON SYSTEM (eV)
  ---------------------------------------------------
  free  energy   TOTEN  =      -800.75813060 eV

  energy  without entropy=     -800.75813058  energy(sigma->0) =     -800.75813059

 dipolmoment           0.000000      0.000000     -0.033962 electrons x Angstroem

 POSITION                                       TOTAL-FORCE (eV/Angst)
 -----------------------------------------------------------------------------------
      5.70700      2.09411     20.83841         0.051204      0.016468     -0.072874
     11.37376      4.96899     20.35838         0.035063      0.072176     -0.169993
      8.73348      5.08654     10.13158         0.463351     -0.299453     -0.249365
      3.69508      1.07284      9.74457         0.922272     -0.086761     -0.433581
     11.29766      5.76310      9.92967        -0.348471     -0.028416     -0.026645
      6.20979      2.15052      9.88869         0.120624      0.002537      0.171542
      4.83145      4.75066     10.60875        -0.095148      0.029167      0.140210
     10.50743      3.17973     10.07406        -0.512594      1.018978     -0.732084
      5.39394      0.18377     11.59010        -0.061153     -0.028565     -0.229490
      5.81967      7.75223     11.67581        -0.041005     -0.292874     -0.082700
      8.96385      1.31249     11.66606        -0.238141      0.056192      0.052767
     12.14054      7.63563     12.25148         0.091825     -0.477073     -0.054166
      3.71440      2.90229     12.32935         0.151539      0.266619     -0.056492
      6.15633      3.65392     12.65309         0.331434      0.101613      0.053065
      8.84106      4.25078     13.19769         0.149662     -0.103357     -0.204154
     11.30600      4.99690     13.50476        -0.053249      0.035617      0.013490
      2.84803      0.34399     13.61782         0.142943     -0.615112     -0.237467
      6.02444      6.60693     14.10600         0.195200     -0.001545     -0.166956
      9.16755      0.26114     14.16613        -0.161965     -0.065825     -0.286848
      9.78023      7.73373     14.27200         0.202463     -0.392303      0.317662
      7.00112      2.34047     15.18214         0.152851      0.057502      0.046315
      4.78455      4.37878     15.26274         0.139004      0.080255      0.208030
     10.29639      3.26620     15.28819         0.011766      0.035290     -0.472783
      8.64917      5.78636     15.84371         0.082430      0.062786     -0.130540
      3.80888      1.96983     15.89534        -0.273444      0.656896      0.179684
     11.03065      6.55467     16.42287         0.004695     -0.123011     -0.031586
      4.51175      7.37482     16.66337        -0.059476     -0.375909      0.139689
      6.90302      8.10225     17.26562        -0.613768     -1.219093     -0.241624
      6.85822      0.87563     17.41330        -0.006846     -0.337499     -0.210242
      7.92582      3.36224     17.38597        -0.071947      0.117920     -0.009974
      1.55106      2.49645     17.82434        -0.171002      0.382152      0.088441
      4.83446      3.26288     17.83254        -0.463050      0.523613     -0.795531
      5.61682      6.15353     18.77880         0.001696     -0.126424      0.141933
      8.63464      5.24637     19.10402         0.161538     -0.035979     -0.029228
      9.61559      7.74103     19.46927         0.267347     -0.551247     -0.018555
      9.57575      0.66417     19.03606        -0.176261     -0.116158      0.010197
      2.65546      1.04376     19.74816        -0.805353      0.452426      0.364423
     11.15132      5.76162     19.84399         0.289231     -0.378413      0.060248
      5.86573      2.11788     19.88965         0.334417      0.386760      0.458611
     10.19139      4.63163      9.25084        -0.238303     -0.137831      1.104147
      5.33945      0.69830      9.91793        -0.182329     -0.228643      0.139706
      4.61826      4.33155     12.21873        -0.001529      0.146471      0.071740
      8.08117      0.48729     12.88394         0.213206      0.314555     -0.198747
      6.91296      7.49475     12.95580        -0.598303      0.536279     -0.019523
     10.38701      3.58659     13.62145        -0.331159      0.202961      0.046355
      9.53144      7.25029     15.89008        -0.128256      0.109807      0.196565
      3.86098      3.62009     16.49445         0.008056     -1.335162     -0.088010
      7.90777      1.86715     16.55199         0.033983     -0.201773     -0.118967
      5.99308      6.62406     17.20035         0.291622      0.920470     -0.188943
      1.21355      1.85519     19.42321         0.629015      0.041302      0.086403
      9.34814      6.27825     20.21972        -0.322703      0.240206      0.001179
      3.96141      6.94413     10.27119        -0.040478     -0.105827      0.254419
      9.88081      6.45498     12.03511         0.019910      0.256009     -0.123045
      3.47351      6.49468     14.54225         0.132313     -0.039940      0.217784
     12.22143      7.66939     18.45548        -0.027315      0.122719     -0.023410
      7.74864      3.26537     11.03373        -0.056366     -0.064632      0.113779
      7.08313      4.56047     14.69535        -0.163276     -0.154322      0.007250
      9.94543      4.42180     17.21982        -0.003353     -0.136161      0.071816
      6.54321      3.99595     19.05331        -0.200606     -0.168021     -0.012625
      2.08833      1.52932     11.30299        -0.130088     -0.234289      0.465073
      5.12502      1.48192     13.81687         0.000477      0.014571     -0.105089
      1.52589      0.85198     15.70928         0.145849      0.048460      0.538975
      4.43369      0.75710     18.29960         0.799953      1.152843      0.059739
 -----------------------------------------------------------------------------------
    total drift:                               -0.092705     -0.009991     -0.019320
```

So E = −800.7581 − (−785.5776) − (−15.0644) = −0.116 eV, against PET-MAD's −0.697. The largest force on the molecule's atoms is 0.69 eV/Å.

### Result

| Molecule | PET-MAD (eV) | DFT at that geometry, where checked (eV) | Closest contacts (Å) |
| --- | --- | --- | --- |
| NH₃ | −1.49 | −1.44 | H–O 2.22, N–Cd 2.29 |
| H₂O | −1.38 | −1.30 | H–O 1.84, O–Cd 2.32 |
| CO | −1.00 |  | C–Cd 2.34, O–O 3.13 |
| CO₂ | −0.98 | −0.48 | O–Eu 2.68, C–O 2.77 |
| H₂O, split | −0.70 or lower | −0.12 | H–O 0.97, O–Cd 2.16 |

DFT differs from PET-MAD by +0.05, +0.08, +0.50 and +0.58 eV. The largest in size, 0.58 eV, is taken as PET-MAD's error bar for the molecules that were checked.

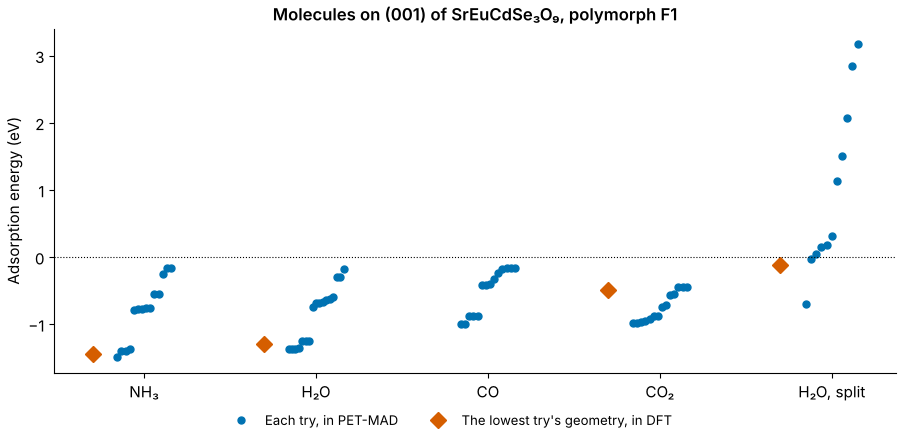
The adsorption energy at the end of each try that counts. Below zero the molecule is bound.

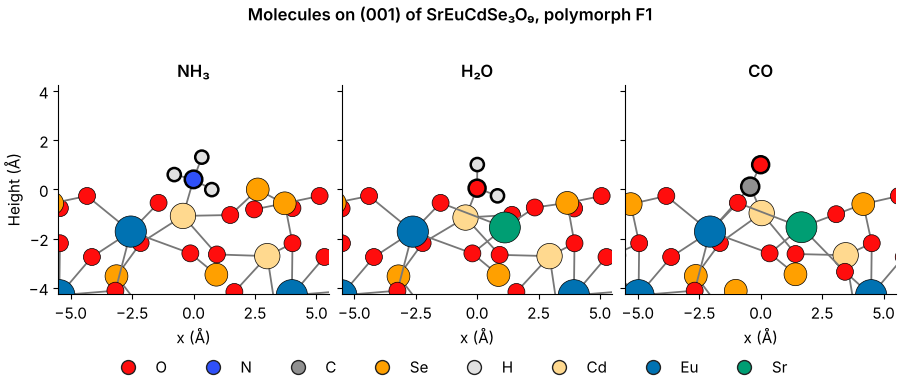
The geometries of the most strongly bound molecules in PET-MAD, seen along y, with a slice of the slab 7.2 Å deep. The molecule's atoms have heavy outlines and are drawn in front, and heights are from the face's outermost atom, which can lie outside the slice.

### Limits

These are static energies at 0 K for one molecule in each cell, with no zero-point energy or entropy. No barrier to splitting was calculated, and a search from random starts can miss the lowest site. Molecules with a spin, such as O₂, were left out, as PET-MAD has none. CO₂ was only started straight, and its lowest try stayed nearly so. Bent and bonded to the face, it might bind far more strongly. The lowest try of H₂O, split hadn't finished relaxing, so its energy is an upper bound in PET-MAD.

## Native point defects in polymorph F1 of SrEuCdSe₃O₉

### The set-up

The host is state F1-1, which belongs to polymorph F1. Its space group is P1, with 60 atoms in its smallest cell. Only one of the polymorph's orderings was used, and it stands for orderings with 74% of the weight at 300 K.

Each defect is put in a supercell of 120 atoms, whose edges are 10.28, 13.29 and 15.30 Å and whose angles are 111.9°, 108.8° and 69.7°. A defect lies 10.28 Å from its nearest image. The supercell's vectors are the rows (1, −1, 0), (1, 0, −1) and (0, 1, 1) in the small cell's. The cell is held at the perfect crystal's size and shape, as suits a dilute defect, and all the atoms move, with no symmetry imposed.

The energies are from VASP in r²SCAN+rVV10, with plane waves to 420 eV and lighter PAW datasets than the crystal's own relaxation had, as is usual for supercells. The supercell has one k-point, (0.230, 0.312, 0.333), chosen so that the waves of the shortest lattice vectors are small there, which is meant to average a defect level's dispersion. A second point, (0.147, −0.397, 0.417), is used to measure the error of that choice. VASP's output for the small cell, with these settings, ended as follows.

```
       N       E                     dE             d eps       ncg     rms          rms(c)
...
DAV:  13    -0.774766010840E+03    0.79376E-01   -0.32725E-01 20805   0.158E+00    0.302E+00
DAV:  14    -0.774771928515E+03   -0.59177E-02   -0.51846E-02 22215   0.105E+00    0.144E+00
DAV:  15    -0.774776618896E+03   -0.46904E-02   -0.13453E-02 24345   0.393E-01    0.157E+00
DAV:  16    -0.774778439282E+03   -0.18204E-02   -0.25718E-03 24495   0.150E-01    0.110E+00
DAV:  17    -0.774779222063E+03   -0.78278E-03   -0.68985E-04 22170   0.102E-01    0.693E-01
DAV:  18    -0.774780302302E+03   -0.10802E-02   -0.17773E-03 18720   0.175E-01    0.461E-01
DAV:  19    -0.774780322062E+03   -0.19760E-04   -0.34894E-04 18270   0.776E-02    0.316E-01
DAV:  20    -0.774780346332E+03   -0.24270E-04   -0.56822E-05 10725   0.522E-02
   1 F= -.77478035E+03 E0= -.77478035E+03  d E =-.153362E-44  mag=    28.0000

  free  energy   TOTEN  =      -774.78034633 eV
  energy  without entropy=     -774.78034633  energy(sigma->0) =     -774.78034633
```

The perfect supercell's runs took 60 min of wall time on 16 CPU cores. VASP's last iterations for it, and its energy in eV, were these.

```
       N       E                     dE             d eps       ncg     rms          rms(c)
DAV:   1    -0.154950514913E+04   -0.15495E+04   -0.14675E-04  1208   0.117E-01    0.297E-02
DAV:   2    -0.154950515909E+04   -0.99573E-05   -0.12217E-04  1104   0.109E-01    0.252E-02
DAV:   3    -0.154950516506E+04   -0.59678E-05   -0.74684E-05  1064   0.465E-02    0.293E-02
DAV:   4    -0.154950517053E+04   -0.54657E-05   -0.51581E-05  1064   0.730E-02
   1 F= -.15495052E+04 E0= -.15495052E+04  d E =-.272218E-14  mag=    56.0000

  free  energy   TOTEN  =     -1549.50517053 eV
  energy  without entropy=    -1549.50517053  energy(sigma->0) =    -1549.50517053
```

With the second sampling of k, which measures the error of the first, it gave this.

```
   1 F= -.15494727E+04 E0= -.15494727E+04  d E =-.114602E-23  mag=    56.0007
```

Its levels round the gap, in eV, were these.

```
 spin component 1
 k-point     1 :       0.2300    0.3120    0.3330
  band No.  band energies     occupation
    467       3.8336      1.00000
    468       3.8467      1.00000
    469       3.8615      1.00000
    470       3.8722      1.00000
    471       3.8767      1.00000
    472       3.8876      1.00000
    473       5.5899      0.00000
    474       5.6403      0.00000
    475       5.7378      0.00000
    476       5.8563      0.00000
    477       6.0600      0.00000
    478       6.0654      0.00000
 spin component 2
 k-point     1 :       0.2300    0.3120    0.3330
  band No.  band energies     occupation
    411       1.1797      1.00000
    412       1.1855      1.00000
    413       1.2667      1.00000
    414       1.2789      1.00000
    415       1.2842      1.00000
    416       1.3434      1.00000
    417       5.6167      0.00000
    418       5.6617      0.00000
    419       5.7577      0.00000
    420       5.8735      0.00000
    421       6.0848      0.00000
    422       6.0979      0.00000
```

It printed this electrostatic potential at each atom, as an electron's energy in eV. Its atoms are O 1 to 72, Se 73 to 96, Sr 97 to 104, Cd 105 to 112 and Eu 113 to 120.

```
       1 -76.3727       2 -76.2704       3 -76.3107       4 -76.2557       5 -76.2290
       6 -76.3599       7 -76.2428       8 -76.1749       9 -76.1473      10 -76.3273
      11 -76.1926      12 -76.1711      13 -76.1961      14 -76.1836      15 -76.1200
      16 -76.2232      17 -76.0673      18 -76.0986      19 -76.0332      20 -76.1149
      21 -76.0062      22 -76.2295      23 -76.2004      24 -76.1487      25 -76.1194
      26 -76.2404      27 -76.2661      28 -76.1998      29 -76.0461      30 -76.1936
      31 -76.1345      32 -76.2481      33 -76.1915      34 -76.1376      35 -76.1311
      36 -75.9846      37 -76.3663      38 -76.2748      39 -76.3162      40 -76.2693
      41 -76.2380      42 -76.3698      43 -76.2201      44 -76.1950      45 -76.1760
      46 -76.3339      47 -76.1948      48 -76.1763      49 -76.1906      50 -76.1780
      51 -76.1069      52 -76.2518      53 -76.0646      54 -76.0715      55 -76.0238
      56 -76.1064      57 -76.0011      58 -76.2106      59 -76.2046      60 -76.1674
      61 -76.1168      62 -76.2382      63 -76.2719      64 -76.2109      65 -76.0388
      66 -76.1884      67 -76.1121      68 -76.2723      69 -76.1854      70 -76.1308
      71 -76.1510      72 -76.0031      73 -62.5696      74 -62.5175      75 -62.5233
      76 -62.5857      77 -62.4273      78 -62.5327      79 -62.4133      80 -62.3894
      81 -62.4276      82 -62.4138      83 -62.5236      84 -62.4287      85 -62.5776
      86 -62.5295      87 -62.5214      88 -62.6015      89 -62.4122      90 -62.5056
      91 -62.4082      92 -62.4152      93 -62.4345      94 -62.4249      95 -62.5229
      96 -62.4196      97 -41.0997      98 -40.8926      99 -41.1240     100 -41.0971
     101 -41.1059     102 -40.8843     103 -41.1363     104 -41.0943     105 -43.2833
     106 -43.2830     107 -43.2171     108 -43.2124     109 -43.2841     110 -43.2871
     111 -43.2153     112 -43.2268     113 -42.2577     114 -42.2341     115 -42.2756
     116 -42.0797     117 -42.2404     118 -42.2327     119 -42.2753     120 -42.0648
```

With these settings the largest force in the small cell was 0.294 eV/Å, so its atoms were relaxed again, which left 0.018 eV/Å on a 3×3×2 mesh. All the work on the small cell took 218 min of wall time on 60 CPU cores. The perfect supercell's energy is −1549.5052 eV, or −12.9125 eV per atom, against −774.7803/60 = −12.9130 from the small cell on that mesh. Defects are compared with the perfect supercell, and the second sampling shows how much of that difference cancels. The ions' moments start parallel. A Hubbard term is added, with U − J = 5.8 eV on the f shell of Eu (fitted to give HSE06's gap), in the crystal and in every phase that holds that element.

A defect's formation energy is

E_f = E_defect − E_perfect + E_corr − Σ n_i μ_i + q (E_v + E_F),

where n_i atoms of element i are added from a reservoir at the chemical potential μ_i, q is the defect's charge, E_v is the top of the valence band, E_F is the Fermi level above it, and E_corr removes what the charge owes to the cell's finite size. The sections that follow find each term.

### The band edges and the screening

These are the small cell's levels, in eV, at the k-points that hold the valence band's top and the conduction band's bottom.

```
 spin component 1
 k-point     1 :       0.0000    0.3333    0.0000
  band No.  band energies     occupation
    233       3.8189      1.00000
    234       3.8313      1.00000
    235       3.8615      1.00000
    236       3.8746      1.00000
    237       5.6363      0.00000
    238       5.9392      0.00000
    239       6.1529      0.00000

 spin component 1
 k-point     9 :       0.3333    0.3333    0.5000
  band No.  band energies     occupation
    234       3.8294      1.00000
    235       3.8598      1.00000
    236       3.8708      1.00000
    237       5.5450      0.00000
    238       5.6696      0.00000
    239       5.9638      0.00000
    240       6.1927      0.00000
```

In the small cell the valence band's top is at 3.875 eV and the conduction band's bottom at 5.545 eV, from the cell's mean electrostatic potential. That is a gap of 1.67 eV with the Hubbard term, against 0.21 eV with the fuller PAW datasets and cutoff of the crystal's own relaxation and no such term.

The edges aren't shifted to a hybrid functional's here, so E_v = 3.875 eV and the gap of 1.67 eV are those of r²SCAN+rVV10+U. The calculation of the optical properties, which has its error bar, gave this polymorph an HSE06 gap of 1.53 eV, 0.14 eV narrower than the one used here. So a level's distance from an edge may be off by about that much, and the free carriers are probably undercounted.

In the supercell the valence top is a level on one or two Eu ions, presumably of their f shell. So the holes that are called free below sit on such ions and would hop between them, and a band's count of states is only a rough guide to their number.

A charged defect is screened by both the electrons and the relaxed ions, so its correction needs the static permittivity.

The tensor is the one that DFT gave for this polymorph's dielectric response, and its principal values are 8.0, 8.9 and 10.1.

| Static permittivity | x | y | z |
|---|---|---|---|
| x | 8.79 | 0.46 | −0.25 |
| y | 0.46 | 8.32 | −0.34 |
| z | −0.25 | −0.34 | 9.96 |

### The chemical potentials

The potentials must add up to the crystal's energy, and mustn't be so high that another phase would grow instead. From the competing phases that the structure search had relaxed in its learned potential, those that bound this region were picked, with the pure elements, and calculated with the supercells' settings. Each takes the form that that potential puts lowest at 0 K, or a nearly equal one, so molecular elements are solids or lone molecules with no thermal energy. A phase marked as estimated was too large, didn't finish or ended in a false electronic state, and keeps the height that the learned potential gives it against the calculated ones. A U suits ions and not metals, so the pure metals that have one, and their alloys, may be far too high, the more so if they ran without moments. That shifts their Δμ and every value against the pure elements, but cancels under any condition that those phases don't bound. A phase whose cell had already been relaxed in DFT, for the crystal's stability, keeps that cell, and only its atoms move.

VASP's last line for each phase is this, with the cell that it's for.

```
O18Se6Eu4       1 F= -.39487111E+03 E0= -.39487111E+03  d E =-.134582E-24  mag=    23.9991
Eu8Se4O24       1 F= -.58546644E+03 E0= -.58546644E+03  d E =-.112728E-22  mag=    48.0000
Eu2             1 F= -.76999891E+02 E0= -.76994375E+02  d E =-.110319E-01  mag=    16.6385
Cd1O1           1 F= -.28055230E+02 E0= -.28055229E+02  d E =-.118809E-05
Se2Cd2          1 F= -.70636928E+02 E0= -.70636928E+02  d E =-.457691E-19
O12Se4Cd4       1 F= -.22771885E+03 E0= -.22771885E+03  d E =-.480134E-18
O6Se2Sr2        1 F= -.11352636E+03 E0= -.11352636E+03  d E =-.141605E-46
Sr4Se4O16       1 F= -.25341001E+03 E0= -.25341001E+03  d E =-.309874E-17
Se3             1 F= -.42476266E+02 E0= -.42476266E+02  d E =-.316101E-14
Sr1             1 F= -.14837438E+02 E0= -.14833116E+02  d E =-.864406E-02
Cd2             1 F= -.39438721E+02 E0= -.39436471E+02  d E =-.450003E-02
O2              1 F= -.11352063E+02 E0= -.11352063E+02  d E =-.307837E-23  mag=     2.0000
```

A phase's energy is its E0 over its atoms, and its formation energy is that less the pure elements' in the same proportions. For the crystal that is −12.9130 − (0.0667 × (−14.8331) + 0.0667 × (−38.4972) + 0.0667 × (−19.7182) + 0.2000 × (−14.1588) + 0.6000 × (−5.6760)) = −1.806 eV per atom.

| Phase | Space group | Energy (eV/atom) | Formation energy (eV/atom) | In the learned potential | Source |
|---|---|---|---|---|---|
| Eu₂Se₃O₉ | P-1 | −14.1025 | −1.920 | −1.945 | DFT |
| Eu₂O₃ | Ia-3 | −22.2495 | −3.445 | −3.445 | estimated |
| Eu₂SeO₆ | I4_1/acd | −16.2630 | −2.351 | −2.400 | DFT |
| Eu | P6_3/mmc | −38.4972 | 0.000 | 0.000 | DFT |
| CdO | Fm-3m | −14.0276 | −1.330 | −1.279 | DFT |
| CdSe | P6_3mc | −17.6592 | −0.721 | −0.747 | DFT |
| CdSeO₃ | Pnma | −11.3859 | −1.205 | −1.181 | DFT |
| SrSeO₃ | P2_1/m | −11.3526 | −2.149 | −2.141 | DFT |
| SrSeO₄ | P2_1/c | −10.5588 | −1.943 | −1.952 | DFT |
| Se | P3_221 | −14.1588 | 0.000 | 0.000 | DFT |
| Sr | Fm-3m | −14.8331 | 0.000 | 0.000 | DFT |
| Cd | P6_3/mmc | −19.7182 | 0.000 | 0.000 | DFT |
| O | a lone molecule | −5.6760 | 0.000 | 0.000 | DFT |
| SrEuCdSe₃O₉ | P1 | −12.9130 | −1.806 |  | DFT |

With these settings the crystal lies 50 meV per atom above a mixture of Eu₂Se₃O₉, Eu₂O₃, CdSe, CdSeO₃ and SrSeO₃, so no chemical potentials make it stable. A choice has to be made, and the one made here is to raise every other phase by those 50 meV per atom. The crystal then just touches that mixture, and the potentials can move only as far as the mixture's own can. This describes a metastable crystal that is kept from splitting, and a potential can exceed its pure element's by that much.

Writing Δμ for a potential less the pure element's, the crystal requires 0.0667 Δμ(Sr) + 0.0667 Δμ(Eu) + 0.0667 Δμ(Cd) + 0.2000 Δμ(Se) + 0.6000 Δμ(O) = −1.806 eV. The region's corners are these, in eV.

| Δμ(Sr) | Δμ(Eu) | Δμ(Cd) | Δμ(Se) | Δμ(O) | Phases that it touches |
|---|---|---|---|---|---|
| −5.95 | −6.27 | −1.23 | −0.11 | −1.48 | Eu₂Se₃O₉, Eu₂O₃, CdSe, CdSeO₃, SrSeO₃ |

So the neighbouring phases leave the potentials no room, and there is only one condition, fixed by those rival phases.

### Choosing each defect's site

The small cell has 60 distinct sites, and the widest corners of the atoms' Voronoi cells give 8 distinct voids. Its vectors are (9.462, 0.013, −0.009), (4.038, 8.752, −0.003) and (1.634, 0.577, 10.718) Å.

| Site | Fractional coordinates | In the small cell | Nearest atom (Å) |
|---|---|---|---|
| Sr1 | 0.477 0.623 0.749 | 1 |  |
| Sr2 | 0.572 0.714 0.342 | 1 |  |
| Sr3 | 0.765 0.612 0.983 | 1 |  |
| Sr4 | 0.849 0.711 0.571 | 1 |  |
| Eu1 | 0.194 0.043 0.915 | 1 |  |
| Eu2 | 0.819 0.960 0.092 | 1 |  |
| Eu3 | 0.903 0.059 0.681 | 1 |  |
| Eu4 | 0.096 0.953 0.323 | 1 |  |
| Cd1 | 0.239 0.390 0.997 | 1 |  |
| Cd2 | 0.431 0.277 0.666 | 1 |  |
| Cd3 | 0.516 0.363 0.242 | 1 |  |
| Cd4 | 0.153 0.306 0.419 | 1 |  |
| Se1 | 0.568 0.935 0.828 | 1 |  |
| Se2 | 0.023 0.379 0.766 | 1 |  |
| Se3 | 0.650 0.285 0.897 | 1 |  |
| Se4 | 0.100 0.736 0.835 | 1 |  |
| Se5 | 0.919 0.271 0.163 | 1 |  |
| Se6 | 0.350 0.690 0.109 | 1 |  |
| Se7 | 0.990 0.614 0.225 | 1 |  |
| Se8 | 0.434 0.071 0.170 | 1 |  |
| Se9 | 0.233 0.597 0.494 | 1 |  |
| Se10 | 0.678 0.058 0.436 | 1 |  |
| Se11 | 0.316 0.979 0.556 | 1 |  |
| Se12 | 0.753 0.395 0.502 | 1 |  |
| O1 | 0.636 0.041 0.719 | 1 |  |
| O2 | 0.634 0.238 0.053 | 1 |  |
| O3 | 0.460 0.364 0.858 | 1 |  |
| O4 | 0.038 0.428 0.612 | 1 |  |
| O5 | 0.335 0.147 0.558 | 1 |  |
| O6 | 0.035 0.627 0.942 | 1 |  |
| O7 | 0.329 0.523 0.104 | 1 |  |
| O8 | 0.352 0.233 0.252 | 1 |  |
| O9 | 0.332 0.133 0.043 | 1 |  |
| O10 | 0.212 0.299 0.807 | 1 |  |
| O11 | 0.317 0.437 0.410 | 1 |  |
| O12 | 0.334 0.534 0.622 | 1 |  |
| O13 | 0.997 0.366 0.050 | 1 |  |
| O14 | 0.956 0.556 0.377 | 1 |  |
| O15 | 0.803 0.700 0.181 | 1 |  |
| O16 | 0.374 0.755 0.958 | 1 |  |
| O17 | 0.680 0.447 0.886 | 1 |  |
| O18 | 0.359 0.952 0.251 | 1 |  |
| O19 | 0.654 0.895 0.428 | 1 |  |
| O20 | 0.669 0.579 0.554 | 1 |  |
| O21 | 0.652 0.427 0.377 | 1 |  |
| O22 | 0.538 0.608 0.149 | 1 |  |
| O23 | 0.655 0.756 0.769 | 1 |  |
| O24 | 0.677 0.902 0.948 | 1 |  |
| O25 | 0.306 0.719 0.416 | 1 |  |
| O26 | 0.293 0.915 0.707 | 1 |  |
| O27 | 0.127 0.058 0.516 | 1 |  |
| O28 | 0.714 0.112 0.284 | 1 |  |
| O29 | 0.012 0.779 0.237 | 1 |  |
| O30 | 0.673 0.301 0.615 | 1 |  |
| O31 | 0.996 0.215 0.777 | 1 |  |
| O32 | 0.012 0.914 0.897 | 1 |  |
| O33 | 0.990 0.774 0.716 | 1 |  |
| O34 | 0.866 0.976 0.481 | 1 |  |
| O35 | 0.003 0.086 0.109 | 1 |  |
| O36 | 0.023 0.235 0.286 | 1 |  |
| void 1 | 0.492 0.847 0.071 | 1 | 2.24 |
| void 2 | 0.178 0.821 0.595 | 1 | 2.22 |
| void 3 | 0.802 0.409 0.695 | 1 | 2.21 |
| void 4 | 0.874 0.255 0.967 | 1 | 2.2 |
| void 5 | 0.568 0.832 0.123 | 1 | 2.19 |
| void 6 | 0.097 0.843 0.542 | 1 | 2.18 |
| void 7 | 0.543 0.918 0.620 | 1 | 2.18 |
| void 8 | 0.123 0.750 0.045 | 1 | 2.18 |

Every vacancy, interstitial and antisite was first relaxed, shaken and neutral, in the potential PET-OMat, with the far atoms held, and the lowest site of each kind went on to DFT. Cations and anions were put on one another's sites only where their electronegativities are close. Such a potential knows no charge states, so a charged defect may prefer another site. The table gives the energy that it returned for each, in eV, with a star where the relaxation hadn't ended. The perfect supercell's was −730.494.

| Defect | Sites | Chosen |
|---|---|---|
| Sr vacancy | Sr1 −723.887; Sr2 −723.722; Sr3 −723.978; Sr4 −723.955 | Sr3 |
| Sr interstitial | void 1 −728.787; void 2 −728.744; void 3 −728.548; void 4 −728.677; void 5 −728.770; void 6 −728.689; void 7 −728.479; void 8 −728.563 | void 1 |
| Sr-on-Eu antisite | Eu1 −721.988; Eu2 −721.978; Eu3 −721.982; Eu4 −721.925 | Eu1 |
| Sr-on-Cd antisite | Cd1 −735.746; Cd2 −735.742; Cd3 −735.774; Cd4 −735.769 | Cd3 |
| Sr-on-Se antisite | Se1 −730.369; Se2 −730.811; Se3 −730.210; Se4 −730.850; Se5 −731.727; Se6 −730.702; Se7 −731.175; Se8 −730.477; Se9 −730.350; Se10 −731.216; Se11 −731.360; Se12 −730.855 | Se5 |
| Eu vacancy | Eu1 −715.127; Eu2 −715.107; Eu3 −715.204; Eu4 −714.865 | Eu3 |
| Eu interstitial | void 1 −737.486*; void 2 −739.912; void 3 −739.683; void 4 −740.295; void 5 −737.457*; void 6 −737.415; void 7 −737.210*; void 8 −740.000 | void 4 |
| Eu-on-Sr antisite | Sr1 −738.923; Sr2 −738.966; Sr3 −738.941; Sr4 −738.929 | Sr2 |
| Eu-on-Cd antisite | Cd1 −744.240; Cd2 −744.214; Cd3 −744.293; Cd4 −744.287 | Cd3 |
| Eu-on-Se antisite | Se1 −740.228; Se2 −740.458; Se3 −739.932; Se4 −740.513; Se5 −741.212; Se6 −740.484; Se7 −740.871; Se8 −740.215; Se9 −739.971; Se10 −740.784; Se11 −740.886; Se12 −740.481 | Se5 |
| Cd vacancy | Cd1 −729.217; Cd2 −729.201; Cd3 −729.066; Cd4 −729.157 | Cd1 |
| Cd interstitial | void 1 −726.667; void 2 −726.666; void 3 −726.025; void 4 −726.278; void 5 −726.650; void 6 −726.646; void 7 −726.293; void 8 −726.473 | void 1 |
| Cd-on-Sr antisite | Sr1 −725.048; Sr2 −725.057; Sr3 −725.050; Sr4 −725.049 | Sr2 |
| Cd-on-Eu antisite | Eu1 −716.553; Eu2 −716.516; Eu3 −716.614; Eu4 −716.550 | Eu3 |
| Cd-on-Se antisite | Se1 −726.439; Se2 −726.904; Se3 −726.529; Se4 −727.052; Se5 −727.425; Se6 −726.908; Se7 −726.883; Se8 −726.476; Se9 −726.503; Se10 −726.900; Se11 −727.350; Se12 −726.781 | Se5 |
| Se vacancy | Se1 −723.175; Se2 −724.139*; Se3 −723.701; Se4 −724.250; Se5 −724.693; Se6 −723.696; Se7 −723.752; Se8 −723.396*; Se9 −723.888; Se10 −724.611; Se11 −724.941; Se12 −723.821 | Se11 |
| Se interstitial | void 1 −731.027; void 2 −731.163; void 3 −729.663; void 4 −730.635; void 5 −730.990; void 6 −731.128; void 7 −731.193; void 8 −730.982 | void 7 |
| Se-on-Sr antisite | Sr1 −724.403*; Sr2 −723.849; Sr3 −724.222; Sr4 −724.038 | Sr1 |
| Se-on-Eu antisite | Eu1 −715.385; Eu2 −715.315; Eu3 −715.419; Eu4 −715.093 | Eu3 |
| Se-on-Cd antisite | Cd1 −729.714*; Cd2 −729.592; Cd3 −729.918; Cd4 −729.750 | Cd3 |
| O vacancy | O1 −722.727; O2 −722.774; O3 −722.761; O4 −722.882; O5 −723.021; O6 −722.884; O7 −723.024; O8 −722.968; O9 −722.847; O10 −722.789; O11 −722.877; O12 −722.786; O13 −722.802; O14 −722.704; O15 −722.397; O16 −722.522; O17 −722.890; O18 −722.570; O19 −722.713; O20 −722.326; O21 −722.885; O22 −722.583; O23 −722.538; O24 −722.745; O25 −722.571; O26 −722.586; O27 −722.478; O28 −722.682; O29 −722.624; O30 −722.656; O31 −722.820; O32 −722.496; O33 −722.838; O34 −722.267; O35 −722.391; O36 −723.010 | O7 |
| O interstitial | void 1 −735.923; void 2 −736.046; void 3 −735.900; void 4 −735.976; void 5 −735.921; void 6 −736.050; void 7 −736.313; void 8 −736.209 | void 7 |

Together these 172 relaxations took 6 min of wall time on 60 CPU cores.

### How a charged supercell is read

A charged supercell has a neutralising background, and its charge meets its own images. The correction is that of Kumagai and Oba: the energy of a point charge's lattice in the permittivity above is taken away, and so is q times the constant by which the potential at the far atoms differs from that point charge's. The scatter about that constant, to which strain, shifted layers and any carrier held far from the defect also add, goes into the error bar. One thing is added to their method. A host atom whose potential misses the far atoms' median by over 1.5 V, and five times their median miss, has usually changed its charge or its bonds. So it and its nearest neighbours aren't counted among the far atoms.

Each defect's orbitals are measured from the perfect supercell's highest filled level, 3.888 eV, after aligning the two cells' mean potentials. Those well inside its gap, which ends at 1.70 eV on this scale, are listed, with the last filled and first empty ones. That highest level isn't E_v, since the supercell's one k-point misses the true band edges. In the same functional those lie at −0.01 and 1.66 eV on this scale. Atoms are numbered as in each supercell.

An orbital spans 1/Σw² atoms, where w are its shares in the atoms' spheres. The perfect supercell's highest filled and lowest empty orbitals span 1.1 and 47. A carrier counts as gone to a band if its orbital spans over 40% as many atoms as that band's, and lies no more than 0.35 eV into the gap from it. If the orbital closely resembles the band's own, twice that depth is allowed. An orbital that spans at most 12 atoms, and is centred within 3.2 Å of the defect, always counts as the defect's own. So does one that is mostly on a single ion, or whose band's edge is itself a level of single ions.

### The defects, one by one

Each energy's error bar adds these in quadrature, in this order: its change with the second sampling of k, the charge times the scatter of the far atoms' potentials, and the energy that the optimiser still expected to gain, or that of the last three steps where a large force was left. The sum goes up to the next 0.01 eV, unless it's within 0.003 eV of the one below, and is never under 0.01 eV. In VASP's lines F is the free energy and E0 the energy without smearing, which is the one used, and the count of steps starts again whenever the program did. Each defect's first charges were guessed from its ions' nominal charges or valence electrons, and go up to three steps towards neutral or just past it. The cheaper defects at least got a further charge where the last was stable and wouldn't repel another carrier, or lost a carrier to a band, and some a second start where two charges had relaxed to different structures. Where a cation can lose or gain a lone pair, a charge two away from the nominal one was also started that way, though its carriers may have ended elsewhere, as its orbitals show. A transition level's error bar is found in the same way, from the difference of its two states' changes with k and from their other parts, over the change of charge.

The nominal charges, +2 for Sr, +2 for Eu, +2 for Cd, +4 for Se and −2 for O, balance the formula and choose the charges and dopants that are tried. They needn't be the ions' real ones.

#### The Sr vacancy, on site Sr3

##### Charge −2

VASP printed this energy after each step of the relaxation, in eV, and then these last iterations.

```
   1 F= -.15203918E+04 E0= -.15203918E+04  d E =-.691365E-13  mag=    56.0000
   1 F= -.15204079E+04 E0= -.15204079E+04  d E =-.152041E+04  mag=    56.0000
   2 F= -.15209852E+04 E0= -.15209852E+04  d E =-.152099E+04  mag=    56.0000
   3 F= -.15204047E+04 E0= -.15204047E+04  d E =-.152040E+04  mag=    56.0000
   4 F= -.15213016E+04 E0= -.15213016E+04  d E =-.152130E+04  mag=    56.0000
   5 F= -.15211008E+04 E0= -.15211008E+04  d E =-.152110E+04  mag=    56.0000
   6 F= -.15213980E+04 E0= -.15213980E+04  d E =-.152140E+04  mag=    56.0000
   7 F= -.15213207E+04 E0= -.15213207E+04  d E =-.152132E+04  mag=    56.0000
   8 F= -.15214411E+04 E0= -.15214411E+04  d E =-.152144E+04  mag=    56.0000
   9 F= -.15214092E+04 E0= -.15214092E+04  d E =-.152141E+04  mag=    56.0000
  10 F= -.15214570E+04 E0= -.15214570E+04  d E =-.152146E+04  mag=    56.0000
  11 F= -.15214526E+04 E0= -.15214526E+04  d E =-.152145E+04  mag=    56.0000
  12 F= -.15214585E+04 E0= -.15214585E+04  d E =-.152146E+04  mag=    56.0000
  13 F= -.15214339E+04 E0= -.15214339E+04  d E =-.152143E+04  mag=    56.0000
  14 F= -.15214601E+04 E0= -.15214601E+04  d E =-.152146E+04  mag=    56.0000
  15 F= -.15214452E+04 E0= -.15214452E+04  d E =-.152145E+04  mag=    56.0000
  16 F= -.15214429E+04 E0= -.15214429E+04  d E =-.152144E+04  mag=    56.0000
  17 F= -.15214241E+04 E0= -.15214241E+04  d E =-.152142E+04  mag=    56.0000
   1 F= -.15214242E+04 E0= -.15214242E+04  d E =-.261317E-11  mag=    56.0000
   1 F= -.15214603E+04 E0= -.15214603E+04  d E =-.327424E-13  mag=    56.0000

       N       E                     dE             d eps       ncg     rms          rms(c)
...
DAV:  12    -0.152146636462E+04   -0.14179E-03   -0.38718E-03  1408   0.236E-01    0.129E+00
DAV:  13    -0.152146564286E+04    0.72176E-03   -0.25839E-04  1240   0.176E-01    0.112E+00
DAV:  14    -0.152146203212E+04    0.36107E-02   -0.41991E-03  2248   0.533E-01    0.528E-01
DAV:  15    -0.152146033917E+04    0.16929E-02   -0.64329E-03  2512   0.479E-01    0.279E-01
DAV:  16    -0.152146021780E+04    0.12137E-03   -0.47372E-03  2304   0.319E-01    0.346E-01
DAV:  17    -0.152146032764E+04   -0.10984E-03   -0.18629E-03  1504   0.159E-01
   1 F= -.15214603E+04 E0= -.15214603E+04  d E =-.327424E-13  mag=    56.0000

  free  energy   TOTEN  =     -1521.46032764 eV
  energy  without entropy=    -1521.46032764  energy(sigma->0) =    -1521.46032764
```

At this charge every ion could keep its nominal one. It started from the perfect crystal's positions, slightly shaken. In 20 steps F fell by 1.07 eV, E0 ended at −1521.4603 eV, and the largest force ended at 0.105 eV/Å. The cell's moment is 56.00 μB, against 56.00 without the defect. The relaxation and the second sampling of k took 95 min of wall time on 16 CPU cores.

Its atoms are O 1 to 72, Se 73 to 96, Sr 97 to 103, Cd 104 to 111 and Eu 112 to 119. These are the relaxed atoms nearest to the defect, and any others that moved far, with the moments that VASP found in their spheres.

| Atom | From the defect (Å) | Offset x, y, z (Å) | Moved (Å) | Moment (μB) |
|---|---|---|---|---|
| O17 | 2.43 | −1.62 −1.52 −0.98 | 0.06 | 0.00 |
| O51 | 2.61 | 1.06 0.88 2.22 | 0.10 | −0.01 |
| O24 | 2.71 | 0.41 2.63 −0.54 | 0.26 | −0.01 |
| O42 | 2.74 | 2.71 0.15 −0.39 | 0.16 | 0.00 |
| O49 | 2.80 | 1.44 −2.32 0.59 | 0.27 | 0.00 |
| O58 | 2.81 | −2.08 0.01 1.90 | 0.21 | 0.00 |
| O23 | 2.90 | −0.85 1.26 −2.48 | 0.22 | 0.00 |
| Se86 | 3.26 | 1.12 −2.07 −2.25 | 0.11 | 0.00 |
| Se73 | 3.33 | −0.80 2.76 −1.68 | 0.03 | 0.00 |
| Se89 | 3.39 | 0.41 −2.83 1.82 | 0.11 | 0.00 |
| O16 | 3.52 | −3.28 1.25 −0.23 | 0.16 | −0.01 |
| Se91 | 3.61 | 2.53 0.11 2.57 | 0.04 | 0.00 |
| Eu117 | 3.80 | 2.09 2.97 1.11 | 0.15 | 6.64 |
| Sr97 | 3.81 | −2.97 −0.01 −2.39 | 0.15 | 0.00 |

VASP's levels round the last filled one were these, in eV.

```
 spin component 1
 k-point     1 :       0.2300    0.3120    0.3330
  band No.  band energies     occupation
    463       3.6394      1.00000
    464       3.6531      1.00000
    465       3.6589      1.00000
    466       3.6663      1.00000
    467       3.6768      1.00000
    468       3.6965      1.00000
    469       5.3961      0.00000
    470       5.5261      0.00000
    471       5.5920      0.00000
    472       5.6998      0.00000
    473       5.8912      0.00000
    474       5.9456      0.00000
 spin component 2
 k-point     1 :       0.2300    0.3120    0.3330
  band No.  band energies     occupation
    407       1.0752      1.00000
    408       1.0939      1.00000
    409       1.1301      1.00000
    410       1.1663      1.00000
    411       1.3025      1.00000
    412       1.3288      1.00000
    413       5.4193      0.00000
    414       5.5537      0.00000
    415       5.6054      0.00000
    416       5.7222      0.00000
    417       5.9177      0.00000
    418       5.9869      0.00000
```

The mean potential at the atoms differs from the perfect cell's so that +0.134 eV is added to each, and the perfect cell's highest filled level, 3.888 eV, is taken away. The shares are from VASP's projections on the atoms.

| Spin | Band | Level (eV) | Filling | Atoms spanned | Largest shares |
|---|---|---|---|---|---|
| up | 468 | −0.06 | 1.00 | 1.4 | Eu117 83%, Eu115 13% |
| up | 469 | 1.64 | 0.00 | 26.9 | Cd105 13%, Cd104 8%, Se74 5% |
| down | 412 | −2.43 | 1.00 | 22.8 | O17 9%, O58 9%, O43 7% |
| down | 413 | 1.66 | 0.00 | 25.7 | Cd105 13%, Cd104 9%, Se74 5% |

VASP's potentials at the atoms were these, in eV.

```
       1 -76.6693       2 -76.4541       3 -76.3356       4 -76.4979       5 -76.4366
       6 -76.5561       7 -76.4592       8 -76.3870       9 -76.2831      10 -76.6400
      11 -76.3963      12 -76.3741      13 -76.4544      14 -76.4538      15 -76.3784
      16 -76.1593      17 -75.7141      18 -76.3547      19 -76.2107      20 -76.3195
      21 -76.2806      22 -76.4470      23 -75.8654      24 -75.7359      25 -76.3697
      26 -76.4088      27 -76.4257      28 -76.4145      29 -76.0175      30 -76.4615
      31 -76.0418      32 -76.4298      33 -76.1395      34 -76.3247      35 -76.1318
      36 -76.0154      37 -76.1328      38 -76.2614      39 -76.5139      40 -76.1460
      41 -76.4382      42 -76.1220      43 -76.1972      44 -76.3832      45 -76.4446
      46 -76.2508      47 -76.3696      48 -76.4018      49 -75.9782      50 -76.2097
      51 -75.8479      52 -76.4860      53 -76.2612      54 -76.2702      55 -76.2506
      56 -76.2858      57 -76.1454      58 -75.9901      59 -76.4937      60 -76.4625
      61 -76.2849      62 -76.4585      63 -76.4680      64 -76.3423      65 -76.2795
      66 -76.3172      67 -76.3498      68 -76.2321      69 -76.3764      70 -76.3750
      71 -76.3854      72 -76.2781      73 -62.2782      74 -62.7998      75 -62.4097
      76 -62.7961      77 -62.6948      78 -62.7676      79 -62.6768      80 -62.6120
      81 -62.6633      82 -62.6623      83 -62.7449      84 -62.6859      85 -62.9051
      86 -62.4212      87 -62.7338      88 -62.5021      89 -62.3996      90 -62.4206
      91 -62.3693      92 -62.6815      93 -62.6345      94 -62.6169      95 -62.7316
      96 -62.6006      97 -41.1565      98 -41.1666      99 -41.1566     100 -41.3922
     101 -40.9956     102 -41.3833     103 -41.3344     104 -43.4940     105 -43.5637
     106 -43.5052     107 -43.4501     108 -43.2896     109 -43.4076     110 -43.2854
     111 -43.5106     112 -42.5229     113 -42.4636     114 -42.4981     115 -42.3302
     116 -42.3421     117 -42.2678     118 -42.4372     119 -42.2937
```

The point-charge model gives +0.744 eV for the images. Beyond 5.14 Å the 80 far atoms' potentials differ from the model's by +0.102 V, with a scatter of 0.038 V. So E_corr = 0.744 − (−2)(0.102) = +0.948 eV.

E_defect − E_perfect = −1521.4603 − (−1549.5052) = 28.045 eV.

With the second sampling of k the same atoms gave this.

```
   1 F= -.15214320E+04 E0= -.15214320E+04  d E =-.132840E-61  mag=    55.9998
```

There the difference is −1521.4320 − (−1549.4727) = 28.041 eV. The error bar is √(0.004² + 0.075² + 0.006²), which is rounded to 0.08 eV.

Against the pure elements, with E_F = 0, E_f = 28.045 + (0.948) + (−14.833) + (−2)(3.875) = 6.41 ± 0.08 eV. It becomes 6.41 + (−5.95) = 0.46 eV when fixed by the rival phases.

#### The Sr interstitial, from void 1

##### Charge +2

VASP printed this energy after each step of the relaxation, in eV, and then these last iterations.

```
   1 F= -.15709000E+04 E0= -.15709000E+04  d E =-.424699E-16  mag=    56.0000
   1 F= -.15696168E+04 E0= -.15696168E+04  d E =-.156962E+04  mag=    56.0000
   2 F= -.15712413E+04 E0= -.15712413E+04  d E =-.157124E+04  mag=    56.0000
   3 F= -.15710209E+04 E0= -.15710209E+04  d E =-.157102E+04  mag=    56.0000
   4 F= -.15713454E+04 E0= -.15713454E+04  d E =-.157135E+04  mag=    56.0000
   5 F= -.15712875E+04 E0= -.15712875E+04  d E =-.157129E+04  mag=    56.0000
   6 F= -.15714164E+04 E0= -.15714164E+04  d E =-.157142E+04  mag=    56.0000
   7 F= -.15713635E+04 E0= -.15713635E+04  d E =-.157136E+04  mag=    56.0000
   8 F= -.15714382E+04 E0= -.15714382E+04  d E =-.157144E+04  mag=    56.0000
   9 F= -.15713987E+04 E0= -.15713987E+04  d E =-.157140E+04  mag=    56.0000
  10 F= -.15714489E+04 E0= -.15714489E+04  d E =-.157145E+04  mag=    56.0000
  11 F= -.15714391E+04 E0= -.15714391E+04  d E =-.157144E+04  mag=    56.0000
  12 F= -.15714510E+04 E0= -.15714510E+04  d E =-.157145E+04  mag=    56.0000
  13 F= -.15714294E+04 E0= -.15714294E+04  d E =-.157143E+04  mag=    56.0000
  14 F= -.15714598E+04 E0= -.15714598E+04  d E =-.157146E+04  mag=    56.0000
  15 F= -.15714542E+04 E0= -.15714542E+04  d E =-.157145E+04  mag=    56.0000
  16 F= -.15714644E+04 E0= -.15714644E+04  d E =-.157146E+04  mag=    56.0000
  17 F= -.15714459E+04 E0= -.15714459E+04  d E =-.157145E+04  mag=    56.0000
  18 F= -.15714633E+04 E0= -.15714633E+04  d E =-.157146E+04  mag=    56.0000
  19 F= -.15714418E+04 E0= -.15714418E+04  d E =-.157144E+04  mag=    56.0000
  20 F= -.15714702E+04 E0= -.15714702E+04  d E =-.157147E+04  mag=    56.0000
  21 F= -.15714618E+04 E0= -.15714618E+04  d E =-.157146E+04  mag=    56.0000
  22 F= -.15714706E+04 E0= -.15714706E+04  d E =-.157147E+04  mag=    56.0000
  23 F= -.15714564E+04 E0= -.15714564E+04  d E =-.157146E+04  mag=    56.0000
  24 F= -.15714725E+04 E0= -.15714725E+04  d E =-.157147E+04  mag=    56.0000
  25 F= -.15714521E+04 E0= -.15714521E+04  d E =-.157145E+04  mag=    56.0000
  26 F= -.15714764E+04 E0= -.15714764E+04  d E =-.157148E+04  mag=    56.0000
  27 F= -.15714613E+04 E0= -.15714613E+04  d E =-.157146E+04  mag=    56.0000
  28 F= -.15714750E+04 E0= -.15714750E+04  d E =-.157148E+04  mag=    56.0000
  29 F= -.15714539E+04 E0= -.15714539E+04  d E =-.157145E+04  mag=    56.0000
   1 F= -.15714755E+04 E0= -.15714755E+04  d E =-.840166E-23  mag=    56.0000

       N       E                     dE             d eps       ncg     rms          rms(c)
...
DAV:   9    -0.157149102530E+04    0.65686E-02   -0.58490E-02  3568   0.560E-01    0.174E+00
DAV:  10    -0.157148581157E+04    0.52137E-02   -0.62990E-03  2656   0.320E-01    0.126E+00
DAV:  11    -0.157147901928E+04    0.67923E-02   -0.63717E-03  2568   0.443E-01    0.673E-01
DAV:  12    -0.157147610322E+04    0.29161E-02   -0.11051E-02  2992   0.402E-01    0.335E-01
DAV:  13    -0.157147560024E+04    0.50299E-03   -0.42843E-03  2336   0.274E-01    0.316E-01
DAV:  14    -0.157147546854E+04    0.13170E-03   -0.14523E-03  1528   0.219E-01
   1 F= -.15714755E+04 E0= -.15714755E+04  d E =-.840166E-23  mag=    56.0000

  free  energy   TOTEN  =     -1571.47546854 eV
  energy  without entropy=    -1571.47546854  energy(sigma->0) =    -1571.47546854
```

At this charge every ion could keep its nominal one. It started from PET-OMat's structure, slightly shaken. In 31 steps F fell by 0.58 eV, E0 ended at −1571.4755 eV, and the largest force ended at 0.138 eV/Å. The cell's moment is 56.00 μB, against 56.00 without the defect. The relaxation and the second sampling of k took 281 min of wall time on 16 CPU cores.

Its atoms are O 1 to 72, Se 73 to 96, Sr 97 to 105, Cd 106 to 113 and Eu 114 to 121. These are the relaxed atoms nearest to the defect, and any others that moved far, with the moments that VASP found in their spheres.

| Atom | From the defect (Å) | Offset x, y, z (Å) | Moved (Å) | Moment (μB) |
|---|---|---|---|---|
| Sr105 (the defect's) | 0.00 | 0.00 0.00 0.00 |  | 0.00 |
| O22 | 2.38 | −1.02 −1.81 1.16 | 0.50 | 0.00 |
| O60 | 2.42 | 1.72 0.63 −1.58 | 0.32 | −0.01 |
| O52 | 2.42 | −2.12 −0.64 −0.98 | 0.35 | −0.01 |
| O15 | 2.49 | 2.07 −0.97 0.97 | 0.29 | −0.01 |
| O18 | 2.50 | −0.66 1.34 2.01 | 0.18 | −0.01 |
| O45 | 2.58 | −0.45 2.52 −0.30 | 0.26 | −0.01 |
| Se92 | 2.82 | 0.35 2.51 1.24 | 0.32 | 0.00 |
| Se78 | 2.94 | −2.58 −1.28 0.58 | 0.51 | 0.00 |
| Se85 | 2.99 | 0.53 0.88 −2.81 | 0.20 | 0.00 |
| Sr103 | 3.08 | 1.76 −2.07 −1.45 | 0.74 | 0.00 |
| Sr98 | 3.28 | 0.42 −0.83 3.14 | 0.28 | 0.00 |
| O59 | 3.42 | 0.45 −0.76 −3.31 | 0.05 | 0.00 |
| Eu114 | 3.66 | −2.58 1.94 −1.71 | 0.09 | 6.64 |
| O44 | 4.43 | 0.02 4.05 1.81 | 0.44 | 0.00 |
| O6 | 4.72 | 4.14 −1.83 −1.34 | 0.35 | 0.00 |

These pairs are much closer than any of their kind in the perfect crystal: Sr–Sr at 3.08 Å.

VASP's levels round the last filled one were these, in eV.

```
 spin component 1
 k-point     1 :       0.2300    0.3120    0.3330
  band No.  band energies     occupation
    471       3.9962      1.00000
    472       3.9991      1.00000
    473       4.0036      1.00000
    474       4.0229      1.00000
    475       4.0419      1.00000
    476       4.0667      1.00000
    477       5.4479      0.00000
    478       5.4984      0.00000
    479       5.7604      0.00000
    480       5.8305      0.00000
    481       5.9596      0.00000
    482       6.0220      0.00000
 spin component 2
 k-point     1 :       0.2300    0.3120    0.3330
  band No.  band energies     occupation
    415       1.3427      1.00000
    416       1.3633      1.00000
    417       1.4232      1.00000
    418       1.4569      1.00000
    419       1.4920      1.00000
    420       1.5508      1.00000
    421       5.4955      0.00000
    422       5.5339      0.00000
    423       5.7932      0.00000
    424       5.8622      0.00000
    425       5.9858      0.00000
    426       6.0473      0.00000
```

The mean potential at the atoms differs from the perfect cell's so that −0.109 eV is added to each, and the perfect cell's highest filled level, 3.888 eV, is taken away. The shares are from VASP's projections on the atoms.

| Spin | Band | Level (eV) | Filling | Atoms spanned | Largest shares |
|---|---|---|---|---|---|
| up | 476 | 0.07 | 1.00 | 1.3 | Eu121 89%, Eu120 7% |
| up | 477 | 1.45 | 0.00 | 14.4 | Se92 18%, O44 11%, Sr105 11% |
| up | 478 | 1.50 | 0.00 | 16.8 | Se78 13%, Se85 11%, Sr105 11% |
| down | 420 | −2.45 | 1.00 | 25.9 | O36 8%, O9 7%, O49 7% |
| down | 421 | 1.50 | 0.00 | 14.2 | Se92 18%, Sr105 12%, O44 11% |
| down | 422 | 1.54 | 0.00 | 16.8 | Se78 13%, Se85 11%, Sr105 11% |

VASP's potentials at the atoms were these, in eV.

```
       1 -76.8306       2 -76.0296       3 -76.2460       4 -76.3852       5 -75.9585
       6 -76.4400       7 -76.5915       8 -75.9130       9 -75.8842      10 -76.3802
      11 -75.9986      12 -76.0591      13 -76.2424      14 -76.2112      15 -76.4088
      16 -76.0093      17 -75.9277      18 -76.5137      19 -75.8025      20 -75.9615
      21 -75.8537      22 -76.4481      23 -75.8805      24 -75.8332      25 -75.9639
      26 -75.9722      27 -75.9525      28 -76.0207      29 -75.7884      30 -76.1049
      31 -75.9045      32 -76.2016      33 -75.9232      34 -75.9041      35 -76.0329
      36 -75.8559      37 -76.0733      38 -76.1190      39 -76.0321      40 -76.1444
      41 -75.9740      42 -76.1036      43 -75.9758      44 -76.7854      45 -76.4957
      46 -76.2161      47 -75.9827      48 -75.9534      49 -76.0201      50 -75.9322
      51 -75.8490      52 -76.5061      53 -75.9464      54 -75.7875      55 -75.8054
      56 -75.8426      57 -75.7765      58 -75.9540      59 -76.5784      60 -76.5376
      61 -75.8927      62 -76.0155      63 -76.0139      64 -76.0184      65 -76.1233
      66 -75.9074      67 -76.1941      68 -76.0118      69 -76.1329      70 -75.9378
      71 -76.1229      72 -75.9912      73 -62.2395      74 -62.6029      75 -62.3957
      76 -62.5703      77 -62.4271      78 -62.7849      79 -62.5041      80 -62.0955
      81 -62.2573      82 -62.2096      83 -62.2437      84 -62.2909      85 -62.9819
      86 -62.3525      87 -62.2895      88 -62.3194      89 -62.2373      90 -62.2590
      91 -62.1302      92 -62.8410      93 -62.1937      94 -62.1642      95 -62.2482
      96 -62.1330      97 -40.8297      98 -41.0933      99 -40.7772     100 -40.8295
     101 -41.0318     102 -40.4846     103 -41.7473     104 -40.9677     105 -42.0931
     106 -43.2787     107 -43.1527     108 -42.9429     109 -42.9073     110 -42.9227
     111 -42.9686     112 -43.0966     113 -43.1239     114 -42.3411     115 -42.3418
     116 -42.1583     117 -42.0000     118 -41.9914     119 -41.9679     120 -41.9617
     121 -41.8905
```

The point-charge model gives +0.744 eV for the images. Beyond 5.14 Å the 84 far atoms' potentials differ from the model's by −0.091 V, with a scatter of 0.084 V. So E_corr = 0.744 − (+2)(−0.091) = +0.926 eV.

E_defect − E_perfect = −1571.4755 − (−1549.5052) = −21.970 eV.

With the second sampling of k the same atoms gave this.

```
   1 F= -.15714494E+04 E0= -.15714494E+04  d E =-.282616E-45  mag=    55.9999
```

There the difference is −1571.4494 − (−1549.4727) = −21.977 eV. The error bar is √(0.006² + 0.169² + 0.007²), which is rounded to 0.17 eV.

Against the pure elements, with E_F = 0, E_f = −21.970 + (0.926) − (−14.833) + (+2)(3.875) = 1.54 ± 0.17 eV. It becomes 1.54 − (−5.95) = 7.49 eV when fixed by the rival phases.

##### Charge +1

VASP printed this energy after each step of the relaxation, in eV, and then these last iterations.

```
   1 F= -.15646652E+04 E0= -.15646652E+04  d E =-.116128E-05  mag=    57.0000
   1 F= -.15655930E+04 E0= -.15655930E+04  d E =-.252709E-11  mag=    57.0000
   1 F= -.15660216E+04 E0= -.15660216E+04  d E =-.341805E-57  mag=    56.9992
   1 F= -.15650568E+04 E0= -.15650568E+04  d E =-.227182E-12  mag=    57.0000
   1 F= -.15660214E+04 E0= -.15660214E+04  d E =-.199760E-23  mag=    57.0000
   1 F= -.15663883E+04 E0= -.15663883E+04  d E =-.156639E+04  mag=    57.0046
   2 F= -.15660952E+04 E0= -.15660952E+04  d E =-.156610E+04  mag=    56.9976
   3 F= -.15667051E+04 E0= -.15667051E+04  d E =-.156671E+04  mag=    56.9995
   4 F= -.15667036E+04 E0= -.15667036E+04  d E =-.156670E+04  mag=    57.0000
   5 F= -.15668633E+04 E0= -.15668633E+04  d E =-.156686E+04  mag=    56.9990
   6 F= -.15668659E+04 E0= -.15668659E+04  d E =-.156687E+04  mag=    56.9985
   7 F= -.15669863E+04 E0= -.15669863E+04  d E =-.156699E+04  mag=    56.9989
   8 F= -.15668603E+04 E0= -.15668587E+04  d E =-.156686E+04  mag=    56.8908
   9 F= -.15670578E+04 E0= -.15670574E+04  d E =-.156706E+04  mag=    56.9852
  10 F= -.15670330E+04 E0= -.15670330E+04  d E =-.156703E+04  mag=    56.9742
  11 F= -.15670828E+04 E0= -.15670828E+04  d E =-.156708E+04  mag=    56.9948
  12 F= -.15670715E+04 E0= -.15670715E+04  d E =-.156707E+04  mag=    56.9829
  13 F= -.15670878E+04 E0= -.15670872E+04  d E =-.156709E+04  mag=    56.9596
  14 F= -.15670415E+04 E0= -.15670412E+04  d E =-.156704E+04  mag=    56.9875
  15 F= -.15670855E+04 E0= -.15670855E+04  d E =-.156709E+04  mag=    57.0009
  16 F= -.15670834E+04 E0= -.15670834E+04  d E =-.156708E+04  mag=    57.0046
  17 F= -.15670789E+04 E0= -.15670789E+04  d E =-.156708E+04  mag=    56.9945
  18 F= -.15670731E+04 E0= -.15670726E+04  d E =-.156707E+04  mag=    56.9677
   1 F= -.15670732E+04 E0= -.15670730E+04  d E =-.461524E-03  mag=    56.9808

       N       E                     dE             d eps       ncg     rms          rms(c)
DAV:   1    -0.156707368016E+04   -0.15671E+04   -0.47356E-04  1440   0.232E-01    0.300E-01
DAV:   2    -0.156707326688E+04    0.41328E-03   -0.12837E-03  1425   0.304E-01    0.329E-01
DAV:   3    -0.156707318581E+04    0.81076E-04   -0.45333E-04  1320   0.897E-02    0.385E-01
DAV:   4    -0.156707323425E+04   -0.48441E-04   -0.20647E-04  1185   0.126E-01
   1 F= -.15670732E+04 E0= -.15670730E+04  d E =-.461524E-03  mag=    56.9808

  free  energy   TOTEN  =     -1567.07323425 eV
  energy  without entropy=    -1567.07277273  energy(sigma->0) =    -1567.07300349
```

It has 1 electron more than the nominal charges would give. It started from PET-OMat's structure, with the bonds round one or two ions bent to hold the extra charge, slightly shaken. In 24 steps F fell by 2.41 eV, E0 ended at −1567.0730 eV, and the largest force ended at 0.297 eV/Å. The cell's moment is 56.99 μB, against 56.00 without the defect. The last 20 of those steps, a run of their own, and the second sampling of k took 48 min of wall time on 60 CPU cores.

Its atoms are O 1 to 72, Se 73 to 96, Sr 97 to 105, Cd 106 to 113 and Eu 114 to 121. These are the relaxed atoms nearest to the defect, and any others that moved far, with the moments that VASP found in their spheres.

| Atom | From the defect (Å) | Offset x, y, z (Å) | Moved (Å) | Moment (μB) |
|---|---|---|---|---|
| Sr105 (the defect's) | 0.00 | 0.00 0.00 0.00 |  | 0.01 |
| O18 | 2.30 | −0.97 0.80 1.93 | 0.29 | 0.12 |
| O60 | 2.43 | 1.68 0.47 −1.69 | 0.39 | −0.01 |
| O45 | 2.46 | −0.72 2.35 −0.13 | 0.33 | 0.06 |
| O22 | 2.48 | −0.95 −2.09 0.94 | 0.29 | 0.00 |
| O15 | 2.49 | 2.02 −1.13 0.93 | 0.24 | −0.01 |
| O52 | 2.49 | −2.09 −0.83 −1.09 | 0.26 | −0.01 |
| Se92 | 2.89 | −0.08 2.44 1.54 | 0.76 | 0.28 |
| Se78 | 2.97 | −2.53 −1.49 0.47 | 0.36 | 0.00 |
| Se85 | 2.98 | 0.44 0.64 −2.87 | 0.20 | 0.00 |
| Sr103 | 3.09 | 1.49 −2.33 −1.37 | 0.54 | 0.00 |
| Sr98 | 3.25 | 0.29 −1.07 3.05 | 0.28 | 0.00 |
| Eu115 | 3.51 | 3.30 1.19 0.12 | 0.18 | 6.64 |
| O59 | 3.52 | 0.37 −1.00 −3.35 | 0.07 | 0.00 |
| O44 | 4.51 | −0.10 4.26 1.47 | 0.89 | 0.19 |

These pairs are much closer than any of their kind in the perfect crystal: Sr–Sr at 3.09 Å and Sr–Sr at 3.25 Å.

VASP's levels round the last filled one were these, in eV.

```
 spin component 1
 k-point     1 :       0.2300    0.3120    0.3330
  band No.  band energies     occupation
    472       4.0611      1.00000
    473       4.0681      1.00000
    474       4.0826      1.00000
    475       4.1007      1.00000
    476       4.1309      1.00000
    477       4.2234      0.99427
    478       5.5832      0.00000
    479       5.7451      0.00000
    480       5.8498      0.00000
    481       5.8723      0.00000
    482       5.9466      0.00000
    483       6.0962      0.00000
 spin component 2
 k-point     1 :       0.2300    0.3120    0.3330
  band No.  band energies     occupation
    415       1.3495      1.00000
    416       1.3635      1.00000
    417       1.4108      1.00000
    418       1.4551      1.00000
    419       1.4812      1.00000
    420       1.7101      1.00000
    421       4.2949      0.00573
    422       5.6173      0.00000
    423       5.7803      0.00000
    424       5.8895      0.00000
    425       5.9309      0.00000
    426       6.0019      0.00000
```

The mean potential at the atoms differs from the perfect cell's so that −0.126 eV is added to each, and the perfect cell's highest filled level, 3.888 eV, is taken away. The shares are from VASP's projections on the atoms.

| Spin | Band | Level (eV) | Filling | Atoms spanned | Largest shares |
|---|---|---|---|---|---|
| up | 476 | 0.12 | 1.00 | 1.1 | Eu117 96% |
| up | 477 | 0.21 | 0.99 | 1.1 | Eu117 97% |
| up | 478 | 1.57 | 0.00 | 16.9 | Se85 16%, O1 10%, Se78 7% |
| down | 420 | −2.30 | 1.00 | 6.3 | O18 25%, O44 24%, Se92 17% |
| down | 421 | 0.28 | 0.01 | 4.5 | Se92 39%, O44 21%, O18 15% |

VASP's potentials at the atoms were these, in eV.

```
       1 -76.8455       2 -76.0828       3 -76.2109       4 -76.3361       5 -76.0633
       6 -76.3798       7 -76.4971       8 -76.0311       9 -76.0226      10 -76.3092
      11 -76.0117      12 -76.0611      13 -76.1516      14 -76.2058      15 -76.3367
      16 -75.9891      17 -75.9359      18 -75.1794      19 -75.7564      20 -75.9596
      21 -75.8439      22 -76.3718      23 -75.9287      24 -75.9130      25 -75.9267
      26 -76.0143      27 -76.0441      28 -76.0607      29 -75.8564      30 -76.0564
      31 -75.9644      32 -76.2042      33 -76.0418      34 -75.8976      35 -76.1049
      36 -75.9656      37 -76.1152      38 -76.1130      39 -76.1118      40 -76.2016
      41 -75.9944      42 -76.1904      43 -75.8038      44 -75.6233      45 -75.8691
      46 -76.2901      47 -76.0611      48 -76.0231      49 -76.0768      50 -76.0258
      51 -75.9327      52 -76.4485      53 -75.9728      54 -75.9119      55 -75.8684
      56 -75.8850      57 -75.7647      58 -75.9840      59 -76.6186      60 -76.5430
      61 -75.9936      62 -76.0879      63 -75.9671      64 -75.9260      65 -76.0686
      66 -75.9718      67 -76.1462      68 -76.0987      69 -76.1517      70 -75.9628
      71 -76.0716      72 -75.9751      73 -62.3058      74 -62.5668      75 -62.3855
      76 -62.5752      77 -62.3853      78 -62.6922      79 -62.4691      80 -62.2426
      81 -62.2486      82 -62.2464      83 -62.2473      84 -62.2704      85 -63.0242
      86 -62.4345      87 -62.3745      88 -62.4153      89 -62.3231      90 -62.2316
      91 -62.2258      92 -61.2826      93 -62.2917      94 -62.1460      95 -62.3315
      96 -62.1815      97 -40.9409      98 -40.9112      99 -40.9167     100 -40.9248
     101 -41.0620     102 -40.5413     103 -41.7192     104 -41.0530     105 -41.5323
     106 -42.9380     107 -43.1648     108 -43.0609     109 -43.0275     110 -43.0664
     111 -43.0746     112 -43.1149     113 -43.1938     114 -42.2606     115 -42.2813
     116 -42.1882     117 -41.8111     118 -42.0833     119 -42.0162     120 -42.0442
     121 -41.9755
```

The point-charge model gives +0.186 eV for the images. Beyond 5.14 Å the 81 far atoms' potentials differ from the model's by −0.101 V, with a scatter of 0.083 V. So E_corr = 0.186 − (+1)(−0.101) = +0.287 eV.

E_defect − E_perfect = −1567.0730 − (−1549.5052) = −17.568 eV.

With the second sampling of k the same atoms gave this.

```
   1 F= -.15670449E+04 E0= -.15670449E+04  d E =-.195206E-28  mag=    57.0009
```

There the difference is −1567.0449 − (−1549.4727) = −17.572 eV. The error bar is √(0.004² + 0.083² + 0.021²), which is rounded to 0.09 eV.

Against the pure elements, with E_F = 0, E_f = −17.568 + (0.287) − (−14.833) + (+1)(3.875) = 1.43 ± 0.09 eV. It becomes 1.43 − (−5.95) = 7.37 eV when fixed by the rival phases.

##### Its transition levels

Of these states, that at +1 is lowest for every Fermi level in the gap. This leaves out charge 0, for which no run reached a usable energy, and which could add a level.

#### The Sr-on-Eu antisite, on site Eu1

##### Charge 0

VASP printed this energy after each step of the relaxation, in eV, and then these last iterations.

```
   1 F= -.15257394E+04 E0= -.15257394E+04  d E =-.302242E-29  mag=    49.0000
   1 F= -.15249222E+04 E0= -.15249222E+04  d E =-.152492E+04  mag=    49.0000
   2 F= -.15258821E+04 E0= -.15258821E+04  d E =-.152588E+04  mag=    49.0000
   3 F= -.15258209E+04 E0= -.15258209E+04  d E =-.152582E+04  mag=    49.0000
   4 F= -.15259387E+04 E0= -.15259387E+04  d E =-.152594E+04  mag=    49.0000
   5 F= -.15259065E+04 E0= -.15259065E+04  d E =-.152591E+04  mag=    49.0000
   6 F= -.15259477E+04 E0= -.15259477E+04  d E =-.152595E+04  mag=    49.0000
   7 F= -.15259276E+04 E0= -.15259276E+04  d E =-.152593E+04  mag=    49.0000
   8 F= -.15259511E+04 E0= -.15259511E+04  d E =-.152595E+04  mag=    49.0000
   9 F= -.15259366E+04 E0= -.15259366E+04  d E =-.152594E+04  mag=    49.0000
  10 F= -.15259385E+04 E0= -.15259385E+04  d E =-.152594E+04  mag=    49.0000
  11 F= -.15259402E+04 E0= -.15259402E+04  d E =-.152594E+04  mag=    49.0000
  12 F= -.15259407E+04 E0= -.15259407E+04  d E =-.152594E+04  mag=    49.0000
  13 F= -.15259361E+04 E0= -.15259361E+04  d E =-.152594E+04  mag=    49.0000
   1 F= -.15259364E+04 E0= -.15259364E+04  d E =-.411689E-25  mag=    49.0000

       N       E                     dE             d eps       ncg     rms          rms(c)
DAV:   1    -0.152593625238E+04   -0.15259E+04   -0.60741E-04  1400   0.338E-01    0.677E-02
DAV:   2    -0.152593637380E+04   -0.12143E-03   -0.14387E-03  1696   0.166E-01    0.790E-02
DAV:   3    -0.152593637775E+04   -0.39501E-05   -0.20341E-04  1176   0.119E-01    0.659E-02
DAV:   4    -0.152593636882E+04    0.89371E-05   -0.11735E-04  1120   0.102E-01
   1 F= -.15259364E+04 E0= -.15259364E+04  d E =-.411689E-25  mag=    49.0000

  free  energy   TOTEN  =     -1525.93636882 eV
  energy  without entropy=    -1525.93636882  energy(sigma->0) =    -1525.93636882
```

At this charge every ion could keep its nominal one. It started from PET-OMat's structure, slightly shaken. In 15 steps F fell by 0.20 eV, E0 ended at −1525.9364 eV, and the largest force ended at 0.226 eV/Å. The cell's moment is 49.00 μB, against 56.00 without the defect. The relaxation and the second sampling of k took 63 min of wall time on 16 CPU cores.

Its atoms are O 1 to 72, Se 73 to 96, Sr 97 to 105, Cd 106 to 113 and Eu 114 to 120. These are the relaxed atoms nearest to the defect, and any others that moved far, with the moments that VASP found in their spheres.

| Atom | From the defect (Å) | Offset x, y, z (Å) | Moved (Å) | Moment (μB) |
|---|---|---|---|---|
| Sr101 (the defect's) | 0.00 | 0.00 0.00 0.00 | 0.02 | 0.00 |
| O67 | 2.49 | −1.40 1.44 −1.48 | 0.01 | −0.01 |
| O45 | 2.50 | 1.93 0.84 1.35 | 0.01 | 0.00 |
| O71 | 2.51 | −1.30 0.49 2.09 | 0.02 | −0.02 |
| O68 | 2.57 | −2.28 −1.18 −0.19 | 0.02 | −0.02 |
| O62 | 2.58 | 0.08 −1.27 −2.24 | 0.00 | 0.00 |
| O52 | 2.65 | 0.66 −2.52 0.47 | 0.01 | 0.00 |
| O10 | 2.69 | 1.05 2.18 −1.16 | 0.00 | 0.00 |
| O13 | 3.22 | −0.33 2.86 1.44 | 0.01 | 0.00 |
| Se85 | 3.28 | 2.97 −1.02 −0.93 | 0.00 | 0.00 |
| Se74 | 3.30 | −0.49 2.85 −1.59 | 0.01 | 0.00 |
| Se77 | 3.64 | −1.27 2.12 2.66 | 0.02 | 0.00 |
| Se88 | 3.67 | −2.25 −2.77 −0.84 | 0.01 | 0.00 |
| Se78 | 3.67 | 0.39 −3.00 2.08 | 0.01 | 0.00 |

VASP's levels round the last filled one were these, in eV.

```
 spin component 1
 k-point     1 :       0.2300    0.3120    0.3330
  band No.  band energies     occupation
    460       3.8524      1.00000
    461       3.8583      1.00000
    462       3.8805      1.00000
    463       3.8861      1.00000
    464       3.8936      1.00000
    465       3.8991      1.00000
    466       5.5873      0.00000
    467       5.6414      0.00000
    468       5.7503      0.00000
    469       5.8652      0.00000
    470       6.0665      0.00000
    471       6.0802      0.00000
 spin component 2
 k-point     1 :       0.2300    0.3120    0.3330
  band No.  band energies     occupation
    411       1.1953      1.00000
    412       1.2004      1.00000
    413       1.2761      1.00000
    414       1.2904      1.00000
    415       1.2963      1.00000
    416       1.3580      1.00000
    417       5.6084      0.00000
    418       5.6614      0.00000
    419       5.7701      0.00000
    420       5.8804      0.00000
    421       6.0866      0.00000
    422       6.1072      0.00000
```

The mean potential at the atoms differs from the perfect cell's so that −0.010 eV is added to each, and the perfect cell's highest filled level, 3.888 eV, is taken away. The shares are from VASP's projections on the atoms.

| Spin | Band | Level (eV) | Filling | Atoms spanned | Largest shares |
|---|---|---|---|---|---|
| up | 465 | 0.00 | 1.00 | 1.1 | Eu116 95% |
| up | 466 | 1.69 | 0.00 | 40.9 | Cd106 8%, Cd107 8%, Cd111 4% |
| down | 416 | −2.54 | 1.00 | 44.3 | O36 5%, O57 4%, O49 4% |
| down | 417 | 1.71 | 0.00 | 35.7 | Cd106 9%, Cd107 8%, Se74 4% |

E_defect − E_perfect = −1525.9364 − (−1549.5052) = 23.569 eV.

With the second sampling of k the same atoms gave this.

```
   1 F= -.15259040E+04 E0= -.15259040E+04  d E =-.845836E-16  mag=    49.0003
```

There the difference is −1525.9040 − (−1549.4727) = 23.569 eV. The error bar is √(0.000² + 0.021²), which is rounded to 0.02 eV.

Against the pure elements, with E_F = 0, E_f = 23.569 − (−14.833) + (−38.497) = −0.10 ± 0.02 eV. It becomes −0.10 − (−5.95) + (−6.27) = −0.42 eV when fixed by the rival phases.

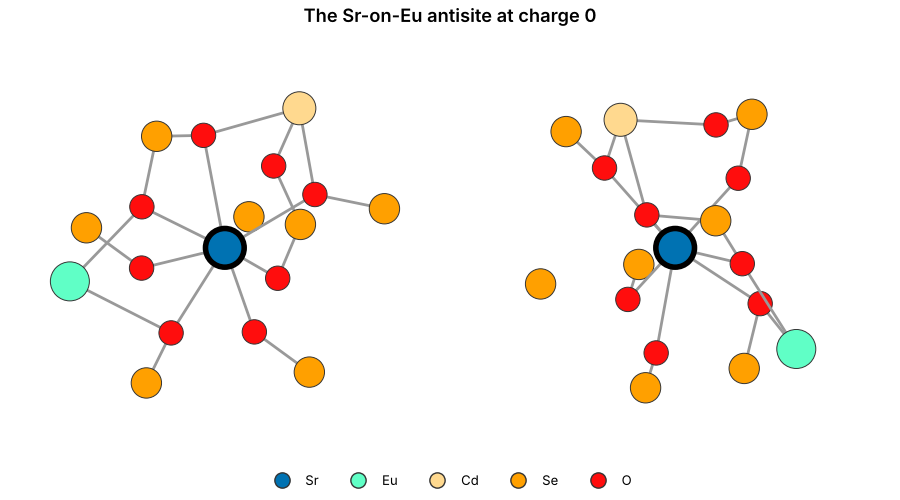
The relaxed atoms within 4.0 Å of the Sr-on-Eu antisite at charge 0, in two views. The defect's own atom has a thick black ring. No atom here has moved over 0.1 Å.

##### Charge −1

VASP printed this energy after each step of the relaxation, in eV, and then these last iterations.

```
   1 F= -.15194314E+04 E0= -.15194294E+04  d E =-.399956E-02  mag=    50.0030
   1 F= -.15189131E+04 E0= -.15189129E+04  d E =-.151891E+04  mag=    49.9975
   2 F= -.15201396E+04 E0= -.15201392E+04  d E =-.152014E+04  mag=    50.0128
   3 F= -.15199201E+04 E0= -.15199199E+04  d E =-.151992E+04  mag=    50.0128
   4 F= -.15203589E+04 E0= -.15203587E+04  d E =-.152036E+04  mag=    50.0063
   5 F= -.15202287E+04 E0= -.15202287E+04  d E =-.152023E+04  mag=    50.0001
   6 F= -.15204058E+04 E0= -.15204057E+04  d E =-.152041E+04  mag=    50.0011
   7 F= -.15203836E+04 E0= -.15203836E+04  d E =-.152038E+04  mag=    50.0013
   8 F= -.15204214E+04 E0= -.15204214E+04  d E =-.152042E+04  mag=    50.0018
   9 F= -.15204095E+04 E0= -.15204095E+04  d E =-.152041E+04  mag=    49.9998
  10 F= -.15204219E+04 E0= -.15204219E+04  d E =-.152042E+04  mag=    50.0000
  11 F= -.15204228E+04 E0= -.15204228E+04  d E =-.152042E+04  mag=    49.9995
  12 F= -.15204358E+04 E0= -.15204358E+04  d E =-.152044E+04  mag=    50.0001
  13 F= -.15204338E+04 E0= -.15204338E+04  d E =-.152043E+04  mag=    49.9998
  14 F= -.15204387E+04 E0= -.15204387E+04  d E =-.152044E+04  mag=    50.0000
  15 F= -.15204340E+04 E0= -.15204340E+04  d E =-.152043E+04  mag=    50.0000
  16 F= -.15204329E+04 E0= -.15204329E+04  d E =-.152043E+04  mag=    49.9999
  17 F= -.15204274E+04 E0= -.15204274E+04  d E =-.152043E+04  mag=    50.0001
  18 F= -.15204405E+04 E0= -.15204405E+04  d E =-.152044E+04  mag=    49.9999
  19 F= -.15204190E+04 E0= -.15204190E+04  d E =-.152042E+04  mag=    50.0000
   1 F= -.15204403E+04 E0= -.15204403E+04  d E =-.490967E-10  mag=    49.9997

       N       E                     dE             d eps       ncg     rms          rms(c)
...
DAV:  13    -0.152044201417E+04    0.45872E-02   -0.13546E-02  2848   0.599E-01    0.717E-01
DAV:  14    -0.152044140944E+04    0.60473E-03   -0.81122E-03  2704   0.333E-01    0.595E-01
DAV:  15    -0.152044109010E+04    0.31934E-03   -0.14498E-03  1360   0.213E-01    0.535E-01
DAV:  16    -0.152044082280E+04    0.26730E-03   -0.74888E-04  1256   0.213E-01    0.472E-01
DAV:  17    -0.152044045232E+04    0.37048E-03   -0.17159E-03  1752   0.231E-01    0.336E-01
DAV:  18    -0.152044029249E+04    0.15983E-03   -0.16176E-03  1392   0.237E-01
   1 F= -.15204403E+04 E0= -.15204403E+04  d E =-.490967E-10  mag=    49.9997

  free  energy   TOTEN  =     -1520.44029249 eV
  energy  without entropy=    -1520.44029249  energy(sigma->0) =    -1520.44029249
```

It started from the perfect crystal's positions, with the bonds round one or two ions bent to hold the extra charge, slightly shaken. In 21 steps F fell by 1.01 eV, E0 ended at −1520.4403 eV, and the largest force ended at 0.153 eV/Å. The cell's moment is 50.00 μB, against 56.00 without the defect. The relaxation and the second sampling of k took 187 min of wall time on 16 CPU cores.

Its atoms are O 1 to 72, Se 73 to 96, Sr 97 to 105, Cd 106 to 113 and Eu 114 to 120. These are the relaxed atoms nearest to the defect, and any others that moved far, with the moments that VASP found in their spheres.

| Atom | From the defect (Å) | Offset x, y, z (Å) | Moved (Å) | Moment (μB) |
|---|---|---|---|---|
| Sr101 (the defect's) | 0.00 | 0.00 0.00 0.00 | 0.03 | 0.00 |
| O45 | 2.49 | 1.88 0.82 1.41 | 0.05 | 0.01 |
| O67 | 2.53 | −1.47 1.45 −1.47 | 0.07 | −0.01 |
| O71 | 2.54 | −1.35 0.46 2.10 | 0.02 | −0.01 |
| O68 | 2.57 | −2.27 −1.19 −0.19 | 0.01 | −0.01 |
| O62 | 2.58 | 0.05 −1.29 −2.24 | 0.02 | 0.00 |
| O52 | 2.64 | 0.63 −2.52 0.48 | 0.03 | 0.00 |
| O10 | 2.66 | 0.99 2.17 −1.17 | 0.05 | 0.02 |
| O13 | 3.23 | −0.39 2.87 1.44 | 0.05 | 0.00 |
| Se85 | 3.28 | 2.97 −1.03 −0.95 | 0.03 | 0.02 |
| Se74 | 3.33 | −0.55 2.87 −1.59 | 0.06 | 0.03 |
| Se77 | 3.64 | −1.32 2.10 2.66 | 0.03 | 0.01 |
| Se88 | 3.68 | −2.25 −2.78 −0.83 | 0.01 | 0.00 |
| Se78 | 3.69 | 0.36 −3.01 2.10 | 0.01 | 0.00 |

VASP's levels round the last filled one were these, in eV.

```
 spin component 1
 k-point     1 :       0.2300    0.3120    0.3330
  band No.  band energies     occupation
    461       3.8653      1.00000
    462       3.8729      1.00000
    463       3.8862      1.00000
    464       3.9139      1.00000
    465       3.9273      1.00000
    466       5.3697      1.00000
    467       5.5613      0.00000
    468       5.6901      0.00000
    469       5.7956      0.00000
    470       5.9495      0.00000
    471       6.0157      0.00000
    472       6.1101      0.00000
 spin component 2
 k-point     1 :       0.2300    0.3120    0.3330
  band No.  band energies     occupation
    411       1.1770      1.00000
    412       1.2145      1.00000
    413       1.2492      1.00000
    414       1.2700      1.00000
    415       1.2919      1.00000
    416       1.3640      1.00000
    417       5.5452      0.00000
    418       5.6021      0.00000
    419       5.7225      0.00000
    420       5.8362      0.00000
    421       6.0459      0.00000
    422       6.0774      0.00000
```

The mean potential at the atoms differs from the perfect cell's so that −0.017 eV is added to each, and the perfect cell's highest filled level, 3.888 eV, is taken away. The shares are from VASP's projections on the atoms.

| Spin | Band | Level (eV) | Filling | Atoms spanned | Largest shares |
|---|---|---|---|---|---|
| up | 466 | 1.46 | 1.00 | 20.9 | Cd106 13%, Cd107 12%, Se75 5% |
| up | 467 | 1.66 | 0.00 | 29.7 | Cd111 10%, Cd110 10%, Se87 4% |
| down | 416 | −2.54 | 1.00 | 28.8 | O21 7%, O30 6%, O72 6% |
| down | 417 | 1.64 | 0.00 | 34.1 | Cd106 9%, Cd107 9%, Cd111 4% |

The orbital that holds the electron, or part of it, spans 20.9 atoms and lies near the conduction band's edge, so the electron has gone to the band. From this start the defect doesn't localise that carrier, so this isn't counted as a charge state of its own. The carrier is taken as free, which leaves out any weaker binding.

#### The Sr-on-Cd antisite, on site Cd3

##### Charge 0

VASP printed this energy after each step of the relaxation, in eV, and then these last iterations.

```
   1 F= -.15491596E+04 E0= -.15491596E+04  d E =-.768430E-13  mag=    56.0000
   1 F= -.15485222E+04 E0= -.15485222E+04  d E =-.154852E+04  mag=    56.0000
   2 F= -.15492786E+04 E0= -.15492786E+04  d E =-.154928E+04  mag=    56.0000
   3 F= -.15492103E+04 E0= -.15492103E+04  d E =-.154921E+04  mag=    56.0000
   4 F= -.15492961E+04 E0= -.15492961E+04  d E =-.154930E+04  mag=    56.0000
   5 F= -.15492848E+04 E0= -.15492848E+04  d E =-.154928E+04  mag=    56.0000
   6 F= -.15493060E+04 E0= -.15493060E+04  d E =-.154931E+04  mag=    56.0000
   7 F= -.15492967E+04 E0= -.15492967E+04  d E =-.154930E+04  mag=    56.0000
   8 F= -.15493141E+04 E0= -.15493141E+04  d E =-.154931E+04  mag=    56.0000
   9 F= -.15493025E+04 E0= -.15493025E+04  d E =-.154930E+04  mag=    56.0000
  10 F= -.15492943E+04 E0= -.15492943E+04  d E =-.154929E+04  mag=    56.0000
  11 F= -.15492546E+04 E0= -.15492546E+04  d E =-.154925E+04  mag=    56.0000
  12 F= -.15493239E+04 E0= -.15493239E+04  d E =-.154932E+04  mag=    56.0000
  13 F= -.15492949E+04 E0= -.15492949E+04  d E =-.154929E+04  mag=    56.0000
  14 F= -.15493321E+04 E0= -.15493321E+04  d E =-.154933E+04  mag=    56.0000
  15 F= -.15493220E+04 E0= -.15493220E+04  d E =-.154932E+04  mag=    56.0000
  16 F= -.15493311E+04 E0= -.15493311E+04  d E =-.154933E+04  mag=    56.0000
  17 F= -.15492981E+04 E0= -.15492981E+04  d E =-.154930E+04  mag=    56.0000
  18 F= -.15493271E+04 E0= -.15493271E+04  d E =-.154933E+04  mag=    56.0000
  19 F= -.15493225E+04 E0= -.15493225E+04  d E =-.154932E+04  mag=    56.0000
  20 F= -.15493178E+04 E0= -.15493178E+04  d E =-.154932E+04  mag=    56.0000
  21 F= -.15493236E+04 E0= -.15493236E+04  d E =-.154932E+04  mag=    56.0000
   1 F= -.15493237E+04 E0= -.15493237E+04  d E =-.322527E-17  mag=    56.0000

       N       E                     dE             d eps       ncg     rms          rms(c)
DAV:   1    -0.154932367337E+04   -0.15493E+04   -0.11100E-04  1232   0.214E-01    0.354E-02
DAV:   2    -0.154932369044E+04   -0.17068E-04   -0.21684E-04  1208   0.107E-01    0.386E-02
DAV:   3    -0.154932370180E+04   -0.11363E-04   -0.14125E-04  1112   0.775E-02    0.387E-02
DAV:   4    -0.154932371032E+04   -0.85168E-05   -0.96888E-05  1104   0.792E-02
   1 F= -.15493237E+04 E0= -.15493237E+04  d E =-.322527E-17  mag=    56.0000

  free  energy   TOTEN  =     -1549.32371032 eV
  energy  without entropy=    -1549.32371032  energy(sigma->0) =    -1549.32371032
```

At this charge every ion could keep its nominal one. It started from PET-OMat's structure, slightly shaken. In 23 steps F fell by 0.16 eV, E0 ended at −1549.3237 eV, and the largest force ended at 0.280 eV/Å. The cell's moment is 56.00 μB, against 56.00 without the defect. The relaxation and the second sampling of k took 195 min of wall time on 16 CPU cores.

Its atoms are O 1 to 72, Se 73 to 96, Sr 97 to 105, Cd 106 to 112 and Eu 113 to 120. These are the relaxed atoms nearest to the defect, and any others that moved far, with the moments that VASP found in their spheres.

| Atom | From the defect (Å) | Offset x, y, z (Å) | Moved (Å) | Moment (μB) |
|---|---|---|---|---|
| Sr101 (the defect's) | 0.00 | 0.00 0.00 0.00 | 0.07 | 0.00 |
| O21 | 2.43 | 1.81 0.61 1.50 | 0.12 | 0.00 |
| O11 | 2.50 | −1.43 0.67 1.93 | 0.14 | 0.00 |
| O8 | 2.50 | −2.18 −1.22 0.14 | 0.07 | 0.00 |
| O2 | 2.51 | 0.20 −1.32 −2.12 | 0.13 | −0.01 |
| O7 | 2.55 | −1.42 1.38 −1.62 | 0.17 | 0.00 |
| O28 | 2.57 | 0.97 −2.34 0.46 | 0.19 | −0.01 |
| O22 | 2.59 | 0.99 2.16 −1.03 | 0.14 | 0.00 |
| Se78 | 3.25 | −0.53 2.83 −1.51 | 0.12 | 0.00 |
| Se82 | 3.43 | 0.59 −2.66 2.09 | 0.08 | 0.00 |
| Se77 | 3.48 | 3.25 −0.89 −0.87 | 0.03 | 0.00 |
| Se80 | 3.50 | −2.15 −2.64 −0.79 | 0.04 | 0.00 |
| O25 | 3.62 | −0.33 3.11 1.83 | 0.08 | −0.01 |
| Se81 | 3.77 | −1.41 2.16 2.75 | 0.05 | 0.00 |

VASP's levels round the last filled one were these, in eV.

```
 spin component 1
 k-point     1 :       0.2300    0.3120    0.3330
  band No.  band energies     occupation
    466       3.8656      1.00000
    467       3.8777      1.00000
    468       3.8790      1.00000
    469       3.8940      1.00000
    470       3.9080      1.00000
    471       3.9203      1.00000
    472       5.6094      0.00000
    473       5.6803      0.00000
    474       5.8309      0.00000
    475       6.0093      0.00000
    476       6.0893      0.00000
    477       6.1053      0.00000
 spin component 2
 k-point     1 :       0.2300    0.3120    0.3330
  band No.  band energies     occupation
    410       1.1981      1.00000
    411       1.2244      1.00000
    412       1.2582      1.00000
    413       1.2814      1.00000
    414       1.3152      1.00000
    415       1.3701      1.00000
    416       5.6330      0.00000
    417       5.7000      0.00000
    418       5.8527      0.00000
    419       6.0276      0.00000
    420       6.1175      0.00000
    421       6.1351      0.00000
```

The mean potential at the atoms differs from the perfect cell's so that −0.038 eV is added to each, and the perfect cell's highest filled level, 3.888 eV, is taken away. The shares are from VASP's projections on the atoms.

| Spin | Band | Level (eV) | Filling | Atoms spanned | Largest shares |
|---|---|---|---|---|---|
| up | 471 | −0.01 | 1.00 | 1.1 | Eu120 94% |
| up | 472 | 1.68 | 0.00 | 42.5 | Cd109 8%, Cd110 6%, Cd107 5% |
| down | 415 | −2.56 | 1.00 | 28.5 | O36 8%, O49 7%, O57 6% |
| down | 416 | 1.71 | 0.00 | 37.4 | Cd109 10%, Cd110 6%, Cd107 5% |

E_defect − E_perfect = −1549.3237 − (−1549.5052) = 0.181 eV.

With the second sampling of k the same atoms gave this.

```
   1 F= -.15492881E+04 E0= -.15492881E+04  d E =-.482426E-12  mag=    56.0003
```

There the difference is −1549.2881 − (−1549.4727) = 0.185 eV. The error bar is √(0.003² + 0.014²), which is rounded to 0.02 eV.

Against the pure elements, with E_F = 0, E_f = 0.181 − (−14.833) + (−19.718) = −4.70 ± 0.02 eV. It becomes −4.70 − (−5.95) + (−1.23) = 0.01 eV when fixed by the rival phases.

##### Charge −1

VASP printed this energy after each step of the relaxation, in eV, and then these last iterations.

```
   1 F= -.15431109E+04 E0= -.15431104E+04  d E =-.106118E-02  mag=    57.0005
   1 F= -.15416863E+04 E0= -.15416863E+04  d E =-.338056E-05  mag=    57.0000
   1 F= -.15435523E+04 E0= -.15435522E+04  d E =-.375853E-04  mag=    57.0000
   1 F= -.15433659E+04 E0= -.15433657E+04  d E =-.353600E-03  mag=    55.0063
   1 F= -.15437266E+04 E0= -.15437264E+04  d E =-.400739E-03  mag=    55.0083
   1 F= -.15435884E+04 E0= -.15435884E+04  d E =-.146215E-08  mag=    57.0000
   1 F= -.15438033E+04 E0= -.15438033E+04  d E =-.550418E-06  mag=    57.0000
   1 F= -.15437746E+04 E0= -.15437746E+04  d E =-.125261E-09  mag=    54.9994
   1 F= -.15438080E+04 E0= -.15438079E+04  d E =-.585812E-05  mag=    55.0001
   1 F= -.15438209E+04 E0= -.15438209E+04  d E =-.658684E-11  mag=    55.0000
   1 F= -.15438180E+04 E0= -.15438180E+04  d E =-.933218E-13  mag=    54.9954
   1 F= -.15438400E+04 E0= -.15438400E+04  d E =-.561372E-30  mag=    55.0062
   1 F= -.15437993E+04 E0= -.15437993E+04  d E =-.650953E-20  mag=    57.0000
   1 F= -.15438671E+04 E0= -.15438671E+04  d E =-.105201E-47  mag=    57.0000
   1 F= -.15438596E+04 E0= -.15438596E+04  d E =-.259216E-14  mag=    55.0001
   1 F= -.15435713E+04 E0= -.15435713E+04  d E =-.154357E+04  mag=    55.0000
   2 F= -.15438938E+04 E0= -.15438938E+04  d E =-.154389E+04  mag=    55.0000
   3 F= -.15438710E+04 E0= -.15438710E+04  d E =-.154387E+04  mag=    55.0000
   4 F= -.15439034E+04 E0= -.15439034E+04  d E =-.154390E+04  mag=    55.0000
   5 F= -.15438887E+04 E0= -.15438887E+04  d E =-.154389E+04  mag=    55.0000
   6 F= -.15439024E+04 E0= -.15439024E+04  d E =-.154390E+04  mag=    55.0000
   7 F= -.15438172E+04 E0= -.15438172E+04  d E =-.154382E+04  mag=    55.0000
   8 F= -.15438984E+04 E0= -.15438984E+04  d E =-.154390E+04  mag=    55.0000
   9 F= -.15438771E+04 E0= -.15438771E+04  d E =-.154388E+04  mag=    55.0000
  10 F= -.15439079E+04 E0= -.15439079E+04  d E =-.154391E+04  mag=    55.0000
  11 F= -.15438855E+04 E0= -.15438855E+04  d E =-.154389E+04  mag=    55.0000
  12 F= -.15439075E+04 E0= -.15439075E+04  d E =-.154391E+04  mag=    55.0000
   1 F= -.15439079E+04 E0= -.15439079E+04  d E =-.119360E-14  mag=    55.0000

       N       E                     dE             d eps       ncg     rms          rms(c)
DAV:   1    -0.154390750250E+04   -0.15439E+04   -0.18796E-03  1944   0.735E-01    0.895E-02
DAV:   2    -0.154390791688E+04   -0.41438E-03   -0.48481E-03  2352   0.195E-01    0.216E-01
DAV:   3    -0.154390793237E+04   -0.15491E-04   -0.26634E-04  1232   0.152E-01    0.185E-01
DAV:   4    -0.154390792375E+04    0.86243E-05   -0.16177E-04  1176   0.109E-01
   1 F= -.15439079E+04 E0= -.15439079E+04  d E =-.119360E-14  mag=    55.0000

  free  energy   TOTEN  =     -1543.90792375 eV
  energy  without entropy=    -1543.90792375  energy(sigma->0) =    -1543.90792375
```

It has 1 electron more than the nominal charges would give. It started from the perfect crystal's positions, with the bonds round one or two ions bent to hold the extra charge, slightly shaken. In 28 steps F fell by 0.80 eV, E0 ended at −1543.9079 eV, and the largest force ended at 0.146 eV/Å. The cell's moment is 55.00 μB, against 56.00 without the defect. The last 14 of those steps, a run of their own, and the second sampling of k took 123 min of wall time on 16 CPU cores.

Its atoms are O 1 to 72, Se 73 to 96, Sr 97 to 105, Cd 106 to 112 and Eu 113 to 120. These are the relaxed atoms nearest to the defect, and any others that moved far, with the moments that VASP found in their spheres.

| Atom | From the defect (Å) | Offset x, y, z (Å) | Moved (Å) | Moment (μB) |
|---|---|---|---|---|
| Sr101 (the defect's) | 0.00 | 0.00 0.00 0.00 | 0.09 | 0.00 |
| O21 | 2.45 | 1.80 0.63 1.53 | 0.13 | 0.00 |
| O2 | 2.50 | 0.26 −1.33 −2.10 | 0.18 | −0.01 |
| O8 | 2.50 | −2.14 −1.26 0.26 | 0.15 | 0.00 |
| O11 | 2.52 | −1.41 0.68 1.97 | 0.12 | 0.00 |
| O7 | 2.55 | −1.41 1.45 −1.55 | 0.19 | −0.01 |
| O28 | 2.59 | 0.98 −2.35 0.48 | 0.24 | −0.01 |
| O22 | 2.62 | 1.02 2.21 −0.98 | 0.17 | −0.01 |
| Se78 | 3.27 | −0.51 2.89 −1.44 | 0.14 | −0.02 |
| Se82 | 3.43 | 0.59 −2.64 2.11 | 0.10 | 0.00 |
| Se77 | 3.45 | 3.23 −0.89 −0.84 | 0.05 | 0.00 |
| Se80 | 3.49 | −2.16 −2.63 −0.76 | 0.04 | 0.00 |
| O25 | 3.66 | −0.35 3.13 1.85 | 0.09 | −0.01 |
| Se81 | 3.80 | −1.41 2.18 2.78 | 0.03 | 0.00 |
| O42 | 5.75 | −4.25 2.59 −2.88 | 0.57 | −0.07 |

VASP's levels round the last filled one were these, in eV.

```
 spin component 1
 k-point     1 :       0.2300    0.3120    0.3330
  band No.  band energies     occupation
    466       3.9292      1.00000
    467       3.9329      1.00000
    468       3.9538      1.00000
    469       3.9748      1.00000
    470       3.9900      1.00000
    471       3.9974      1.00000
    472       5.3777      0.00000
    473       5.5771      0.00000
    474       5.7567      0.00000
    475       5.9900      0.00000
    476       6.0281      0.00000
    477       6.0639      0.00000
 spin component 2
 k-point     1 :       0.2300    0.3120    0.3330
  band No.  band energies     occupation
    411       1.1871      1.00000
    412       1.2363      1.00000
    413       1.2605      1.00000
    414       1.3086      1.00000
    415       1.4214      1.00000
    416       4.8758      1.00000
    417       5.5922      0.00000
    418       5.7624      0.00000
    419       5.9576      0.00000
    420       6.0411      0.00000
    421       6.0748      0.00000
    422       6.1530      0.00000
```

The mean potential at the atoms differs from the perfect cell's so that −0.048 eV is added to each, and the perfect cell's highest filled level, 3.888 eV, is taken away. The shares are from VASP's projections on the atoms.

| Spin | Band | Level (eV) | Filling | Atoms spanned | Largest shares |
|---|---|---|---|---|---|
| up | 471 | 0.06 | 1.00 | 1.1 | Eu118 96% |
| up | 472 | 1.44 | 0.00 | 13.1 | Cd109 23%, Se88 8%, O42 6% |
| down | 416 | 0.94 | 1.00 | 8.2 | Cd109 29%, Se88 13%, O42 10% |
| down | 417 | 1.66 | 0.00 | 24.8 | Cd106 12%, Cd107 11%, Se75 4% |

VASP's potentials at the atoms were these, in eV.

```
       1 -76.4128       2 -76.0025       3 -76.3816       4 -76.2751       5 -76.1917
       6 -76.4591       7 -75.9698       8 -75.9223       9 -75.9357      10 -76.4067
      11 -76.1042      12 -76.2351      13 -76.3048      14 -76.2322      15 -76.1952
      16 -76.2688      17 -76.0810      18 -76.1837      19 -76.0713      20 -76.1685
      21 -76.0723      22 -76.1354      23 -76.1054      24 -76.0066      25 -76.1305
      26 -76.2522      27 -76.2409      28 -76.0636      29 -75.8689      30 -76.2675
      31 -76.0175      32 -76.3228      33 -75.8636      34 -76.1322      35 -76.0822
      36 -75.8865      37 -76.2643      38 -76.3138      39 -76.0535      40 -76.2137
      41 -76.2479      42 -75.7315      43 -76.2456      44 -76.2668      45 -76.2619
      46 -76.1877      47 -76.1674      48 -76.1051      49 -75.9560      50 -76.0218
      51 -75.8960      52 -76.1752      53 -75.9359      54 -75.9425      55 -76.0450
      56 -76.0444      57 -75.9512      58 -76.2342      59 -76.2304      60 -76.2159
      61 -76.0645      62 -76.1978      63 -76.2705      64 -76.2495      65 -76.0988
      66 -76.1193      67 -76.1161      68 -75.5474      69 -76.2500      70 -76.1605
      71 -76.1823      72 -76.1254      73 -62.4774      74 -62.5644      75 -62.5787
      76 -62.6890      77 -62.5455      78 -62.4322      79 -62.4832      80 -62.2162
      81 -62.4637      82 -62.4476      83 -62.5539      84 -62.5052      85 -62.6374
      86 -62.4484      87 -62.2951      88 -62.0614      89 -62.2857      90 -62.5493
      91 -62.2375      92 -62.5174      93 -62.3795      94 -62.4530      95 -62.4930
      96 -62.3606      97 -41.1242      98 -41.0050      99 -40.9467     100 -41.0663
     101 -40.8179     102 -41.0859     103 -40.7938     104 -41.1854     105 -41.0368
     106 -43.3917     107 -43.3813     108 -43.1252     109 -42.8659     110 -43.2011
     111 -43.2462     112 -43.2928     113 -42.1457     114 -42.3083     115 -42.3115
     116 -42.1193     117 -42.1820     118 -41.9559     119 -42.1059     120 -42.0423
```

The point-charge model gives +0.186 eV for the images. Beyond 5.14 Å the 80 far atoms' potentials differ from the model's by −0.101 V, with a scatter of 0.143 V. So E_corr = 0.186 − (−1)(−0.101) = +0.085 eV.

E_defect − E_perfect = −1543.9079 − (−1549.5052) = 5.597 eV.

With the second sampling of k the same atoms gave this.

```
   1 F= -.15438785E+04 E0= -.15438785E+04  d E =-.665703E-22  mag=    55.0002
```

There the difference is −1543.8785 − (−1549.4727) = 5.594 eV. The error bar is √(0.003² + 0.143² + 0.006²), which is rounded to 0.15 eV.

Against the pure elements, with E_F = 0, E_f = 5.597 + (0.085) − (−14.833) + (−19.718) + (−1)(3.875) = −3.08 ± 0.15 eV. It becomes −3.08 − (−5.95) + (−1.23) = 1.64 eV when fixed by the rival phases.

##### Its transition levels

Its lowest states cross where E_F = (−3.08 − (−4.70))/1 = 1.63 eV, from 0 to −1. This leaves out charges +1 and +2, for which no run reached a usable energy, and which could add a level or replace one.

#### The Sr-on-Se antisite, on site Se5

##### Charge −1

VASP printed this energy after each step of the relaxation, in eV, and then these last iterations.

```
   1 F= -.15345889E+04 E0= -.15345889E+04  d E =-.894636E-15  mag=    55.0002
   1 F= -.15445232E+04 E0= -.15445232E+04  d E =-.406586E-06  mag=    55.0000
   1 F= -.15469583E+04 E0= -.15469583E+04  d E =-.180452E-35  mag=    55.0000
   1 F= -.15468919E+04 E0= -.15468919E+04  d E =-.146731E-14  mag=    54.9995
   1 F= -.15492741E+04 E0= -.15492741E+04  d E =-.912096E-23  mag=    55.0000
   1 F= -.15491274E+04 E0= -.15491274E+04  d E =-.277990E-14  mag=    55.0000
   1 F= -.15496407E+04 E0= -.15496407E+04  d E =-.636091E-20  mag=    54.9990
   1 F= -.15494792E+04 E0= -.15494792E+04  d E =-.109148E-35  mag=    55.0000
   1 F= -.15498354E+04 E0= -.15498354E+04  d E =-.447552E-17  mag=    55.0000
   1 F= -.15496614E+04 E0= -.15496614E+04  d E =-.920919E-13  mag=    55.0000
   1 F= -.15499079E+04 E0= -.15499079E+04  d E =-.739171E-26  mag=    55.0000
   1 F= -.15498570E+04 E0= -.15498570E+04  d E =-.191140E-15  mag=    55.0000
   1 F= -.15499373E+04 E0= -.15499373E+04  d E =-.572279E-17  mag=    55.0000
   1 F= -.15498971E+04 E0= -.15498971E+04  d E =-.166971E-17  mag=    55.0000
   1 F= -.15499477E+04 E0= -.15499477E+04  d E =-.995692E-19  mag=    55.0000
   1 F= -.15499355E+04 E0= -.15499355E+04  d E =-.968006E-15  mag=    55.0000
   1 F= -.15499460E+04 E0= -.15499460E+04  d E =-.489686E-19  mag=    55.0000
   1 F= -.15499070E+04 E0= -.15499070E+04  d E =-.899657E-14  mag=    55.0000
   1 F= -.15499528E+04 E0= -.15499528E+04  d E =-.397495E-13  mag=    55.0000
   1 F= -.15499447E+04 E0= -.15499447E+04  d E =-.598870E-12  mag=    55.0000
   1 F= -.15499520E+04 E0= -.15499520E+04  d E =-.252580E-16  mag=    55.0000
   1 F= -.15499283E+04 E0= -.15499283E+04  d E =-.323393E-13  mag=    55.0000
   1 F= -.15499528E+04 E0= -.15499528E+04  d E =-.425986E-11  mag=    55.0000

       N       E                     dE             d eps       ncg     rms          rms(c)
...
DAV:  20    -0.154996561951E+04    0.11142E-01   -0.10799E-02  3300   0.539E-01    0.402E+00
DAV:  21    -0.154995816253E+04    0.74570E-02   -0.10788E-02  3300   0.528E-01    0.222E+00
DAV:  22    -0.154995421322E+04    0.39493E-02   -0.99314E-03  3255   0.522E-01    0.185E+00
DAV:  23    -0.154995319157E+04    0.10217E-02   -0.67750E-03  3090   0.345E-01    0.143E+00
DAV:  24    -0.154995289778E+04    0.29379E-03   -0.21178E-03  1785   0.192E-01    0.132E+00
DAV:  25    -0.154995282058E+04    0.77202E-04   -0.82773E-04  1485   0.145E-01
   1 F= -.15499528E+04 E0= -.15499528E+04  d E =-.425986E-11  mag=    55.0000

  free  energy   TOTEN  =     -1549.95282058 eV
  energy  without entropy=    -1549.95282058  energy(sigma->0) =    -1549.95282058
```

It has 1 hole more than the nominal charges would give. It started from the perfect crystal's positions, with the bonds round one or two ions bent to hold the extra charge, slightly shaken. In 23 steps F fell by 15.36 eV, E0 ended at −1549.9528 eV, and the largest force ended at 0.194 eV/Å. The cell's moment is 55.00 μB, against 56.00 without the defect. The last 20 of those steps, a run of their own, and the second sampling of k took 261 min of wall time on 60 CPU cores.

Its atoms are O 1 to 72, Se 73 to 95, Sr 96 to 104, Cd 105 to 112 and Eu 113 to 120. These are the relaxed atoms nearest to the defect, and any others that moved far, with the moments that VASP found in their spheres.

| Atom | From the defect (Å) | Offset x, y, z (Å) | Moved (Å) | Moment (μB) |
|---|---|---|---|---|
| Sr96 (the defect's) | 0.00 | 0.00 0.00 0.00 | 0.50 | 0.00 |
| O13 | 2.34 | 1.31 0.47 −1.87 | 0.46 | −0.01 |
| O72 | 2.34 | 1.41 −0.70 1.73 | 0.65 | −0.03 |
| O71 | 2.40 | 0.39 −2.31 −0.50 | 0.47 | −0.07 |
| O21 | 2.62 | −1.05 1.22 2.06 | 0.12 | 0.00 |
| O28 | 2.76 | −2.06 −1.44 1.14 | 0.15 | −0.01 |
| O2 | 2.80 | −2.42 −0.53 −1.31 | 0.24 | −0.01 |
| O22 | 3.18 | −1.81 2.59 −0.37 | 0.11 | 0.00 |
| Cd107 | 3.27 | −3.12 0.65 0.76 | 0.23 | 0.00 |
| Eu116 | 3.41 | 1.14 −2.85 1.50 | 0.15 | 5.86 |
| Sr103 | 3.48 | 0.15 2.61 −2.29 | 0.23 | 0.00 |
| O15 | 3.52 | 1.03 3.37 −0.04 | 0.09 | −0.01 |
| Se83 | 3.64 | −0.07 1.07 3.47 | 0.09 | 0.00 |
| Eu118 | 3.70 | −1.82 −3.10 −0.84 | 0.15 | 6.64 |
| Eu113 | 3.71 | 1.53 −2.17 −2.59 | 0.36 | 6.63 |
| O63 | 4.99 | 2.04 −2.46 3.83 | 0.62 | −0.02 |
| O26 | 7.53 | 3.66 −3.17 5.77 | 0.34 | −0.01 |

VASP's levels round the last filled one were these, in eV.

```
 spin component 1
 k-point     1 :       0.2300    0.3120    0.3330
  band No.  band energies     occupation
    469       4.0361      1.00000
    470       4.0546      1.00000
    471       4.0671      1.00000
    472       4.1090      1.00000
    473       4.1177      1.00000
    474       4.1963      1.00000
    475       4.5466      0.00000
    476       5.4867      0.00000
    477       5.5853      0.00000
    478       5.6924      0.00000
    479       5.8167      0.00000
    480       5.9501      0.00000
 spin component 2
 k-point     1 :       0.2300    0.3120    0.3330
  band No.  band energies     occupation
    414       1.4709      1.00000
    415       1.6397      1.00000
    416       1.8135      1.00000
    417       1.8407      1.00000
    418       2.0006      1.00000
    419       2.1540      1.00000
    420       5.5038      0.00000
    421       5.6025      0.00000
    422       5.7223      0.00000
    423       5.8395      0.00000
    424       5.9659      0.00000
    425       6.0761      0.00000
```

The mean potential at the atoms differs from the perfect cell's so that +0.021 eV is added to each, and the perfect cell's highest filled level, 3.888 eV, is taken away. The shares are from VASP's projections on the atoms.

| Spin | Band | Level (eV) | Filling | Atoms spanned | Largest shares |
|---|---|---|---|---|---|
| up | 469 | 0.17 | 1.00 | 1 | Eu113 99% |
| up | 470 | 0.19 | 1.00 | 1 | Eu113 98% |
| up | 471 | 0.20 | 1.00 | 1 | Eu113 98% |
| up | 472 | 0.24 | 1.00 | 1.1 | Eu113 96% |
| up | 473 | 0.25 | 1.00 | 1.2 | Eu113 92%, Eu118 7% |
| up | 474 | 0.33 | 1.00 | 1.1 | Eu113 96% |
| up | 475 | 0.68 | 0.00 | 1.1 | Eu116 95% |
| down | 419 | −1.71 | 1.00 | 2.3 | O13 64%, O4 8%, Se74 7% |
| down | 420 | 1.64 | 0.00 | 19.9 | Cd110 16%, Cd109 10%, Se85 5% |

VASP's potentials at the atoms were these, in eV.

```
       1 -76.2931       2 -76.3554       3 -76.2714       4 -75.8214       5 -76.1760
       6 -76.2738       7 -76.3431       8 -76.3384       9 -76.3047      10 -76.0415
      11 -76.4593      12 -76.2848      13 -73.5284      14 -76.1932      15 -76.2061
      16 -76.3083      17 -76.1113      18 -76.2337      19 -76.1587      20 -76.2039
      21 -76.2456      22 -76.2085      23 -76.2502      24 -76.1639      25 -76.2463
      26 -76.2229      27 -76.2761      28 -76.4219      29 -76.0362      30 -76.3619
      31 -76.2124      32 -76.2764      33 -76.1885      34 -76.2609      35 -76.2401
      36 -76.0924      37 -76.4492      38 -76.3132      39 -76.3308      40 -76.3569
      41 -76.2739      42 -76.4279      43 -76.2238      44 -76.1525      45 -76.1145
      46 -76.4971      47 -76.2615      48 -76.2354      49 -76.2933      50 -76.2338
      51 -76.1964      52 -76.2125      53 -76.0792      54 -76.2432      55 -76.1694
      56 -76.1914      57 -76.0977      58 -76.2965      59 -76.1286      60 -76.0707
      61 -76.1869      62 -76.1115      63 -76.0785      64 -76.2948      65 -76.1772
      66 -76.2735      67 -75.8184      68 -76.1992      69 -76.1667      70 -76.2706
      71 -73.7144      72 -73.8093      73 -62.6037      74 -62.2059      75 -62.5645
      76 -62.5915      77 -62.5155      78 -62.5228      79 -62.5633      80 -62.6150
      81 -62.5840      82 -62.4893      83 -62.5579      84 -62.5064      85 -62.6399
      86 -62.5757      87 -62.6075      88 -62.5387      89 -62.5746      90 -62.4853
      91 -62.4534      92 -62.4975      93 -62.5670      94 -62.4863      95 -62.5108
      96 -40.2300      97 -41.0729      98 -41.0149      99 -41.2338     100 -41.2285
     101 -41.1286     102 -41.0698     103 -40.8778     104 -41.2008     105 -42.8934
     106 -43.3101     107 -43.5727     108 -43.1815     109 -43.4147     110 -43.4823
     111 -43.2996     112 -42.7890     113 -41.8367     114 -42.3587     115 -42.2726
     116 -47.9638     117 -42.2893     118 -42.0833     119 -42.2990     120 -42.2075
```

Eu116, 3.4 Å away, lies 6.0 V from the far atoms' median, and its moment has gone from 6.64 to 5.86 μB, so it holds a carrier. So the alignment leaves out O25.

The point-charge model gives +0.186 eV for the images. Beyond 5.14 Å the 80 remaining far atoms' potentials differ from the model's by −0.005 V, with a scatter of 0.089 V. So E_corr = 0.186 − (−1)(−0.005) = +0.181 eV.

E_defect − E_perfect = −1549.9528 − (−1549.5052) = −0.448 eV.

With the second sampling of k the same atoms gave this.

```
   1 F= -.15499016E+04 E0= -.15499016E+04  d E =-.458302E-19  mag=    54.9998
```

There the difference is −1549.9016 − (−1549.4727) = −0.429 eV. The error bar is √(0.019² + 0.089² + 0.006²), which is rounded to 0.09 eV.

Against the pure elements, with E_F = 0, E_f = −0.448 + (0.181) − (−14.833) + (−14.159) + (−1)(3.875) = −3.47 ± 0.09 eV. It becomes −3.47 − (−5.95) + (−0.11) = 2.37 eV when fixed by the rival phases.

##### Charge −2

VASP printed this energy after each step of the relaxation, in eV, and then these last iterations.

```
   1 F= -.15295709E+04 E0= -.15295709E+04  d E =-.109028E-15  mag=    56.0000
   1 F= -.15406384E+04 E0= -.15406384E+04  d E =-.154064E+04  mag=    56.0000
   2 F= -.15429928E+04 E0= -.15429928E+04  d E =-.154299E+04  mag=    56.0000
   3 F= -.15439539E+04 E0= -.15439539E+04  d E =-.154395E+04  mag=    56.0000
   4 F= -.15442882E+04 E0= -.15442882E+04  d E =-.154429E+04  mag=    56.0000
   5 F= -.15442565E+04 E0= -.15442565E+04  d E =-.154426E+04  mag=    56.0000
   6 F= -.15447752E+04 E0= -.15447752E+04  d E =-.154478E+04  mag=    56.0000
   7 F= -.15447358E+04 E0= -.15447358E+04  d E =-.154474E+04  mag=    56.0000
   8 F= -.15450303E+04 E0= -.15450303E+04  d E =-.154503E+04  mag=    56.0000
   9 F= -.15449881E+04 E0= -.15449881E+04  d E =-.154499E+04  mag=    56.0000
  10 F= -.15451657E+04 E0= -.15451657E+04  d E =-.154517E+04  mag=    56.0000
  11 F= -.15451093E+04 E0= -.15451093E+04  d E =-.154511E+04  mag=    56.0000
  12 F= -.15452205E+04 E0= -.15452205E+04  d E =-.154522E+04  mag=    56.0000
  13 F= -.15451874E+04 E0= -.15451874E+04  d E =-.154519E+04  mag=    56.0000
  14 F= -.15452465E+04 E0= -.15452465E+04  d E =-.154525E+04  mag=    56.0000
  15 F= -.15452325E+04 E0= -.15452325E+04  d E =-.154523E+04  mag=    56.0000
  16 F= -.15452550E+04 E0= -.15452550E+04  d E =-.154525E+04  mag=    56.0000
  17 F= -.15452225E+04 E0= -.15452225E+04  d E =-.154522E+04  mag=    56.0000
  18 F= -.15452602E+04 E0= -.15452602E+04  d E =-.154526E+04  mag=    56.0000
  19 F= -.15452562E+04 E0= -.15452562E+04  d E =-.154526E+04  mag=    56.0000
  20 F= -.15452627E+04 E0= -.15452627E+04  d E =-.154526E+04  mag=    56.0000
  21 F= -.15452531E+04 E0= -.15452531E+04  d E =-.154525E+04  mag=    56.0000
  22 F= -.15452627E+04 E0= -.15452627E+04  d E =-.154526E+04  mag=    56.0000
  23 F= -.15452435E+04 E0= -.15452435E+04  d E =-.154524E+04  mag=    56.0000
  24 F= -.15452623E+04 E0= -.15452623E+04  d E =-.154526E+04  mag=    56.0000
  25 F= -.15452233E+04 E0= -.15452233E+04  d E =-.154522E+04  mag=    56.0000
   1 F= -.15452633E+04 E0= -.15452633E+04  d E =-.206859E-16  mag=    56.0000

       N       E                     dE             d eps       ncg     rms          rms(c)
...
DAV:  12    -0.154527435974E+04    0.94603E-02   -0.23794E-02  3304   0.639E-01    0.107E+00
DAV:  13    -0.154526834367E+04    0.60161E-02   -0.85799E-03  2888   0.496E-01    0.709E-01
DAV:  14    -0.154526427731E+04    0.40664E-02   -0.57317E-03  2408   0.436E-01    0.521E-01
DAV:  15    -0.154526351247E+04    0.76483E-03   -0.92025E-03  2792   0.307E-01    0.469E-01
DAV:  16    -0.154526347748E+04    0.34987E-04   -0.25538E-03  1680   0.192E-01    0.813E-01
DAV:  17    -0.154526330915E+04    0.16833E-03   -0.33477E-04  1256   0.172E-01
   1 F= -.15452633E+04 E0= -.15452633E+04  d E =-.206859E-16  mag=    56.0000

  free  energy   TOTEN  =     -1545.26330915 eV
  energy  without entropy=    -1545.26330915  energy(sigma->0) =    -1545.26330915
```

At this charge every ion could keep its nominal one. It started from the perfect crystal's positions, slightly shaken. In 27 steps F fell by 15.69 eV, E0 ended at −1545.2633 eV, and the largest force ended at 0.153 eV/Å. The cell's moment is 56.00 μB, against 56.00 without the defect. The relaxation and the second sampling of k took 238 min of wall time on 16 CPU cores.

Its atoms are O 1 to 72, Se 73 to 95, Sr 96 to 104, Cd 105 to 112 and Eu 113 to 120. These are the relaxed atoms nearest to the defect, and any others that moved far, with the moments that VASP found in their spheres.

| Atom | From the defect (Å) | Offset x, y, z (Å) | Moved (Å) | Moment (μB) |
|---|---|---|---|---|
| Sr96 (the defect's) | 0.00 | 0.00 0.00 0.00 | 0.49 | 0.00 |
| O72 | 2.30 | 1.38 −0.51 1.77 | 0.66 | −0.02 |
| O71 | 2.35 | 0.31 −2.24 −0.64 | 0.37 | −0.07 |
| O13 | 2.36 | 1.31 0.53 −1.90 | 0.47 | −0.01 |
| O21 | 2.62 | −1.05 1.26 2.05 | 0.13 | 0.00 |
| O28 | 2.77 | −2.09 −1.41 1.15 | 0.17 | −0.01 |
| O2 | 2.85 | −2.49 −0.50 −1.30 | 0.20 | −0.01 |
| O22 | 3.20 | −1.82 2.60 −0.39 | 0.11 | 0.00 |
| Cd107 | 3.28 | −3.11 0.69 0.78 | 0.24 | 0.00 |
| Eu116 | 3.42 | 1.14 −2.85 1.50 | 0.14 | 6.63 |
| Sr103 | 3.50 | 0.13 2.63 −2.30 | 0.22 | 0.00 |
| O15 | 3.57 | 1.04 3.42 −0.07 | 0.09 | −0.01 |
| Se83 | 3.62 | −0.06 1.09 3.45 | 0.09 | 0.00 |
| Eu118 | 3.67 | −1.82 −3.08 −0.83 | 0.17 | 6.64 |
| Eu113 | 3.70 | 1.52 −2.15 −2.60 | 0.37 | 6.64 |
| O6 | 4.73 | 2.67 3.01 −2.49 | 0.30 | 0.00 |
| O63 | 5.02 | 2.07 −2.40 3.90 | 0.62 | −0.02 |
| O26 | 7.55 | 3.74 −3.14 5.76 | 0.42 | −0.01 |

VASP's levels round the last filled one were these, in eV.

```
 spin component 1
 k-point     1 :       0.2300    0.3120    0.3330
  band No.  band energies     occupation
    470       4.5897      1.00000
    471       4.6031      1.00000
    472       4.6191      1.00000
    473       4.6307      1.00000
    474       4.7113      1.00000
    475       4.7238      1.00000
    476       5.4060      0.00000
    477       5.5938      0.00000
    478       5.6653      0.00000
    479       5.7836      0.00000
    480       5.8866      0.00000
    481       6.0342      0.00000
 spin component 2
 k-point     1 :       0.2300    0.3120    0.3330
  band No.  band energies     occupation
    414       1.8247      1.00000
    415       1.9099      1.00000
    416       2.0204      1.00000
    417       2.2086      1.00000
    418       2.2584      1.00000
    419       2.4713      1.00000
    420       5.4218      0.00000
    421       5.6076      0.00000
    422       5.6933      0.00000
    423       5.8050      0.00000
    424       5.9048      0.00000
    425       6.0545      0.00000
```

The mean potential at the atoms differs from the perfect cell's so that −0.019 eV is added to each, and the perfect cell's highest filled level, 3.888 eV, is taken away. The shares are from VASP's projections on the atoms.

| Spin | Band | Level (eV) | Filling | Atoms spanned | Largest shares |
|---|---|---|---|---|---|
| up | 470 | 0.68 | 1.00 | 1 | Eu116 99% |
| up | 471 | 0.70 | 1.00 | 1 | Eu116 98% |
| up | 472 | 0.71 | 1.00 | 1.1 | Eu116 93%, Eu113 4% |
| up | 473 | 0.72 | 1.00 | 1 | Eu116 98% |
| up | 474 | 0.80 | 1.00 | 1.1 | Eu116 95% |
| up | 475 | 0.82 | 1.00 | 1.1 | Eu116 95% |
| up | 476 | 1.50 | 0.00 | 20.5 | Cd110 16%, Cd109 9%, Se85 5% |
| down | 419 | −1.44 | 1.00 | 2.1 | O72 68%, O71 9%, Se83 5% |
| down | 420 | 1.52 | 0.00 | 19.3 | Cd110 17%, Cd109 9%, Se85 5% |

VASP's potentials at the atoms were these, in eV.

```
       1 -76.3038       2 -76.3781       3 -76.2848       4 -75.8383       5 -76.2409
       6 -76.2735       7 -76.3453       8 -76.4167       9 -76.4007      10 -76.0406
      11 -76.4715      12 -76.2469      13 -73.4931      14 -76.1389      15 -76.2209
      16 -76.3973      17 -76.1637      18 -76.0075      19 -76.2336      20 -76.0646
      21 -76.1739      22 -76.1851      23 -76.3119      24 -76.2239      25 -76.1528
      26 -76.1978      27 -76.3767      28 -76.3619      29 -75.9713      30 -76.2844
      31 -76.2337      32 -76.2642      33 -76.2525      34 -76.3553      35 -76.3593
      36 -76.2176      37 -76.5450      38 -76.3689      39 -76.4388      40 -76.3790
      41 -76.2512      42 -76.4874      43 -76.3166      44 -76.0860      45 -76.0148
      46 -76.5483      47 -76.3514      48 -76.3428      49 -76.3931      50 -76.2547
      51 -76.2042      52 -76.2156      53 -76.1639      54 -76.3411      55 -76.1411
      56 -76.3132      57 -76.2445      58 -76.3944      59 -76.1588      60 -76.0938
      61 -76.2820      62 -76.1943      63 -75.9679      64 -76.3946      65 -76.1813
      66 -76.4102      67 -75.8515      68 -76.2137      69 -76.1482      70 -76.1378
      71 -73.1329      72 -73.3097      73 -62.6961      74 -62.2375      75 -62.6220
      76 -62.5918      77 -62.5217      78 -62.5399      79 -62.6595      80 -62.5959
      81 -62.5204      82 -62.4671      83 -62.4644      84 -62.5351      85 -62.6833
      86 -62.6682      87 -62.6812      88 -62.6539      89 -62.6629      90 -62.4613
      91 -62.3196      92 -62.6089      93 -62.6746      94 -62.5776      95 -62.6645
      96 -39.9245      97 -41.0899      98 -40.9334      99 -41.2938     100 -41.2418
     101 -41.2520     102 -41.1743     103 -40.8861     104 -41.2438     105 -42.8758
     106 -43.3085     107 -43.6044     108 -43.2810     109 -43.5275     110 -43.5938
     111 -43.4161     112 -42.6655     113 -41.6100     114 -42.3943     115 -42.2347
     116 -41.2902     117 -42.3966     118 -41.9103     119 -42.3877     120 -42.3075
```

The point-charge model gives +0.744 eV for the images. Beyond 5.14 Å the 81 far atoms' potentials differ from the model's by −0.006 V, with a scatter of 0.099 V. So E_corr = 0.744 − (−2)(−0.006) = +0.732 eV.

E_defect − E_perfect = −1545.2633 − (−1549.5052) = 4.242 eV.

With the second sampling of k the same atoms gave this.

```
   1 F= -.15452457E+04 E0= -.15452457E+04  d E =-.630650E-25  mag=    56.0007
```

There the difference is −1545.2457 − (−1549.4727) = 4.227 eV. The error bar is √(0.015² + 0.198² + 0.006²), which is rounded to 0.20 eV.

Against the pure elements, with E_F = 0, E_f = 4.242 + (0.732) − (−14.833) + (−14.159) + (−2)(3.875) = −2.10 ± 0.20 eV. It becomes −2.10 − (−5.95) + (−0.11) = 3.73 eV when fixed by the rival phases.

##### Its transition levels

Its lowest states cross where E_F = (−2.10 − (−3.47))/1 = 1.37 eV, from −1 to −2. This leaves out charge 0, for which no run reached a usable energy, and which could add a level or replace one.

#### The Eu vacancy, on site Eu3

##### Charge −2

VASP printed this energy after each step of the relaxation, in eV, and then these last iterations.

```
   1 F= -.14967109E+04 E0= -.14967109E+04  d E =-.174211E-11  mag=    49.0000
   1 F= -.14968022E+04 E0= -.14968022E+04  d E =-.149680E+04  mag=    49.0000
   2 F= -.14973205E+04 E0= -.14973205E+04  d E =-.149732E+04  mag=    49.0000
   3 F= -.14968583E+04 E0= -.14968583E+04  d E =-.149686E+04  mag=    49.0000
   4 F= -.14976859E+04 E0= -.14976859E+04  d E =-.149769E+04  mag=    49.0000
   5 F= -.14975385E+04 E0= -.14975385E+04  d E =-.149754E+04  mag=    49.0000
   6 F= -.14977738E+04 E0= -.14977738E+04  d E =-.149777E+04  mag=    49.0000
   7 F= -.14977316E+04 E0= -.14977316E+04  d E =-.149773E+04  mag=    49.0000
   8 F= -.14978471E+04 E0= -.14978471E+04  d E =-.149785E+04  mag=    49.0000
   9 F= -.14977754E+04 E0= -.14977754E+04  d E =-.149778E+04  mag=    49.0000
  10 F= -.14978689E+04 E0= -.14978689E+04  d E =-.149787E+04  mag=    49.0000
  11 F= -.14978542E+04 E0= -.14978542E+04  d E =-.149785E+04  mag=    49.0000
  12 F= -.14978658E+04 E0= -.14978658E+04  d E =-.149787E+04  mag=    49.0000
  13 F= -.14978517E+04 E0= -.14978517E+04  d E =-.149785E+04  mag=    49.0000
  14 F= -.14978685E+04 E0= -.14978685E+04  d E =-.149787E+04  mag=    49.0000
  15 F= -.14978306E+04 E0= -.14978306E+04  d E =-.149783E+04  mag=    49.0000
  16 F= -.14978713E+04 E0= -.14978713E+04  d E =-.149787E+04  mag=    49.0000
  17 F= -.14978675E+04 E0= -.14978675E+04  d E =-.149787E+04  mag=    49.0000
   1 F= -.14978677E+04 E0= -.14978677E+04  d E =-.848298E-16  mag=    49.0000

       N       E                     dE             d eps       ncg     rms          rms(c)
DAV:   1    -0.149786762862E+04   -0.14979E+04   -0.23067E-04  1216   0.218E-01    0.395E-02
DAV:   2    -0.149786767096E+04   -0.42339E-04   -0.47939E-04  1304   0.153E-01    0.773E-02
DAV:   3    -0.149786768651E+04   -0.15558E-04   -0.19927E-04  1120   0.791E-02    0.654E-02
DAV:   4    -0.149786770501E+04   -0.18495E-04   -0.14878E-04  1112   0.109E-01
   1 F= -.14978677E+04 E0= -.14978677E+04  d E =-.848298E-16  mag=    49.0000

  free  energy   TOTEN  =     -1497.86770501 eV
  energy  without entropy=    -1497.86770501  energy(sigma->0) =    -1497.86770501
```

At this charge every ion could keep its nominal one. It started from the perfect crystal's positions, slightly shaken. In 19 steps F fell by 1.16 eV, E0 ended at −1497.8677 eV, and the largest force ended at 0.283 eV/Å. The cell's moment is 49.00 μB, against 56.00 without the defect. The relaxation and the second sampling of k took 100 min of wall time on 16 CPU cores.

Its atoms are O 1 to 72, Se 73 to 96, Sr 97 to 104, Cd 105 to 112 and Eu 113 to 119. These are the relaxed atoms nearest to the defect, and any others that moved far, with the moments that VASP found in their spheres.

| Atom | From the defect (Å) | Offset x, y, z (Å) | Moved (Å) | Moment (μB) |
|---|---|---|---|---|
| O31 | 2.41 | 1.64 1.48 0.96 | 0.05 | −0.01 |
| O70 | 2.63 | −1.07 −0.88 −2.24 | 0.11 | −0.01 |
| O69 | 2.70 | −0.43 −2.61 0.55 | 0.26 | 0.00 |
| O1 | 2.76 | −2.73 −0.16 0.38 | 0.19 | 0.00 |
| O30 | 2.81 | −1.45 2.34 −0.60 | 0.28 | 0.00 |
| O63 | 2.81 | 2.06 −0.01 −1.91 | 0.22 | −0.01 |
| O32 | 2.91 | 0.86 −1.25 2.48 | 0.22 | −0.02 |
| Se75 | 3.26 | −1.12 2.07 2.26 | 0.09 | 0.00 |
| Se76 | 3.31 | 0.78 −2.75 1.68 | 0.04 | 0.00 |
| Se84 | 3.39 | −0.41 2.82 −1.83 | 0.11 | 0.00 |
| O26 | 3.50 | 3.25 −1.26 0.22 | 0.15 | −0.01 |
| Se82 | 3.63 | −2.53 −0.11 −2.59 | 0.03 | 0.00 |
| Sr104 | 3.79 | −2.10 −2.95 −1.11 | 0.16 | 0.00 |
| Eu116 | 3.82 | 2.97 0.00 2.41 | 0.13 | 6.64 |

VASP's levels round the last filled one were these, in eV.

```
 spin component 1
 k-point     1 :       0.2300    0.3120    0.3330
  band No.  band energies     occupation
    456       3.7069      1.00000
    457       3.7080      1.00000
    458       3.7166      1.00000
    459       3.7398      1.00000
    460       3.7738      1.00000
    461       3.7915      1.00000
    462       5.4306      0.00000
    463       5.5337      0.00000
    464       5.5994      0.00000
    465       5.7091      0.00000
    466       5.9000      0.00000
    467       5.9716      0.00000
 spin component 2
 k-point     1 :       0.2300    0.3120    0.3330
  band No.  band energies     occupation
    407       1.0729      1.00000
    408       1.0999      1.00000
    409       1.1384      1.00000
    410       1.1802      1.00000
    411       1.3282      1.00000
    412       1.3775      1.00000
    413       5.4490      0.00000
    414       5.5545      0.00000
    415       5.6160      0.00000
    416       5.7280      0.00000
    417       5.9318      0.00000
    418       5.9933      0.00000
```

The mean potential at the atoms differs from the perfect cell's so that +0.125 eV is added to each, and the perfect cell's highest filled level, 3.888 eV, is taken away. The shares are from VASP's projections on the atoms.

| Spin | Band | Level (eV) | Filling | Atoms spanned | Largest shares |
|---|---|---|---|---|---|
| up | 461 | 0.03 | 1.00 | 1.1 | Eu115 97% |
| up | 462 | 1.67 | 0.00 | 28.9 | Cd109 12%, Cd110 8%, Se87 5% |
| down | 412 | −2.39 | 1.00 | 13.4 | O31 12%, O63 12%, O41 10% |
| down | 413 | 1.69 | 0.00 | 26.9 | Cd109 13%, Cd110 8%, Se87 5% |

VASP's potentials at the atoms were these, in eV.

```
       1 -76.1307       2 -76.4895       3 -76.2314       4 -76.4553       5 -76.4610
       6 -76.1501       7 -76.4383       8 -76.4023       9 -76.3807      10 -76.5400
      11 -76.3820      12 -76.2488      13 -76.3057      14 -76.3391      15 -76.3461
      16 -76.3830      17 -75.9988      18 -76.2447      19 -76.2586      20 -76.0430
      21 -75.9591      22 -76.3992      23 -76.3266      24 -76.3054      25 -76.2417
      26 -76.0698      27 -76.4797      28 -76.2738      29 -76.3111      30 -75.9160
      31 -75.6827      32 -75.9767      33 -76.3972      34 -76.3906      35 -76.4181
      36 -76.3275      37 -76.5129      38 -76.1663      39 -76.5815      40 -76.2007
      41 -76.1369      42 -76.6088      43 -76.4293      44 -76.3423      45 -76.4019
      46 -76.2819      47 -76.3848      48 -76.4034      49 -76.4604      50 -76.4122
      51 -76.3818      52 -76.4571      53 -76.2933      54 -76.3730      55 -76.0249
      56 -76.3548      57 -76.2620      58 -76.4489      59 -76.2091      60 -76.1527
      61 -76.3509      62 -76.4810      63 -75.9360      64 -76.4468      65 -76.2862
      66 -76.4624      67 -76.3067      68 -76.4590      69 -75.7470      70 -75.8801
      71 -76.3614      72 -76.1679      73 -62.7236      74 -62.7452      75 -62.4067
      76 -62.2882      77 -62.6071      78 -62.7409      79 -62.6312      80 -62.6587
      81 -62.5984      82 -62.3979      83 -62.3572      84 -62.3632      85 -62.5269
      86 -62.3484      87 -62.7713      88 -62.8397      89 -62.7079      90 -62.7611
      91 -62.6829      92 -62.6176      93 -62.6657      94 -62.6700      95 -62.7625
      96 -62.7045      97 -41.1820      98 -41.1214      99 -41.3456     100 -41.2755
     101 -41.3401     102 -41.1656     103 -41.3194     104 -41.1458     105 -43.4077
     106 -43.2817     107 -43.4538     108 -43.5328     109 -43.5454     110 -43.4490
     111 -43.4929     112 -43.2491     113 -42.5297     114 -42.3579     115 -42.1751
     116 -42.2606     117 -42.4551     118 -42.5055     119 -42.3693
```

The point-charge model gives +0.744 eV for the images. Beyond 5.14 Å the 80 far atoms' potentials differ from the model's by +0.099 V, with a scatter of 0.050 V. So E_corr = 0.744 − (−2)(0.099) = +0.941 eV.

E_defect − E_perfect = −1497.8677 − (−1549.5052) = 51.637 eV.

With the second sampling of k the same atoms gave this.

```
   1 F= -.14978397E+04 E0= -.14978397E+04  d E =-.462075E-36  mag=    48.9995
```

There the difference is −1497.8396 − (−1549.4727) = 51.633 eV. The error bar is √(0.004² + 0.100² + 0.010²), which is rounded to 0.10 eV.

Against the pure elements, with E_F = 0, E_f = 51.637 + (0.941) + (−38.497) + (−2)(3.875) = 6.33 ± 0.10 eV. It becomes 6.33 + (−6.27) = 0.06 eV when fixed by the rival phases.

#### The Eu interstitial, from void 4

##### Charge 0

VASP printed this energy after each step of the relaxation, in eV, and then these last iterations.

```
   1 F= -.15864481E+04 E0= -.15864481E+04  d E =-.115036E-16  mag=    63.0065
   1 F= -.15872905E+04 E0= -.15872905E+04  d E =-.158729E+04  mag=    63.0003
   2 F= -.15867163E+04 E0= -.15867163E+04  d E =-.158672E+04  mag=    63.0003
   3 F= -.15878978E+04 E0= -.15878978E+04  d E =-.158790E+04  mag=    63.0000
   4 F= -.15876243E+04 E0= -.15876243E+04  d E =-.158762E+04  mag=    63.0000
   5 F= -.15880680E+04 E0= -.15880680E+04  d E =-.158807E+04  mag=    63.0000
   6 F= -.15879480E+04 E0= -.15879480E+04  d E =-.158795E+04  mag=    63.0000
   7 F= -.15881806E+04 E0= -.15881806E+04  d E =-.158818E+04  mag=    63.0000
   8 F= -.15881060E+04 E0= -.15881060E+04  d E =-.158811E+04  mag=    63.0000
   9 F= -.15882425E+04 E0= -.15882425E+04  d E =-.158824E+04  mag=    63.0000
  10 F= -.15881854E+04 E0= -.15881854E+04  d E =-.158819E+04  mag=    63.0000
  11 F= -.15882562E+04 E0= -.15882562E+04  d E =-.158826E+04  mag=    63.0000
  12 F= -.15882379E+04 E0= -.15882379E+04  d E =-.158824E+04  mag=    63.0000
  13 F= -.15882566E+04 E0= -.15882566E+04  d E =-.158826E+04  mag=    63.0000
  14 F= -.15882291E+04 E0= -.15882291E+04  d E =-.158823E+04  mag=    63.0000
  15 F= -.15882620E+04 E0= -.15882620E+04  d E =-.158826E+04  mag=    63.0000
  16 F= -.15882521E+04 E0= -.15882521E+04  d E =-.158825E+04  mag=    63.0000
  17 F= -.15882602E+04 E0= -.15882602E+04  d E =-.158826E+04  mag=    63.0000
  18 F= -.15882513E+04 E0= -.15882513E+04  d E =-.158825E+04  mag=    63.0000
   1 F= -.15882514E+04 E0= -.15882514E+04  d E =-.641307E-11  mag=    63.0000

       N       E                     dE             d eps       ncg     rms          rms(c)
DAV:   1    -0.158825134130E+04   -0.15883E+04   -0.74080E-05  1136   0.164E-01    0.232E-02
DAV:   2    -0.158825135094E+04   -0.96421E-05   -0.12715E-04  1136   0.598E-02    0.321E-02
DAV:   3    -0.158825135802E+04   -0.70809E-05   -0.85439E-05  1136   0.830E-02    0.245E-02
DAV:   4    -0.158825136429E+04   -0.62729E-05   -0.61452E-05  1136   0.418E-02
   1 F= -.15882514E+04 E0= -.15882514E+04  d E =-.641307E-11  mag=    63.0000

  free  energy   TOTEN  =     -1588.25136429 eV
  energy  without entropy=    -1588.25136429  energy(sigma->0) =    -1588.25136429
```

It has 2 electrons more than the nominal charges would give. It started from PET-OMat's structure, with the bonds round one or two ions bent to hold the extra charge, slightly shaken. In 20 steps F fell by 1.80 eV, E0 ended at −1588.2514 eV, and the largest force ended at 0.240 eV/Å. The cell's moment is 63.00 μB, against 56.00 without the defect. The relaxation and the second sampling of k took 126 min of wall time on 16 CPU cores.

Its atoms are O 1 to 72, Se 73 to 96, Sr 97 to 104, Cd 105 to 112 and Eu 113 to 121. These are the relaxed atoms nearest to the defect, and any others that moved far, with the moments that VASP found in their spheres.

| Atom | From the defect (Å) | Offset x, y, z (Å) | Moved (Å) | Moment (μB) |
|---|---|---|---|---|
| Eu121 (the defect's) | 0.00 | 0.00 0.00 0.00 |  | 6.65 |
| O35 | 2.20 | 0.86 −1.90 0.72 | 0.83 | −0.10 |
| O49 | 2.36 | 1.75 1.53 0.41 | 0.32 | −0.02 |
| O38 | 2.48 | −2.47 0.08 0.13 | 0.28 | −0.02 |
| O31 | 2.60 | 0.68 −0.20 −2.50 | 0.24 | −0.03 |
| O17 | 2.70 | −1.30 1.80 −1.53 | 0.15 | −0.01 |
| Se89 | 2.78 | 1.02 1.52 2.09 | 1.21 | −0.01 |
| Se75 | 2.91 | −2.42 0.48 −1.54 | 0.29 | 0.01 |
| O64 | 3.10 | −1.54 −0.82 2.56 | 0.20 | −0.01 |
| O32 | 3.13 | −0.29 −2.67 −1.60 | 0.20 | −0.02 |
| Eu114 | 3.13 | −1.47 −2.67 0.73 | 0.45 | 6.65 |
| Eu117 | 3.16 | 2.23 −1.87 −1.21 | 0.36 | 6.64 |
| Se86 | 3.39 | 1.57 1.25 −2.73 | 0.11 | 0.00 |
| O36 | 3.57 | 1.93 0.35 2.98 | 0.29 | −0.01 |
| O65 | 4.71 | −0.22 −4.00 2.48 | 0.35 | −0.01 |
| O50 | 5.78 | 2.75 3.41 3.76 | 0.30 | 0.00 |

These pairs are much closer than any of their kind in the perfect crystal: Se–Se at 2.91 Å, Eu–Eu at 3.13 Å and Eu–Eu at 3.16 Å.

VASP's levels round the last filled one were these, in eV.

```
 spin component 1
 k-point     1 :       0.2300    0.3120    0.3330
  band No.  band energies     occupation
    479       4.3873      1.00000
    480       4.4058      1.00000
    481       4.4137      1.00000
    482       4.4282      1.00000
    483       4.4756      1.00000
    484       4.5433      1.00000
    485       5.4635      0.00000
    486       5.6155      0.00000
    487       5.7536      0.00000
    488       5.8577      0.00000
    489       5.9855      0.00000
    490       6.0441      0.00000
 spin component 2
 k-point     1 :       0.2300    0.3120    0.3330
  band No.  band energies     occupation
    416       1.4127      1.00000
    417       1.4448      1.00000
    418       1.5346      1.00000
    419       1.7622      1.00000
    420       1.8357      1.00000
    421       2.7031      1.00000
    422       5.5491      0.00000
    423       5.6412      0.00000
    424       5.7712      0.00000
    425       5.8889      0.00000
    426       6.0140      0.00000
    427       6.0745      0.00000
```

The mean potential at the atoms differs from the perfect cell's so that −0.117 eV is added to each, and the perfect cell's highest filled level, 3.888 eV, is taken away. The shares are from VASP's projections on the atoms.

| Spin | Band | Level (eV) | Filling | Atoms spanned | Largest shares |
|---|---|---|---|---|---|
| up | 479 | 0.38 | 1.00 | 1 | Eu120 99% |
| up | 480 | 0.40 | 1.00 | 1 | Eu120 99% |
| up | 481 | 0.41 | 1.00 | 1 | Eu120 99% |
| up | 482 | 0.42 | 1.00 | 1.1 | Eu120 98% |
| up | 483 | 0.47 | 1.00 | 1.1 | Eu120 97% |
| up | 484 | 0.54 | 1.00 | 1.1 | Eu120 96% |
| up | 485 | 1.46 | 0.00 | 24.3 | Se75 12%, Eu121 9%, O3 7% |
| down | 421 | −1.30 | 1.00 | 4 | Se89 44%, O36 19%, O49 11% |
| down | 422 | 1.54 | 0.00 | 26.4 | Se75 11%, Cd105 9%, Cd106 7% |

E_defect − E_perfect = −1588.2514 − (−1549.5052) = −38.746 eV.

With the second sampling of k the same atoms gave this.

```
   1 F= -.15882257E+04 E0= -.15882257E+04  d E =-.332998E-14  mag=    63.0000
```

There the difference is −1588.2258 − (−1549.4727) = −38.753 eV. The error bar is √(0.007² + 0.017²), which is rounded to 0.02 eV.

Against the pure elements, with E_F = 0, E_f = −38.746 − (−38.497) = −0.25 ± 0.02 eV. It becomes −0.25 − (−6.27) = 6.02 eV when fixed by the rival phases.

#### The Eu-on-Sr antisite, on site Sr2

##### Charge 0

VASP printed this energy after each step of the relaxation, in eV, and then these last iterations.

```
   1 F= -.15729376E+04 E0= -.15729376E+04  d E =-.797314E-17  mag=    63.0000
   1 F= -.15724334E+04 E0= -.15724334E+04  d E =-.157243E+04  mag=    63.0000
   2 F= -.15730306E+04 E0= -.15730306E+04  d E =-.157303E+04  mag=    63.0000
   3 F= -.15730007E+04 E0= -.15730007E+04  d E =-.157300E+04  mag=    63.0000
   4 F= -.15730531E+04 E0= -.15730531E+04  d E =-.157305E+04  mag=    63.0000
   5 F= -.15730368E+04 E0= -.15730368E+04  d E =-.157304E+04  mag=    63.0000
   6 F= -.15730599E+04 E0= -.15730599E+04  d E =-.157306E+04  mag=    63.0000
   7 F= -.15730300E+04 E0= -.15730300E+04  d E =-.157303E+04  mag=    63.0000
   8 F= -.15730656E+04 E0= -.15730656E+04  d E =-.157307E+04  mag=    63.0000
   9 F= -.15730417E+04 E0= -.15730417E+04  d E =-.157304E+04  mag=    63.0000
  10 F= -.15730667E+04 E0= -.15730667E+04  d E =-.157307E+04  mag=    63.0000
  11 F= -.15730348E+04 E0= -.15730348E+04  d E =-.157303E+04  mag=    63.0000
  12 F= -.15730663E+04 E0= -.15730663E+04  d E =-.157307E+04  mag=    63.0000
  13 F= -.15730539E+04 E0= -.15730539E+04  d E =-.157305E+04  mag=    63.0000
  14 F= -.15730623E+04 E0= -.15730623E+04  d E =-.157306E+04  mag=    63.0000
  15 F= -.15730426E+04 E0= -.15730426E+04  d E =-.157304E+04  mag=    63.0000
   1 F= -.15730428E+04 E0= -.15730428E+04  d E =-.190028E-13  mag=    63.0000
   1 F= -.15730663E+04 E0= -.15730663E+04  d E =-.171798E-17  mag=    63.0000

       N       E                     dE             d eps       ncg     rms          rms(c)
...
DAV:  12    -0.157307111374E+04    0.20198E-02   -0.30951E-03  1888   0.267E-01    0.661E-01
DAV:  13    -0.157306906225E+04    0.20515E-02   -0.24808E-03  1960   0.365E-01    0.509E-01
DAV:  14    -0.157306773582E+04    0.13264E-02   -0.45005E-03  2432   0.381E-01    0.353E-01
DAV:  15    -0.157306709816E+04    0.63766E-03   -0.17462E-03  1784   0.323E-01    0.221E-01
DAV:  16    -0.157306656404E+04    0.53412E-03   -0.12294E-03  1576   0.303E-01    0.176E-01
DAV:  17    -0.157306634879E+04    0.21524E-03   -0.11935E-03  1608   0.285E-01
   1 F= -.15730663E+04 E0= -.15730663E+04  d E =-.171798E-17  mag=    63.0000

  free  energy   TOTEN  =     -1573.06634879 eV
  energy  without entropy=    -1573.06634879  energy(sigma->0) =    -1573.06634879
```

At this charge every ion could keep its nominal one. It started from PET-OMat's structure, slightly shaken. In 18 steps F fell by 0.13 eV, E0 ended at −1573.0664 eV, and the largest force ended at 0.121 eV/Å. The cell's moment is 63.00 μB, against 56.00 without the defect. The relaxation and the second sampling of k took 157 min of wall time on 16 CPU cores.

Its atoms are O 1 to 72, Se 73 to 96, Sr 97 to 103, Cd 104 to 111 and Eu 112 to 120. These are the relaxed atoms nearest to the defect, and any others that moved far, with the moments that VASP found in their spheres.

| Atom | From the defect (Å) | Offset x, y, z (Å) | Moved (Å) | Moment (μB) |
|---|---|---|---|---|
| Eu112 (the defect's) | 0.00 | 0.00 0.00 0.00 | 0.02 | 6.64 |
| O19 | 2.48 | 1.63 1.64 0.90 | 0.00 | −0.01 |
| O25 | 2.49 | −2.37 0.08 0.78 | 0.01 | −0.02 |
| O21 | 2.54 | −0.35 −2.48 0.37 | 0.01 | −0.01 |
| O15 | 2.54 | 1.85 −0.26 −1.73 | 0.01 | −0.02 |
| O22 | 2.54 | −1.07 −1.05 −2.06 | 0.01 | −0.01 |
| O18 | 2.55 | −1.19 2.01 −1.02 | 0.01 | −0.02 |
| O20 | 2.60 | 0.73 −1.06 2.26 | 0.01 | −0.01 |
| Se84 | 3.26 | 0.69 −2.69 1.70 | 0.00 | 0.00 |
| O14 | 3.37 | 3.05 −1.38 0.37 | 0.01 | 0.00 |
| Se83 | 3.47 | −0.99 2.44 2.27 | 0.01 | 0.00 |
| Se92 | 3.56 | −0.12 3.03 −1.86 | 0.01 | 0.00 |
| Se78 | 3.61 | −2.58 −0.34 −2.51 | 0.01 | 0.00 |
| Se79 | 3.71 | 3.36 −0.97 −1.26 | 0.01 | 0.00 |

VASP's levels round the last filled one were these, in eV.

```
 spin component 1
 k-point     1 :       0.2300    0.3120    0.3330
  band No.  band energies     occupation
    474       3.8483      1.00000
    475       3.8566      1.00000
    476       3.8658      1.00000
    477       3.8673      1.00000
    478       3.8724      1.00000
    479       3.8809      1.00000
    480       5.5777      0.00000
    481       5.6286      0.00000
    482       5.7245      0.00000
    483       5.8397      0.00000
    484       6.0437      0.00000
    485       6.0540      0.00000
 spin component 2
 k-point     1 :       0.2300    0.3120    0.3330
  band No.  band energies     occupation
    411       1.1644      1.00000
    412       1.1743      1.00000
    413       1.2550      1.00000
    414       1.2663      1.00000
    415       1.2734      1.00000
    416       1.3272      1.00000
    417       5.6058      0.00000
    418       5.6502      0.00000
    419       5.7476      0.00000
    420       5.8605      0.00000
    421       6.0741      0.00000
    422       6.0852      0.00000
```

The mean potential at the atoms differs from the perfect cell's so that +0.010 eV is added to each, and the perfect cell's highest filled level, 3.888 eV, is taken away. The shares are from VASP's projections on the atoms.

| Spin | Band | Level (eV) | Filling | Atoms spanned | Largest shares |
|---|---|---|---|---|---|
| up | 479 | 0.00 | 1.00 | 2.2 | Eu112 56%, Eu116 38%, Eu120 4% |
| up | 480 | 1.70 | 0.00 | 46.1 | Cd109 6%, Cd108 6%, Cd105 5% |
| down | 416 | −2.55 | 1.00 | 47.2 | O36 4%, O57 4%, O72 4% |
| down | 417 | 1.73 | 0.00 | 42.3 | Cd108 6%, Cd109 6%, Cd105 6% |

E_defect − E_perfect = −1573.0664 − (−1549.5052) = −23.561 eV.

With the second sampling of k the same atoms gave this.

```
   1 F= -.15730327E+04 E0= -.15730327E+04  d E =-.657169E-12  mag=    63.0000
```

There the difference is −1573.0327 − (−1549.4727) = −23.560 eV. The error bar is √(0.001² + 0.006²), which is rounded to 0.01 eV.

Against the pure elements, with E_F = 0, E_f = −23.561 + (−14.833) − (−38.497) = 0.10 ± 0.01 eV. It becomes 0.10 + (−5.95) − (−6.27) = 0.43 eV when fixed by the rival phases.

##### Charge −1

VASP printed this energy after each step of the relaxation, in eV, and then these last iterations.

```
   1 F= -.15663405E+04 E0= -.15663382E+04  d E =-.453783E-02  mag=    63.9936
   1 F= -.15662967E+04 E0= -.15662964E+04  d E =-.733365E-03  mag=    64.0000
   1 F= -.15671835E+04 E0= -.15671825E+04  d E =-.212081E-02  mag=    64.0000
   1 F= -.15667595E+04 E0= -.15667592E+04  d E =-.632897E-03  mag=    62.0151
   1 F= -.15673968E+04 E0= -.15673965E+04  d E =-.663565E-03  mag=    64.0000
   1 F= -.15673182E+04 E0= -.15673177E+04  d E =-.975804E-03  mag=    62.0271
   1 F= -.15674865E+04 E0= -.15674860E+04  d E =-.108354E-02  mag=    62.0175
   1 F= -.15675037E+04 E0= -.15675036E+04  d E =-.946955E-04  mag=    64.0493
   1 F= -.15675259E+04 E0= -.15675259E+04  d E =-.473587E-05  mag=    64.0000
   1 F= -.15675228E+04 E0= -.15675228E+04  d E =-.362418E-05  mag=    64.0102
   1 F= -.15675413E+04 E0= -.15675413E+04  d E =-.669113E-09  mag=    63.9987
   1 F= -.15675335E+04 E0= -.15675335E+04  d E =-.192695E-10  mag=    63.9983
   1 F= -.15675608E+04 E0= -.15675608E+04  d E =-.194540E-10  mag=    64.0000
   1 F= -.15675110E+04 E0= -.15675110E+04  d E =-.134975E-10  mag=    64.0000
   1 F= -.15675587E+04 E0= -.15675587E+04  d E =-.220936E-10  mag=    64.0000
   1 F= -.15675392E+04 E0= -.15675392E+04  d E =-.161059E-06  mag=    62.0005
   1 F= -.15674317E+04 E0= -.15674317E+04  d E =-.156743E+04  mag=    61.5716
   2 F= -.15675472E+04 E0= -.15675472E+04  d E =-.156755E+04  mag=    61.9738
   3 F= -.15675102E+04 E0= -.15675102E+04  d E =-.156751E+04  mag=    61.9923
   4 F= -.15675548E+04 E0= -.15675548E+04  d E =-.156755E+04  mag=    61.9857
   5 F= -.15675032E+04 E0= -.15675032E+04  d E =-.156750E+04  mag=    61.9943
   6 F= -.15675621E+04 E0= -.15675621E+04  d E =-.156756E+04  mag=    61.9989
   7 F= -.15675254E+04 E0= -.15675254E+04  d E =-.156753E+04  mag=    61.9995
   8 F= -.15675617E+04 E0= -.15675617E+04  d E =-.156756E+04  mag=    61.9999
   9 F= -.15675295E+04 E0= -.15675295E+04  d E =-.156753E+04  mag=    61.9998
  10 F= -.15675598E+04 E0= -.15675598E+04  d E =-.156756E+04  mag=    61.9997
  11 F= -.15675575E+04 E0= -.15675575E+04  d E =-.156756E+04  mag=    61.9997
  12 F= -.15675631E+04 E0= -.15675631E+04  d E =-.156756E+04  mag=    62.0000
  13 F= -.15675513E+04 E0= -.15675513E+04  d E =-.156755E+04  mag=    62.0001
   1 F= -.15675514E+04 E0= -.15675514E+04  d E =-.547389E-08  mag=    62.0000

       N       E                     dE             d eps       ncg     rms          rms(c)
DAV:   1    -0.156755136520E+04   -0.15676E+04   -0.33673E-04  1248   0.450E-01    0.477E-02
DAV:   2    -0.156755140134E+04   -0.36147E-04   -0.50957E-04  1312   0.119E-01    0.241E-01
DAV:   3    -0.156755142700E+04   -0.25657E-04   -0.26162E-04  1128   0.927E-02    0.251E-01
DAV:   4    -0.156755144313E+04   -0.16127E-04   -0.16085E-04  1104   0.805E-02
   1 F= -.15675514E+04 E0= -.15675514E+04  d E =-.547389E-08  mag=    62.0000

  free  energy   TOTEN  =     -1567.55144313 eV
  energy  without entropy=    -1567.55144312  energy(sigma->0) =    -1567.55144312
```

It has 1 electron more than the nominal charges would give. It started from the perfect crystal's positions, with the bonds round one or two ions bent to hold the extra charge, slightly shaken. In 30 steps F fell by 1.21 eV, E0 ended at −1567.5514 eV, and the largest force ended at 0.207 eV/Å. The cell's moment is 62.00 μB, against 56.00 without the defect. The last 15 of those steps, a run of their own, and the second sampling of k took 80 min of wall time on 16 CPU cores.

Its atoms are O 1 to 72, Se 73 to 96, Sr 97 to 103, Cd 104 to 111 and Eu 112 to 120. These are the relaxed atoms nearest to the defect, and any others that moved far, with the moments that VASP found in their spheres.

| Atom | From the defect (Å) | Offset x, y, z (Å) | Moved (Å) | Moment (μB) |
|---|---|---|---|---|
| Eu112 (the defect's) | 0.00 | 0.00 0.00 0.00 | 0.02 | 6.64 |
| O19 | 2.49 | 1.64 1.63 0.91 | 0.01 | −0.01 |
| O25 | 2.49 | −2.37 0.05 0.76 | 0.04 | −0.02 |
| O22 | 2.53 | −1.03 −1.04 −2.06 | 0.05 | −0.01 |
| O18 | 2.54 | −1.19 2.01 −0.99 | 0.02 | −0.02 |
| O15 | 2.54 | 1.85 −0.26 −1.72 | 0.01 | −0.02 |
| O21 | 2.54 | −0.35 −2.49 0.37 | 0.01 | −0.01 |
| O20 | 2.60 | 0.71 −1.06 2.26 | 0.02 | −0.01 |
| Se84 | 3.26 | 0.68 −2.69 1.70 | 0.01 | 0.00 |
| O14 | 3.35 | 3.03 −1.37 0.38 | 0.03 | 0.00 |
| Se83 | 3.45 | −1.01 2.41 2.26 | 0.03 | −0.01 |
| Se92 | 3.55 | −0.13 3.02 −1.85 | 0.01 | 0.00 |
| Se78 | 3.58 | −2.55 −0.34 −2.49 | 0.04 | −0.01 |
| Se79 | 3.71 | 3.35 −0.97 −1.24 | 0.02 | 0.00 |

VASP's levels round the last filled one were these, in eV.

```
 spin component 1
 k-point     1 :       0.2300    0.3120    0.3330
  band No.  band energies     occupation
    474       3.8114      1.00000
    475       3.8133      1.00000
    476       3.8188      1.00000
    477       3.8236      1.00000
    478       3.8474      1.00000
    479       3.8633      1.00000
    480       5.4963      0.00000
    481       5.5720      0.00000
    482       5.6757      0.00000
    483       5.7991      0.00000
    484       6.0116      0.00000
    485       6.0205      0.00000
 spin component 2
 k-point     1 :       0.2300    0.3120    0.3330
  band No.  band energies     occupation
    412       1.1731      1.00000
    413       1.2260      1.00000
    414       1.2359      1.00000
    415       1.2559      1.00000
    416       1.3240      1.00000
    417       5.3438      1.00000
    418       5.5798      0.00000
    419       5.6854      0.00000
    420       5.7858      0.00000
    421       5.9351      0.00000
    422       6.0330      0.00000
    423       6.1148      0.00000
```

The mean potential at the atoms differs from the perfect cell's so that +0.001 eV is added to each, and the perfect cell's highest filled level, 3.888 eV, is taken away. The shares are from VASP's projections on the atoms.

| Spin | Band | Level (eV) | Filling | Atoms spanned | Largest shares |
|---|---|---|---|---|---|
| up | 479 | −0.02 | 1.00 | 1.2 | Eu120 91%, Eu119 3% |
| up | 480 | 1.61 | 0.00 | 29.7 | Cd109 10%, Cd108 10%, Se86 4% |
| down | 417 | 1.46 | 1.00 | 18.6 | Cd108 14%, Cd109 13%, Se87 5% |
| down | 418 | 1.69 | 0.00 | 27.8 | Cd104 11%, Cd105 10%, Se75 4% |

VASP's potentials at the atoms were these, in eV.

```
       1 -76.4344       2 -76.1689       3 -76.3515       4 -76.3132       5 -76.2398
       6 -76.4277       7 -76.1796       8 -76.1405       9 -76.0861      10 -76.3491
      11 -76.2308      12 -76.2406      13 -76.2759      14 -76.2307      15 -76.1773
      16 -76.2718      17 -76.1046      18 -76.1846      19 -76.0338      20 -76.1816
      21 -76.0966      22 -76.2192      23 -76.0876      24 -76.1189      25 -76.2051
      26 -76.2269      27 -76.3037      28 -76.2328      29 -76.0827      30 -76.2605
      31 -76.0923      32 -76.3122      33 -76.1287      34 -76.1389      35 -76.1623
      36 -76.0140      37 -76.2412      38 -76.2915      39 -76.1190      40 -76.1987
      41 -76.2005      42 -76.1619      43 -76.2545      44 -76.2368      45 -76.2382
      46 -76.1921      47 -76.1751      48 -76.0940      49 -76.1345      50 -76.1988
      51 -76.1077      52 -76.2078      53 -75.9791      54 -76.0519      55 -76.1030
      56 -76.1005      57 -76.0143      58 -76.2773      59 -76.2308      60 -76.2016
      61 -76.0887      62 -76.2442      63 -76.2410      64 -76.1895      65 -76.1324
      66 -76.1448      67 -76.1043      68 -76.0904      69 -76.2442      70 -76.1760
      71 -76.2026      72 -76.0843      73 -62.4864      74 -62.5465      75 -62.5550
      76 -62.6651      77 -62.5038      78 -62.4889      79 -62.4815      80 -62.3561
      81 -62.5057      82 -62.4746      83 -62.4988      84 -62.4941      85 -62.6207
      86 -62.3995      87 -62.3660      88 -62.4586      89 -62.3968      90 -62.5694
      91 -62.4253      92 -62.4802      93 -62.3904      94 -62.4284      95 -62.5535
      96 -62.4071      97 -41.1321      98 -41.0443      99 -41.0916     100 -41.1062
     101 -40.8913     102 -41.1338     103 -41.1518     104 -43.3757     105 -43.3674
     106 -43.2640     107 -43.2638     108 -43.0324     109 -43.0680     110 -43.2647
     111 -43.2855     112 -42.1331     113 -42.2669     114 -42.2936     115 -42.3013
     116 -42.1421     117 -42.2667     118 -42.2344     119 -42.2205     120 -42.0960
```

The point-charge model gives +0.186 eV for the images. Beyond 5.14 Å the 80 far atoms' potentials differ from the model's by −0.074 V, with a scatter of 0.090 V. So E_corr = 0.186 − (−1)(−0.074) = +0.112 eV.

E_defect − E_perfect = −1567.5514 − (−1549.5052) = −18.046 eV.

With the second sampling of k the same atoms gave this.

```
   1 F= -.15675206E+04 E0= -.15675206E+04  d E =-.565978E-14  mag=    62.0007
```

There the difference is −1567.5206 − (−1549.4727) = −18.048 eV. The error bar is √(0.002² + 0.090² + 0.018²), which is rounded to 0.09 eV.

Against the pure elements, with E_F = 0, E_f = −18.046 + (0.112) + (−14.833) − (−38.497) + (−1)(3.875) = 1.86 ± 0.09 eV. It becomes 1.86 + (−5.95) − (−6.27) = 2.18 eV when fixed by the rival phases.

##### Its transition levels

Of these states, that at 0 is lowest for every Fermi level in the gap. This leaves out charges +1 and +2, for which no run reached a usable energy, and which could add a level.

#### The Eu-on-Cd antisite, on site Cd3

##### Charge 0

VASP printed this energy after each step of the relaxation, in eV, and then these last iterations.

```
   1 F= -.15725571E+04 E0= -.15725571E+04  d E =-.429075E-12  mag=    63.0000
   1 F= -.15715822E+04 E0= -.15715822E+04  d E =-.157158E+04  mag=    63.0000
   2 F= -.15727816E+04 E0= -.15727816E+04  d E =-.157278E+04  mag=    63.0000
   3 F= -.15727253E+04 E0= -.15727253E+04  d E =-.157273E+04  mag=    63.0000
   4 F= -.15728690E+04 E0= -.15728690E+04  d E =-.157287E+04  mag=    63.0000
   5 F= -.15728144E+04 E0= -.15728144E+04  d E =-.157281E+04  mag=    63.0000
   6 F= -.15728901E+04 E0= -.15728901E+04  d E =-.157289E+04  mag=    63.0000
   7 F= -.15728572E+04 E0= -.15728572E+04  d E =-.157286E+04  mag=    63.0000
   8 F= -.15728923E+04 E0= -.15728923E+04  d E =-.157289E+04  mag=    63.0000
   9 F= -.15728705E+04 E0= -.15728705E+04  d E =-.157287E+04  mag=    63.0000
  10 F= -.15728923E+04 E0= -.15728923E+04  d E =-.157289E+04  mag=    63.0000
  11 F= -.15728808E+04 E0= -.15728808E+04  d E =-.157288E+04  mag=    63.0000
  12 F= -.15728894E+04 E0= -.15728894E+04  d E =-.157289E+04  mag=    63.0000
  13 F= -.15728611E+04 E0= -.15728611E+04  d E =-.157286E+04  mag=    63.0000
   1 F= -.15728895E+04 E0= -.15728895E+04  d E =-.351836E-16  mag=    63.0000

       N       E                     dE             d eps       ncg     rms          rms(c)
...
DAV:  16    -0.157289091628E+04    0.29307E-02   -0.15308E-02  3184   0.511E-01    0.163E+00
DAV:  17    -0.157289143005E+04   -0.51377E-03   -0.76477E-03  2752   0.247E-01    0.831E-01
DAV:  18    -0.157289115510E+04    0.27495E-03   -0.49546E-04  1328   0.206E-01    0.986E-01
DAV:  19    -0.157289063842E+04    0.51668E-03   -0.38127E-04  1264   0.151E-01    0.785E-01
DAV:  20    -0.157288964992E+04    0.98850E-03   -0.14848E-03  1824   0.319E-01    0.490E-01
DAV:  21    -0.157288946197E+04    0.18796E-03   -0.15695E-03  1784   0.204E-01
   1 F= -.15728895E+04 E0= -.15728895E+04  d E =-.351836E-16  mag=    63.0000

  free  energy   TOTEN  =     -1572.88946197 eV
  energy  without entropy=    -1572.88946197  energy(sigma->0) =    -1572.88946197
```

At this charge every ion could keep its nominal one. It started from PET-OMat's structure, slightly shaken. In 15 steps F fell by 0.33 eV, E0 ended at −1572.8895 eV, and the largest force ended at 0.139 eV/Å. The cell's moment is 63.00 μB, against 56.00 without the defect. The relaxation and the second sampling of k took 82 min of wall time on 16 CPU cores.

Its atoms are O 1 to 72, Se 73 to 96, Sr 97 to 104, Cd 105 to 111 and Eu 112 to 120. These are the relaxed atoms nearest to the defect, and any others that moved far, with the moments that VASP found in their spheres.

| Atom | From the defect (Å) | Offset x, y, z (Å) | Moved (Å) | Moment (μB) |
|---|---|---|---|---|
| Eu112 (the defect's) | 0.00 | 0.00 0.00 0.00 | 0.07 | 6.64 |
| O21 | 2.42 | 1.81 0.63 1.49 | 0.12 | −0.01 |
| O11 | 2.49 | −1.45 0.72 1.90 | 0.12 | −0.01 |
| O2 | 2.50 | 0.20 −1.29 −2.13 | 0.13 | −0.02 |
| O8 | 2.50 | −2.20 −1.19 0.13 | 0.08 | −0.01 |
| O28 | 2.55 | 0.96 −2.32 0.46 | 0.19 | −0.02 |
| O7 | 2.57 | −1.43 1.39 −1.61 | 0.16 | −0.01 |
| O22 | 2.61 | 0.97 2.19 −1.04 | 0.13 | −0.01 |
| Se78 | 3.28 | −0.55 2.85 −1.51 | 0.11 | 0.00 |
| Se82 | 3.41 | 0.58 −2.63 2.09 | 0.07 | 0.00 |
| Se77 | 3.46 | 3.23 −0.87 −0.88 | 0.02 | 0.00 |
| Se80 | 3.48 | −2.15 −2.61 −0.79 | 0.03 | 0.00 |
| O25 | 3.65 | −0.34 3.14 1.83 | 0.06 | −0.01 |
| Se81 | 3.79 | −1.42 2.19 2.75 | 0.06 | 0.00 |

VASP's levels round the last filled one were these, in eV.

```
 spin component 1
 k-point     1 :       0.2300    0.3120    0.3330
  band No.  band energies     occupation
    473       3.9194      1.00000
    474       3.9282      1.00000
    475       3.9400      1.00000
    476       3.9553      1.00000
    477       3.9610      1.00000
    478       3.9844      1.00000
    479       5.5956      0.00000
    480       5.6642      0.00000
    481       5.8198      0.00000
    482       5.9975      0.00000
    483       6.0761      0.00000
    484       6.0905      0.00000
 spin component 2
 k-point     1 :       0.2300    0.3120    0.3330
  band No.  band energies     occupation
    410       1.1886      1.00000
    411       1.2175      1.00000
    412       1.2447      1.00000
    413       1.2760      1.00000
    414       1.3026      1.00000
    415       1.3559      1.00000
    416       5.6194      0.00000
    417       5.6845      0.00000
    418       5.8419      0.00000
    419       6.0193      0.00000
    420       6.1041      0.00000
    421       6.1253      0.00000
```

The mean potential at the atoms differs from the perfect cell's so that −0.029 eV is added to each, and the perfect cell's highest filled level, 3.888 eV, is taken away. The shares are from VASP's projections on the atoms.

| Spin | Band | Level (eV) | Filling | Atoms spanned | Largest shares |
|---|---|---|---|---|---|
| up | 478 | 0.07 | 1.00 | 1.1 | Eu112 98% |
| up | 479 | 1.68 | 0.00 | 43.3 | Cd108 8%, Cd106 6%, Cd109 6% |
| down | 415 | −2.56 | 1.00 | 32 | O36 7%, O57 6%, O49 6% |
| down | 416 | 1.70 | 0.00 | 39.3 | Cd108 9%, Cd109 6%, Cd106 6% |

E_defect − E_perfect = −1572.8895 − (−1549.5052) = −23.384 eV.

With the second sampling of k the same atoms gave this.

```
   1 F= -.15728541E+04 E0= -.15728541E+04  d E =-.189477E-14  mag=    63.0004
```

There the difference is −1572.8541 − (−1549.4727) = −23.381 eV. The error bar is √(0.003² + 0.009²), which is rounded to 0.01 eV.

Against the pure elements, with E_F = 0, E_f = −23.384 − (−38.497) + (−19.718) = −4.61 ± 0.01 eV. It becomes −4.61 − (−6.27) + (−1.23) = 0.44 eV when fixed by the rival phases.

##### Charge −1

VASP printed this energy after each step of the relaxation, in eV, and then these last iterations.

```
   1 F= -.15666790E+04 E0= -.15666784E+04  d E =-.110302E-02  mag=    64.0128
   1 F= -.15653271E+04 E0= -.15653271E+04  d E =-.247489E-05  mag=    64.0000
   1 F= -.15671089E+04 E0= -.15671089E+04  d E =-.403334E-04  mag=    64.0000
   1 F= -.15669511E+04 E0= -.15669510E+04  d E =-.390677E-04  mag=    64.0100
   1 F= -.15673122E+04 E0= -.15673122E+04  d E =-.172961E-04  mag=    63.9995
   1 F= -.15671532E+04 E0= -.15671532E+04  d E =-.132597E-06  mag=    64.0000
   1 F= -.15673708E+04 E0= -.15673708E+04  d E =-.166669E-05  mag=    64.0000
   1 F= -.15673717E+04 E0= -.15673717E+04  d E =-.244651E-05  mag=    63.9998
   1 F= -.15671095E+04 E0= -.15671095E+04  d E =-.156711E+04  mag=    63.9969
   2 F= -.15673925E+04 E0= -.15673925E+04  d E =-.156739E+04  mag=    63.9958
   3 F= -.15674017E+04 E0= -.15674017E+04  d E =-.156740E+04  mag=    63.9976
   4 F= -.15674104E+04 E0= -.15674104E+04  d E =-.156741E+04  mag=    63.9922
   5 F= -.15674171E+04 E0= -.15674171E+04  d E =-.156742E+04  mag=    63.9981
   6 F= -.15674156E+04 E0= -.15674156E+04  d E =-.156742E+04  mag=    64.0116
   7 F= -.15674310E+04 E0= -.15674310E+04  d E =-.156743E+04  mag=    64.0061
   8 F= -.15674408E+04 E0= -.15674408E+04  d E =-.156744E+04  mag=    64.0092
   9 F= -.15674683E+04 E0= -.15674683E+04  d E =-.156747E+04  mag=    64.0007
  10 F= -.15674511E+04 E0= -.15674511E+04  d E =-.156745E+04  mag=    64.0042
  11 F= -.15674794E+04 E0= -.15674794E+04  d E =-.156748E+04  mag=    63.9986
  12 F= -.15674637E+04 E0= -.15674637E+04  d E =-.156746E+04  mag=    64.0007
  13 F= -.15674861E+04 E0= -.15674861E+04  d E =-.156749E+04  mag=    63.9995
  14 F= -.15674616E+04 E0= -.15674616E+04  d E =-.156746E+04  mag=    64.0016
  15 F= -.15674868E+04 E0= -.15674868E+04  d E =-.156749E+04  mag=    63.9992
  16 F= -.15674771E+04 E0= -.15674771E+04  d E =-.156748E+04  mag=    64.0004
  17 F= -.15674822E+04 E0= -.15674822E+04  d E =-.156748E+04  mag=    63.9988
  18 F= -.15674753E+04 E0= -.15674753E+04  d E =-.156748E+04  mag=    64.0007
  19 F= -.15674753E+04 E0= -.15674753E+04  d E =-.156748E+04  mag=    64.0002
  20 F= -.15674692E+04 E0= -.15674692E+04  d E =-.156747E+04  mag=    63.9996
   1 F= -.15674694E+04 E0= -.15674694E+04  d E =-.218126E-60  mag=    64.0000
   1 F= -.15674874E+04 E0= -.15674874E+04  d E =-.179573E-43  mag=    64.0000

       N       E                     dE             d eps       ncg     rms          rms(c)
...
DAV:  11    -0.156749889395E+04    0.77862E-02   -0.12915E-02  3240   0.452E-01    0.125E+00
DAV:  12    -0.156749208793E+04    0.68060E-02   -0.42379E-03  2475   0.506E-01    0.826E-01
DAV:  13    -0.156748851686E+04    0.35711E-02   -0.99951E-03  3015   0.504E-01    0.643E-01
DAV:  14    -0.156748796632E+04    0.55054E-03   -0.62043E-03  2760   0.320E-01    0.473E-01
DAV:  15    -0.156748756656E+04    0.39976E-03   -0.21373E-03  1500   0.206E-01    0.343E-01
DAV:  16    -0.156748743404E+04    0.13252E-03   -0.15888E-03  1440   0.179E-01
   1 F= -.15674874E+04 E0= -.15674874E+04  d E =-.179573E-43  mag=    64.0000

  free  energy   TOTEN  =     -1567.48743404 eV
  energy  without entropy=    -1567.48743404  energy(sigma->0) =    -1567.48743404
```

It has 1 electron more than the nominal charges would give. It started from the perfect crystal's positions, with the bonds round one or two ions bent to hold the extra charge, slightly shaken. In 30 steps F fell by 0.81 eV, E0 ended at −1567.4874 eV, and the largest force ended at 0.118 eV/Å. The cell's moment is 64.00 μB, against 56.00 without the defect. The last 23 of those steps, a run of their own, and the second sampling of k took 55 min of wall time on 60 CPU cores.

Its atoms are O 1 to 72, Se 73 to 96, Sr 97 to 104, Cd 105 to 111 and Eu 112 to 120. These are the relaxed atoms nearest to the defect, and any others that moved far, with the moments that VASP found in their spheres.

| Atom | From the defect (Å) | Offset x, y, z (Å) | Moved (Å) | Moment (μB) |
|---|---|---|---|---|
| Eu112 (the defect's) | 0.00 | 0.00 0.00 0.00 | 0.10 | 6.64 |
| O21 | 2.45 | 1.79 0.64 1.53 | 0.13 | −0.01 |
| O8 | 2.49 | −2.15 −1.24 0.26 | 0.15 | −0.01 |
| O2 | 2.50 | 0.26 −1.32 −2.10 | 0.19 | −0.01 |
| O11 | 2.52 | −1.41 0.70 1.96 | 0.12 | −0.01 |
| O7 | 2.55 | −1.41 1.44 −1.56 | 0.18 | 0.00 |
| O28 | 2.59 | 0.98 −2.34 0.48 | 0.25 | −0.02 |
| O22 | 2.62 | 1.01 2.22 −0.98 | 0.16 | 0.00 |
| Se78 | 3.27 | −0.52 2.88 −1.44 | 0.13 | 0.02 |
| Se82 | 3.41 | 0.58 −2.63 2.10 | 0.10 | 0.00 |
| Se77 | 3.44 | 3.22 −0.87 −0.84 | 0.04 | 0.00 |
| Se80 | 3.48 | −2.17 −2.61 −0.76 | 0.04 | 0.01 |
| O25 | 3.67 | −0.35 3.15 1.86 | 0.08 | −0.01 |
| Se81 | 3.81 | −1.42 2.19 2.77 | 0.03 | 0.00 |
| O42 | 5.75 | −4.25 2.59 −2.87 | 0.57 | 0.06 |

VASP's levels round the last filled one were these, in eV.

```
 spin component 1
 k-point     1 :       0.2300    0.3120    0.3330
  band No.  band energies     occupation
    474       3.9574      1.00000
    475       3.9888      1.00000
    476       3.9973      1.00000
    477       4.0069      1.00000
    478       4.0238      1.00000
    479       4.8189      1.00000
    480       5.5865      0.00000
    481       5.7372      0.00000
    482       5.9052      0.00000
    483       6.0147      0.00000
    484       6.0313      0.00000
    485       6.0755      0.00000
 spin component 2
 k-point     1 :       0.2300    0.3120    0.3330
  band No.  band energies     occupation
    410       1.1778      1.00000
    411       1.1968      1.00000
    412       1.2393      1.00000
    413       1.2595      1.00000
    414       1.3107      1.00000
    415       1.4092      1.00000
    416       5.3473      0.00000
    417       5.6126      0.00000
    418       5.7759      0.00000
    419       5.9903      0.00000
    420       6.0604      0.00000
    421       6.0936      0.00000
```

The mean potential at the atoms differs from the perfect cell's so that −0.039 eV is added to each, and the perfect cell's highest filled level, 3.888 eV, is taken away. The shares are from VASP's projections on the atoms.

| Spin | Band | Level (eV) | Filling | Atoms spanned | Largest shares |
|---|---|---|---|---|---|
| up | 479 | 0.89 | 1.00 | 9.5 | Cd108 25%, Se88 14%, O42 10% |
| up | 480 | 1.66 | 0.00 | 28.1 | Cd106 10%, Cd105 10%, Se75 4% |
| down | 415 | −2.52 | 1.00 | 18.2 | O36 10%, O9 9%, O49 9% |
| down | 416 | 1.42 | 0.00 | 11.5 | Cd108 25%, Se88 8%, O42 7% |

VASP's potentials at the atoms were these, in eV.

```
       1 -76.3878       2 -76.0369       3 -76.3463       4 -76.2652       5 -76.1868
       6 -76.4300       7 -76.0335       8 -75.9839       9 -75.9812      10 -76.3746
      11 -76.1184      12 -76.2066      13 -76.2842      14 -76.2278      15 -76.1653
      16 -76.2743      17 -76.0866      18 -76.1693      19 -76.0692      20 -76.1802
      21 -76.0920      22 -76.1640      23 -76.1558      24 -76.0761      25 -76.1222
      26 -76.2576      27 -76.2499      28 -76.0646      29 -75.8693      30 -76.2537
      31 -76.0404      32 -76.3167      33 -75.9238      34 -76.1364      35 -76.1217
      36 -75.9314      37 -76.3116      38 -76.2995      39 -76.0931      40 -76.2570
      41 -76.2683      42 -75.7981      43 -76.2317      44 -76.2576      45 -76.2380
      46 -76.2503      47 -76.1894      48 -76.1243      49 -76.0290      50 -76.0154
      51 -75.9031      52 -76.1958      53 -75.9567      54 -75.9834      55 -76.0350
      56 -76.0483      57 -75.9574      58 -76.2450      59 -76.2282      60 -76.1977
      61 -76.0906      62 -76.2034      63 -76.2846      64 -76.2397      65 -76.0903
      66 -76.1234      67 -76.1204      68 -75.5424      69 -76.2246      70 -76.1502
      71 -76.1551      72 -76.1123      73 -62.5239      74 -62.5504      75 -62.5620
      76 -62.6610      77 -62.5247      78 -62.4562      79 -62.4694      80 -62.2489
      81 -62.4486      82 -62.4333      83 -62.5663      84 -62.5011      85 -62.6151
      86 -62.4924      87 -62.3254      88 -62.0659      89 -62.3338      90 -62.5581
      91 -62.2546      92 -62.4962      93 -62.4039      94 -62.4603      95 -62.4943
      96 -62.3690      97 -41.1264      98 -41.0184      99 -40.9911     100 -41.0946
     101 -41.1144     102 -40.7988     103 -41.1796     104 -41.0230     105 -43.3706
     106 -43.3519     107 -43.1222     108 -42.9666     109 -43.2386     110 -43.2448
     111 -43.3006     112 -42.0334     113 -42.1286     114 -42.2915     115 -42.2980
     116 -42.1123     117 -42.2158     118 -41.9238     119 -42.1213     120 -42.0635
```

The point-charge model gives +0.186 eV for the images. Beyond 5.14 Å the 80 far atoms' potentials differ from the model's by −0.092 V, with a scatter of 0.130 V. So E_corr = 0.186 − (−1)(−0.092) = +0.094 eV.

E_defect − E_perfect = −1567.4874 − (−1549.5052) = −17.982 eV.

With the second sampling of k the same atoms gave this.

```
   1 F= -.15674625E+04 E0= -.15674625E+04  d E =-.121720E-24  mag=    64.0016
```

There the difference is −1567.4625 − (−1549.4727) = −17.990 eV. The error bar is √(0.008² + 0.130² + 0.006²), which is rounded to 0.13 eV.

Against the pure elements, with E_F = 0, E_f = −17.982 + (0.094) − (−38.497) + (−19.718) + (−1)(3.875) = −2.98 ± 0.13 eV. It becomes −2.98 − (−6.27) + (−1.23) = 2.06 eV when fixed by the rival phases.

##### Its transition levels

Its lowest states cross where E_F = (−2.98 − (−4.61))/1 = 1.62 eV, from 0 to −1. This leaves out charges +1 and +2, for which no run reached a usable energy, and which could add a level or replace one.

#### The Eu-on-Se antisite, on site Se5

##### Charge 0

VASP printed this energy after each step of the relaxation, in eV, and then these last iterations.

```
   1 F= -.15772262E+04 E0= -.15772262E+04  d E =-.799207E-06  mag=    61.0000
   1 F= -.15772191E+04 E0= -.15772191E+04  d E =-.429844E-04  mag=    61.0000
   1 F= -.15772098E+04 E0= -.15772094E+04  d E =-.737063E-03  mag=    61.0000
   1 F= -.15732350E+04 E0= -.15732321E+04  d E =-.157324E+04  mag=    61.0000
   2 F= -.15777252E+04 E0= -.15777252E+04  d E =-.157773E+04  mag=    61.0000
   3 F= -.15774699E+04 E0= -.15774699E+04  d E =-.157747E+04  mag=    61.0000
   4 F= -.15778324E+04 E0= -.15778324E+04  d E =-.157783E+04  mag=    61.0000
   5 F= -.15778915E+04 E0= -.15778915E+04  d E =-.157789E+04  mag=    61.0000
   6 F= -.15775461E+04 E0= -.15775461E+04  d E =-.157755E+04  mag=    61.0000
   7 F= -.15779429E+04 E0= -.15779429E+04  d E =-.157794E+04  mag=    61.0000
   8 F= -.15777007E+04 E0= -.15777007E+04  d E =-.157770E+04  mag=    61.0000
   9 F= -.15779820E+04 E0= -.15779820E+04  d E =-.157798E+04  mag=    61.0000
  10 F= -.15777741E+04 E0= -.15777741E+04  d E =-.157777E+04  mag=    61.0000
  11 F= -.15780224E+04 E0= -.15780224E+04  d E =-.157802E+04  mag=    61.0000
  12 F= -.15779488E+04 E0= -.15779488E+04  d E =-.157795E+04  mag=    61.0000
  13 F= -.15780464E+04 E0= -.15780464E+04  d E =-.157805E+04  mag=    61.0000
  14 F= -.15780151E+04 E0= -.15780151E+04  d E =-.157802E+04  mag=    61.0000
  15 F= -.15780834E+04 E0= -.15780834E+04  d E =-.157808E+04  mag=    61.0000
  16 F= -.15780451E+04 E0= -.15780451E+04  d E =-.157805E+04  mag=    61.0000
  17 F= -.15781025E+04 E0= -.15781025E+04  d E =-.157810E+04  mag=    61.0000
  18 F= -.15781028E+04 E0= -.15781028E+04  d E =-.157810E+04  mag=    61.0000
  19 F= -.15780942E+04 E0= -.15780942E+04  d E =-.157809E+04  mag=    61.0000
  20 F= -.15781061E+04 E0= -.15781061E+04  d E =-.157811E+04  mag=    61.0000
  21 F= -.15780282E+04 E0= -.15780282E+04  d E =-.157803E+04  mag=    61.0000
  22 F= -.15781198E+04 E0= -.15781198E+04  d E =-.157812E+04  mag=    61.0000
  23 F= -.15780708E+04 E0= -.15780708E+04  d E =-.157807E+04  mag=    61.0000
  24 F= -.15781185E+04 E0= -.15781185E+04  d E =-.157812E+04  mag=    61.0000
  25 F= -.15780854E+04 E0= -.15780854E+04  d E =-.157809E+04  mag=    61.0000
  26 F= -.15781565E+04 E0= -.15781565E+04  d E =-.157816E+04  mag=    61.0000
  27 F= -.15781350E+04 E0= -.15781350E+04  d E =-.157813E+04  mag=    61.0000
  28 F= -.15781763E+04 E0= -.15781763E+04  d E =-.157818E+04  mag=    61.0000
  29 F= -.15781472E+04 E0= -.15781472E+04  d E =-.157815E+04  mag=    61.0000
  30 F= -.15781844E+04 E0= -.15781844E+04  d E =-.157818E+04  mag=    61.0000
  31 F= -.15781851E+04 E0= -.15781851E+04  d E =-.157819E+04  mag=    61.0000
  32 F= -.15781698E+04 E0= -.15781698E+04  d E =-.157817E+04  mag=    61.0000
  33 F= -.15781827E+04 E0= -.15781827E+04  d E =-.157818E+04  mag=    61.0000
  34 F= -.15781650E+04 E0= -.15781650E+04  d E =-.157816E+04  mag=    61.0000
  35 F= -.15781583E+04 E0= -.15781583E+04  d E =-.157816E+04  mag=    61.0000
  36 F= -.15781388E+04 E0= -.15781388E+04  d E =-.157814E+04  mag=    61.0000
  37 F= -.15781267E+04 E0= -.15781267E+04  d E =-.157813E+04  mag=    61.0000
   1 F= -.15781403E+04 E0= -.15781403E+04  d E =-.402905E-12  mag=    61.0000
   1 F= -.15781971E+04 E0= -.15781971E+04  d E =-.182776E-13  mag=    61.0000

       N       E                     dE             d eps       ncg     rms          rms(c)
DAV:   1    -0.157819688509E+04   -0.15782E+04   -0.10980E-02  1680   0.400E-01    0.364E-01
DAV:   2    -0.157819703762E+04   -0.15254E-03   -0.15058E-03  1455   0.245E-01    0.448E-01
DAV:   3    -0.157819706810E+04   -0.30473E-04   -0.30657E-04  1125   0.163E-01
   1 F= -.15781971E+04 E0= -.15781971E+04  d E =-.182776E-13  mag=    61.0000

  free  energy   TOTEN  =     -1578.19706810 eV
  energy  without entropy=    -1578.19706810  energy(sigma->0) =    -1578.19706810
```

It has 2 holes more than the nominal charges would give. It started from PET-OMat's structure, with the bonds round one or two ions bent to hold the extra charge, slightly shaken. In 42 steps F fell by 0.97 eV, E0 ended at −1578.1971 eV, and the largest force ended at 0.398 eV/Å. The relaxation hadn't ended, with about 0.16 eV still to gain, so the energy is an upper bound. The cell's moment is 61.00 μB, against 56.00 without the defect. The last 40 of those steps, a run of their own, and the second sampling of k took 273 min of wall time on 60 CPU cores.

Its atoms are O 1 to 72, Se 73 to 95, Sr 96 to 103, Cd 104 to 111 and Eu 112 to 120. These are the relaxed atoms nearest to the defect, and any others that moved far, with the moments that VASP found in their spheres.

| Atom | From the defect (Å) | Offset x, y, z (Å) | Moved (Å) | Moment (μB) |
|---|---|---|---|---|
| Eu112 (the defect's) | 0.00 | 0.00 0.00 0.00 | 0.44 | 5.86 |
| O13 | 2.13 | 1.26 0.74 −1.56 | 0.16 | −0.04 |
| O72 | 2.16 | 1.35 −0.57 1.58 | 0.55 | −0.05 |
| O71 | 2.21 | 0.34 −2.12 −0.54 | 0.43 | −0.08 |
| O21 | 2.53 | −0.98 1.32 1.92 | 0.26 | −0.01 |
| O28 | 2.65 | −2.03 −1.32 1.08 | 0.12 | −0.01 |
| O2 | 2.70 | −2.33 −0.37 −1.33 | 0.37 | −0.01 |
| Cd106 | 3.30 | −3.13 0.77 0.71 | 0.21 | 0.00 |
| O22 | 3.32 | −1.85 2.73 −0.41 | 0.10 | 0.00 |
| Eu116 | 3.34 | 1.11 −2.78 1.47 | 0.11 | 5.85 |
| Se83 | 3.60 | −0.09 1.18 3.40 | 0.07 | 0.00 |
| Sr102 | 3.60 | 0.09 2.79 −2.28 | 0.18 | 0.00 |
| Eu118 | 3.66 | −1.90 −2.99 −0.90 | 0.13 | 6.64 |
| O15 | 3.76 | 1.01 3.62 −0.08 | 0.08 | −0.01 |
| O63 | 4.78 | 1.99 −2.25 3.71 | 0.54 | −0.02 |

VASP's levels round the last filled one were these, in eV.

```
 spin component 1
 k-point     1 :       0.2300    0.3120    0.3330
  band No.  band energies     occupation
    475       3.8163      1.00000
    476       3.8282      1.00000
    477       3.8439      1.00000
    478       3.8496      1.00000
    479       3.8608      1.00000
    480       3.8677      1.00000
    481       4.1491      0.00000
    482       4.6135      0.00000
    483       5.4974      0.00000
    484       5.5247      0.00000
    485       5.7055      0.00000
    486       5.8552      0.00000
 spin component 2
 k-point     1 :       0.2300    0.3120    0.3330
  band No.  band energies     occupation
    414       1.2635      1.00000
    415       1.2896      1.00000
    416       1.4062      1.00000
    417       1.4592      1.00000
    418       1.5638      1.00000
    419       1.6126      1.00000
    420       5.5285      0.00000
    421       5.5489      0.00000
    422       5.7386      0.00000
    423       5.8799      0.00000
    424       5.9907      0.00000
    425       6.0733      0.00000
```

The mean potential at the atoms differs from the perfect cell's so that +0.025 eV is added to each, and the perfect cell's highest filled level, 3.888 eV, is taken away. The shares are from VASP's projections on the atoms.

| Spin | Band | Level (eV) | Filling | Atoms spanned | Largest shares |
|---|---|---|---|---|---|
| up | 480 | 0.00 | 1.00 | 1.2 | Eu120 91%, Eu114 3%, Eu117 3% |
| up | 481 | 0.29 | 0.00 | 1.1 | Eu116 95% |
| up | 482 | 0.75 | 0.00 | 1.1 | Eu112 97% |
| down | 419 | −2.25 | 1.00 | 4.5 | O13 44%, O72 13%, O71 5% |
| down | 420 | 1.66 | 0.00 | 29.3 | Cd109 11%, Cd106 8%, Cd108 7% |

E_defect − E_perfect = −1578.1971 − (−1549.5052) = −28.692 eV.

With the second sampling of k the same atoms gave this.

```
   1 F= -.15781795E+04 E0= -.15781795E+04  d E =-.107217E-15  mag=    61.0000
```

There the difference is −1578.1795 − (−1549.4727) = −28.707 eV. The error bar is √(0.015² + 0.159²), which is rounded to 0.16 eV.

Against the pure elements, with E_F = 0, E_f = −28.692 − (−38.497) + (−14.159) = −4.35 ± 0.16 eV. It becomes −4.35 − (−6.27) + (−0.11) = 1.81 eV when fixed by the rival phases.

##### Charge −1

VASP printed this energy after each step of the relaxation, in eV, and then these last iterations.

```
   1 F= -.15551076E+04 E0= -.15551076E+04  d E =-.152507E-11  mag=    62.0000
   1 F= -.15697414E+04 E0= -.15697414E+04  d E =-.481633E-39  mag=    62.0000
   1 F= -.15718688E+04 E0= -.15718688E+04  d E =-.914382E-17  mag=    62.0000
   1 F= -.15725860E+04 E0= -.15725860E+04  d E =-.255281E-18  mag=    62.0000
   1 F= -.15729530E+04 E0= -.15729530E+04  d E =-.768342E-28  mag=    61.9997
   1 F= -.15728985E+04 E0= -.15728985E+04  d E =-.172109E-16  mag=    62.0000
   1 F= -.15735148E+04 E0= -.15735148E+04  d E =-.669825E-26  mag=    62.0000
   1 F= -.15735083E+04 E0= -.15735083E+04  d E =-.199660E-15  mag=    61.9999
   1 F= -.15713655E+04 E0= -.15713655E+04  d E =-.157137E+04  mag=    61.9981
   1 F= -.15737523E+04 E0= -.15737523E+04  d E =-.183530E-13  mag=    62.0000
   1 F= -.15736039E+04 E0= -.15736039E+04  d E =-.317973E-43  mag=    62.0000
   1 F= -.15738461E+04 E0= -.15738461E+04  d E =-.381046E-34  mag=    62.0000
   1 F= -.15738111E+04 E0= -.15738111E+04  d E =-.447450E-13  mag=    62.0000
   1 F= -.15738997E+04 E0= -.15738997E+04  d E =-.242550E-14  mag=    62.0000
   1 F= -.15738738E+04 E0= -.15738738E+04  d E =-.891587E-13  mag=    62.0000
   1 F= -.15739224E+04 E0= -.15739224E+04  d E =-.406328E-50  mag=    62.0000
   1 F= -.15738914E+04 E0= -.15738914E+04  d E =-.253573E-17  mag=    62.0000
   1 F= -.15739218E+04 E0= -.15739218E+04  d E =-.623115E-17  mag=    62.0000
   1 F= -.15738998E+04 E0= -.15738998E+04  d E =-.150592E-12  mag=    62.0000
   1 F= -.15739182E+04 E0= -.15739182E+04  d E =-.531846E-20  mag=    62.0000
   1 F= -.15739187E+04 E0= -.15739187E+04  d E =-.349713E-44  mag=    62.0000
   1 F= -.15739060E+04 E0= -.15739060E+04  d E =-.953496E-21  mag=    62.0000
   1 F= -.15739247E+04 E0= -.15739247E+04  d E =-.129664E-67  mag=    62.0000

       N       E                     dE             d eps       ncg     rms          rms(c)
...
DAV:  15    -0.157394471889E+04    0.12063E-01   -0.15024E-02  3585   0.707E-01    0.779E-01
DAV:  16    -0.157393148503E+04    0.13234E-01   -0.67891E-03  2940   0.846E-01    0.594E-01
DAV:  17    -0.157392312868E+04    0.83564E-02   -0.18781E-02  3465   0.843E-01    0.562E-01
DAV:  18    -0.157392440126E+04   -0.12726E-02   -0.24657E-02  3255   0.377E-01    0.977E-01
DAV:  19    -0.157392477462E+04   -0.37336E-03   -0.20232E-03  1785   0.193E-01    0.974E-01
DAV:  20    -0.157392470766E+04    0.66951E-04   -0.28322E-04  1350   0.138E-01
   1 F= -.15739247E+04 E0= -.15739247E+04  d E =-.129664E-67  mag=    62.0000

  free  energy   TOTEN  =     -1573.92470766 eV
  energy  without entropy=    -1573.92470766  energy(sigma->0) =    -1573.92470766
```

It has 1 hole more than the nominal charges would give. It started from the perfect crystal's positions, with the bonds round one or two ions bent to hold the extra charge, slightly shaken. In 23 steps F fell by 18.82 eV, E0 ended at −1573.9247 eV, and the largest force ended at 0.107 eV/Å. The cell's moment is 62.00 μB, against 56.00 without the defect. The last 16 of those steps, a run of their own, and the second sampling of k took 190 min of wall time on 60 CPU cores.

Its atoms are O 1 to 72, Se 73 to 95, Sr 96 to 103, Cd 104 to 111 and Eu 112 to 120. These are the relaxed atoms nearest to the defect, and any others that moved far, with the moments that VASP found in their spheres.

| Atom | From the defect (Å) | Offset x, y, z (Å) | Moved (Å) | Moment (μB) |
|---|---|---|---|---|
| Eu112 (the defect's) | 0.00 | 0.00 0.00 0.00 | 0.41 | 5.89 |
| O72 | 2.12 | 1.37 −0.40 1.57 | 0.47 | −0.05 |
| O71 | 2.17 | 0.25 −2.05 −0.66 | 0.32 | −0.09 |
| O13 | 2.18 | 1.22 0.73 −1.65 | 0.24 | −0.03 |
| O21 | 2.58 | −1.02 1.35 1.94 | 0.24 | −0.01 |
| O28 | 2.68 | −2.07 −1.28 1.12 | 0.14 | −0.01 |
| O2 | 2.77 | −2.42 −0.34 −1.31 | 0.30 | −0.01 |
| Cd106 | 3.33 | −3.14 0.81 0.76 | 0.22 | 0.00 |
| O22 | 3.34 | −1.86 2.75 −0.40 | 0.11 | 0.00 |
| Eu116 | 3.37 | 1.09 −2.81 1.50 | 0.09 | 6.62 |
| Sr102 | 3.61 | 0.06 2.81 −2.27 | 0.18 | 0.00 |
| Se83 | 3.62 | −0.11 1.20 3.41 | 0.08 | 0.00 |
| Eu118 | 3.63 | −1.91 −2.96 −0.87 | 0.13 | 6.64 |
| Eu113 | 3.70 | 1.50 −2.10 −2.65 | 0.27 | 6.64 |
| O63 | 4.82 | 2.01 −2.15 3.81 | 0.49 | −0.02 |
| O26 | 7.41 | 3.62 −2.98 5.73 | 0.34 | −0.01 |

VASP's levels round the last filled one were these, in eV.

```
 spin component 1
 k-point     1 :       0.2300    0.3120    0.3330
  band No.  band energies     occupation
    476       4.1260      1.00000
    477       4.1519      1.00000
    478       4.1650      1.00000
    479       4.1875      1.00000
    480       4.2169      1.00000
    481       4.3600      1.00000
    482       4.8926      0.00000
    483       5.4688      0.00000
    484       5.5305      0.00000
    485       5.7040      0.00000
    486       5.8318      0.00000
    487       5.9355      0.00000
 spin component 2
 k-point     1 :       0.2300    0.3120    0.3330
  band No.  band energies     occupation
    414       1.3949      1.00000
    415       1.4947      1.00000
    416       1.5893      1.00000
    417       1.6513      1.00000
    418       1.7417      1.00000
    419       1.9122      1.00000
    420       5.4859      0.00000
    421       5.5608      0.00000
    422       5.7359      0.00000
    423       5.8524      0.00000
    424       5.9604      0.00000
    425       6.0588      0.00000
```

The mean potential at the atoms differs from the perfect cell's so that −0.017 eV is added to each, and the perfect cell's highest filled level, 3.888 eV, is taken away. The shares are from VASP's projections on the atoms.

| Spin | Band | Level (eV) | Filling | Atoms spanned | Largest shares |
|---|---|---|---|---|---|
| up | 476 | 0.22 | 1.00 | 1.4 | Eu116 82%, Eu113 17% |
| up | 477 | 0.25 | 1.00 | 1.1 | Eu116 95%, Eu113 3% |
| up | 478 | 0.26 | 1.00 | 1.3 | Eu116 87%, Eu113 10% |
| up | 479 | 0.28 | 1.00 | 1.3 | Eu116 89%, Eu113 8% |
| up | 480 | 0.31 | 1.00 | 1.3 | Eu116 87%, Eu113 8%, Eu118 3% |
| up | 481 | 0.45 | 1.00 | 1.1 | Eu116 94%, Eu112 3% |
| up | 482 | 0.99 | 0.00 | 1.1 | Eu112 95%, Eu116 3% |
| up | 483 | 1.56 | 0.00 | 25.3 | Cd109 12%, Cd108 11%, Se85 4% |
| down | 419 | −1.99 | 1.00 | 2.5 | O72 62%, O71 9%, O13 5% |
| down | 420 | 1.58 | 0.00 | 22.8 | Cd109 13%, Cd108 12%, Se85 4% |

VASP's potentials at the atoms were these, in eV.

```
       1 -76.3706       2 -76.4630       3 -76.2476       4 -76.1064       5 -76.2634
       6 -76.2580       7 -76.4015       8 -76.4122       9 -76.3661      10 -76.1891
      11 -76.4971      12 -76.3252      13 -73.8778      14 -76.0573      15 -76.1060
      16 -76.2647      17 -76.0834      18 -75.9914      19 -76.0954      20 -76.1758
      21 -76.3264      22 -76.2591      23 -76.2428      24 -76.1828      25 -76.2237
      26 -76.1226      27 -76.3701      28 -76.4808      29 -76.0392      30 -76.3261
      31 -76.1484      32 -76.2429      33 -76.2403      34 -76.2114      35 -76.2662
      36 -76.1414      37 -76.4569      38 -76.2883      39 -76.4033      40 -76.3101
      41 -76.1972      42 -76.4831      43 -76.2027      44 -76.0586      45 -76.0320
      46 -76.4788      47 -76.2634      48 -76.2686      49 -76.3104      50 -76.2827
      51 -76.2016      52 -76.3142      53 -76.1659      54 -76.3094      55 -76.1854
      56 -76.2536      57 -76.1461      58 -76.2759      59 -76.1938      60 -76.1235
      61 -76.1942      62 -76.2417      63 -75.9685      64 -76.2458      65 -76.0403
      66 -76.3256      67 -76.0081      68 -76.2363      69 -76.1495      70 -76.2070
      71 -73.8713      72 -73.8872      73 -62.6077      74 -62.4042      75 -62.5329
      76 -62.5489      77 -62.5998      78 -62.4011      79 -62.6362      80 -62.6391
      81 -62.5811      82 -62.3934      83 -62.5478      84 -62.5682      85 -62.5973
      86 -62.6749      87 -62.6691      88 -62.5537      89 -62.5304      90 -62.4980
      91 -62.2871      92 -62.5062      93 -62.5102      94 -62.6021      95 -62.5792
      96 -41.0318      97 -40.8597      98 -41.2145      99 -41.1606     100 -41.2430
     101 -41.0899     102 -40.8624     103 -41.2815     104 -42.9064     105 -43.3363
     106 -43.6448     107 -43.3277     108 -43.4927     109 -43.4629     110 -43.2450
     111 -42.7402     112 -47.5054     113 -41.8998     114 -42.2563     115 -42.2095
     116 -41.7505     117 -42.2800     118 -42.1040     119 -42.3456     120 -42.1691
```

The point-charge model gives +0.186 eV for the images. Beyond 5.14 Å the 81 far atoms' potentials differ from the model's by +0.011 V, with a scatter of 0.089 V. So E_corr = 0.186 − (−1)(0.011) = +0.197 eV.

E_defect − E_perfect = −1573.9247 − (−1549.5052) = −24.420 eV.

With the second sampling of k the same atoms gave this.

```
   1 F= -.15738904E+04 E0= -.15738904E+04  d E =-.259020E-17  mag=    61.9994
```

There the difference is −1573.8904 − (−1549.4727) = −24.418 eV. The error bar is √(0.002² + 0.089² + 0.006²), which is rounded to 0.09 eV.

Against the pure elements, with E_F = 0, E_f = −24.420 + (0.197) − (−38.497) + (−14.159) + (−1)(3.875) = −3.76 ± 0.09 eV. It becomes −3.76 − (−6.27) + (−0.11) = 2.40 eV when fixed by the rival phases.

##### Charge −2

VASP printed this energy after each step of the relaxation, in eV, and then these last iterations.

```
   1 F= -.15569790E+04 E0= -.15569767E+04  d E =-.469643E-02  mag=    63.0000
   1 F= -.15661792E+04 E0= -.15661766E+04  d E =-.156618E+04  mag=    63.0000
   2 F= -.15673382E+04 E0= -.15673341E+04  d E =-.156734E+04  mag=    63.0000
   3 F= -.15674819E+04 E0= -.15674819E+04  d E =-.156748E+04  mag=    63.0000
   4 F= -.15678690E+04 E0= -.15678657E+04  d E =-.156787E+04  mag=    63.0000
   5 F= -.15680143E+04 E0= -.15680122E+04  d E =-.156801E+04  mag=    63.0000
   6 F= -.15680395E+04 E0= -.15680391E+04  d E =-.156804E+04  mag=    63.0000
   1 F= -.15681537E+04 E0= -.15681509E+04  d E =-.553758E-02  mag=    63.0000
   1 F= -.15684491E+04 E0= -.15684468E+04  d E =-.442062E-02  mag=    63.0000
   1 F= -.15684592E+04 E0= -.15684592E+04  d E =-.131336E-16  mag=    63.0000
   1 F= -.15684607E+04 E0= -.15684607E+04  d E =-.893873E-17  mag=    63.0000
   1 F= -.15675812E+04 E0= -.15675812E+04  d E =-.156758E+04  mag=    63.0000
   2 F= -.15688587E+04 E0= -.15688587E+04  d E =-.156886E+04  mag=    63.0000
   3 F= -.15685188E+04 E0= -.15685188E+04  d E =-.156852E+04  mag=    63.0000
   4 F= -.15689963E+04 E0= -.15689963E+04  d E =-.156900E+04  mag=    63.0000
   5 F= -.15689174E+04 E0= -.15689174E+04  d E =-.156892E+04  mag=    63.0000
   6 F= -.15690440E+04 E0= -.15690440E+04  d E =-.156904E+04  mag=    63.0000
   7 F= -.15689974E+04 E0= -.15689974E+04  d E =-.156900E+04  mag=    63.0000
   8 F= -.15690587E+04 E0= -.15690587E+04  d E =-.156906E+04  mag=    63.0000
   9 F= -.15690449E+04 E0= -.15690449E+04  d E =-.156904E+04  mag=    63.0000
  10 F= -.15690570E+04 E0= -.15690570E+04  d E =-.156906E+04  mag=    63.0000
  11 F= -.15690396E+04 E0= -.15690396E+04  d E =-.156904E+04  mag=    63.0000
  12 F= -.15690597E+04 E0= -.15690597E+04  d E =-.156906E+04  mag=    63.0000
  13 F= -.15690267E+04 E0= -.15690267E+04  d E =-.156903E+04  mag=    63.0000
  14 F= -.15690616E+04 E0= -.15690616E+04  d E =-.156906E+04  mag=    63.0000
  15 F= -.15690573E+04 E0= -.15690573E+04  d E =-.156906E+04  mag=    63.0000
   1 F= -.15690575E+04 E0= -.15690575E+04  d E =-.227787E-12  mag=    63.0000

       N       E                     dE             d eps       ncg     rms          rms(c)
DAV:   1    -0.156905740847E+04   -0.15691E+04   -0.75655E-05  1136   0.212E-01    0.411E-02
DAV:   2    -0.156905743374E+04   -0.25273E-04   -0.28775E-04  1200   0.689E-02    0.109E-01
DAV:   3    -0.156905744571E+04   -0.11972E-04   -0.11542E-04  1088   0.993E-02    0.102E-01
DAV:   4    -0.156905745502E+04   -0.93050E-05   -0.87233E-05  1088   0.466E-02
   1 F= -.15690575E+04 E0= -.15690575E+04  d E =-.227787E-12  mag=    63.0000

  free  energy   TOTEN  =     -1569.05745502 eV
  energy  without entropy=    -1569.05745502  energy(sigma->0) =    -1569.05745502
```

At this charge every ion could keep its nominal one. It started from the perfect crystal's positions, slightly shaken. In 27 steps F fell by 12.08 eV, E0 ended at −1569.0575 eV, and the largest force ended at 0.223 eV/Å. The cell's moment is 63.00 μB, against 56.00 without the defect. The last 17 of those steps, a run of their own, and the second sampling of k took 98 min of wall time on 16 CPU cores.

Its atoms are O 1 to 72, Se 73 to 95, Sr 96 to 103, Cd 104 to 111 and Eu 112 to 120. These are the relaxed atoms nearest to the defect, and any others that moved far, with the moments that VASP found in their spheres.

| Atom | From the defect (Å) | Offset x, y, z (Å) | Moved (Å) | Moment (μB) |
|---|---|---|---|---|
| Eu112 (the defect's) | 0.00 | 0.00 0.00 0.00 | 0.46 | 6.64 |
| O72 | 2.27 | 1.37 −0.49 1.75 | 0.63 | −0.05 |
| O71 | 2.32 | 0.30 −2.21 −0.63 | 0.37 | −0.09 |
| O13 | 2.33 | 1.30 0.54 −1.86 | 0.44 | −0.03 |
| O21 | 2.66 | −1.08 1.28 2.07 | 0.11 | −0.01 |
| O28 | 2.79 | −2.11 −1.41 1.16 | 0.15 | −0.01 |
| O2 | 2.88 | −2.53 −0.49 −1.30 | 0.17 | −0.01 |
| O22 | 3.24 | −1.84 2.64 −0.37 | 0.10 | 0.00 |
| Cd106 | 3.28 | −3.10 0.70 0.78 | 0.21 | 0.01 |
| Eu116 | 3.41 | 1.12 −2.84 1.52 | 0.13 | 6.63 |
| Sr102 | 3.48 | 0.11 2.65 −2.26 | 0.20 | 0.00 |
| O15 | 3.62 | 1.02 3.48 −0.06 | 0.09 | −0.01 |
| Se83 | 3.64 | −0.09 1.12 3.46 | 0.09 | 0.00 |
| Eu118 | 3.65 | −1.84 −3.05 −0.81 | 0.17 | 6.64 |
| Eu113 | 3.69 | 1.52 −2.13 −2.60 | 0.34 | 6.64 |
| O63 | 5.00 | 2.04 −2.35 3.91 | 0.61 | −0.02 |
| O26 | 7.54 | 3.72 −3.10 5.78 | 0.42 | −0.01 |

VASP's levels round the last filled one were these, in eV.

```
 spin component 1
 k-point     1 :       0.2300    0.3120    0.3330
  band No.  band energies     occupation
    477       4.5579      1.00000
    478       4.5854      1.00000
    479       4.5963      1.00000
    480       4.6300      1.00000
    481       4.6914      1.00000
    482       4.7293      1.00000
    483       5.4114      0.00000
    484       5.5835      0.00000
    485       5.6553      0.00000
    486       5.7744      0.00000
    487       5.8865      0.00000
    488       6.0212      0.00000
 spin component 2
 k-point     1 :       0.2300    0.3120    0.3330
  band No.  band energies     occupation
    414       1.7646      1.00000
    415       1.8371      1.00000
    416       1.9339      1.00000
    417       2.1189      1.00000
    418       2.1855      1.00000
    419       2.3702      1.00000
    420       5.4273      0.00000
    421       5.6135      0.00000
    422       5.6857      0.00000
    423       5.7975      0.00000
    424       5.9072      0.00000
    425       6.0545      0.00000
```

The mean potential at the atoms differs from the perfect cell's so that −0.008 eV is added to each, and the perfect cell's highest filled level, 3.888 eV, is taken away. The shares are from VASP's projections on the atoms.

| Spin | Band | Level (eV) | Filling | Atoms spanned | Largest shares |
|---|---|---|---|---|---|
| up | 477 | 0.66 | 1.00 | 1.3 | Eu116 86%, Eu112 13% |
| up | 478 | 0.69 | 1.00 | 2.1 | Eu116 61%, Eu112 34%, Eu113 3% |
| up | 479 | 0.70 | 1.00 | 1.8 | Eu116 70%, Eu112 27% |
| up | 480 | 0.73 | 1.00 | 1.5 | Eu112 81%, Eu116 12%, Eu113 3% |
| up | 481 | 0.80 | 1.00 | 1.7 | Eu116 74%, Eu112 19% |
| up | 482 | 0.83 | 1.00 | 2 | Eu116 63%, Eu112 32% |
| up | 483 | 1.52 | 0.00 | 21.1 | Cd109 16%, Cd108 9%, Se85 5% |
| down | 419 | −1.53 | 1.00 | 2.1 | O72 68%, O71 8%, Se83 5% |
| down | 420 | 1.53 | 0.00 | 19.8 | Cd109 16%, Cd108 10%, Se85 5% |

VASP's potentials at the atoms were these, in eV.

```
       1 -76.3608       2 -76.4030       3 -76.3055       4 -75.9062       5 -76.2706
       6 -76.2999       7 -76.3537       8 -76.4104       9 -76.3890      10 -76.0965
      11 -76.4671      12 -76.2645      13 -73.5948      14 -76.1356      15 -76.2324
      16 -76.3905      17 -76.1707      18 -76.0089      19 -76.2222      20 -76.0755
      21 -76.1747      22 -76.1891      23 -76.2938      24 -76.1882      25 -76.1445
      26 -76.1861      27 -76.3899      28 -76.3937      29 -75.9795      30 -76.2918
      31 -76.1969      32 -76.2997      33 -76.2248      34 -76.3417      35 -76.3554
      36 -76.2103      37 -76.5128      38 -76.3754      39 -76.4527      40 -76.3501
      41 -76.2470      42 -76.4804      43 -76.3200      44 -76.0927      45 -76.0325
      46 -76.5393      47 -76.3628      48 -76.3471      49 -76.3845      50 -76.2738
      51 -76.2024      52 -76.2343      53 -76.1745      54 -76.3309      55 -76.1622
      56 -76.3215      57 -76.2481      58 -76.4033      59 -76.2146      60 -76.1513
      61 -76.2907      62 -76.2445      63 -75.9779      64 -76.3764      65 -76.1891
      66 -76.4135      67 -75.9192      68 -76.1939      69 -76.2001      70 -76.1609
      71 -73.2566      72 -73.4021      73 -62.6670      74 -62.2930      75 -62.6230
      76 -62.6243      77 -62.5250      78 -62.5502      79 -62.6517      80 -62.6016
      81 -62.5479      82 -62.4584      83 -62.4666      84 -62.5852      85 -62.6612
      86 -62.6749      87 -62.6716      88 -62.6512      89 -62.6744      90 -62.4679
      91 -62.3348      92 -62.6097      93 -62.6535      94 -62.6032      95 -62.6721
      96 -41.0882      97 -40.9198      98 -41.2841      99 -41.2281     100 -41.2761
     101 -41.1666     102 -40.9336     103 -41.2574     104 -42.9173     105 -43.3449
     106 -43.5812     107 -43.3014     108 -43.5280     109 -43.5716     110 -43.4081
     111 -42.6839     112 -41.4126     113 -41.6697     114 -42.3941     115 -42.2447
     116 -41.3443     117 -42.3809     118 -41.9324     119 -42.3915     120 -42.3023
```

The point-charge model gives +0.744 eV for the images. Beyond 5.14 Å the 81 far atoms' potentials differ from the model's by −0.001 V, with a scatter of 0.091 V. So E_corr = 0.744 − (−2)(−0.001) = +0.741 eV.

E_defect − E_perfect = −1569.0575 − (−1549.5052) = −19.552 eV.

With the second sampling of k the same atoms gave this.

```
   1 F= -.15690410E+04 E0= -.15690410E+04  d E =-.275817E-37  mag=    63.0009
```

There the difference is −1569.0410 − (−1549.4727) = −19.568 eV. The error bar is √(0.016² + 0.182² + 0.010²), which is rounded to 0.19 eV.

Against the pure elements, with E_F = 0, E_f = −19.552 + (0.741) − (−38.497) + (−14.159) + (−2)(3.875) = −2.22 ± 0.19 eV. It becomes −2.22 − (−6.27) + (−0.11) = 3.94 eV when fixed by the rival phases.

##### Its transition levels

Its lowest states cross where E_F = (−3.76 − (−4.35))/1 = 0.59 eV, from 0 to −1 and E_F = (−2.22 − (−3.76))/1 = 1.54 eV, from −1 to −2. This leaves out charge +1, for which no run reached a usable energy, and which could add a level or replace one.

#### The Cd vacancy, on site Cd1

##### Charge −2

VASP printed this energy after each step of the relaxation, in eV, and then these last iterations.

```
   1 F= -.15198401E+04 E0= -.15198401E+04  d E =-.173309E-14  mag=    56.0000
   1 F= -.15195761E+04 E0= -.15195761E+04  d E =-.151958E+04  mag=    56.0000
   2 F= -.15204068E+04 E0= -.15204068E+04  d E =-.152041E+04  mag=    56.0000
   3 F= -.15206760E+04 E0= -.15206760E+04  d E =-.152068E+04  mag=    56.0000
   4 F= -.15205995E+04 E0= -.15205995E+04  d E =-.152060E+04  mag=    56.0000
   5 F= -.15208858E+04 E0= -.15208858E+04  d E =-.152089E+04  mag=    56.0000
   6 F= -.15207507E+04 E0= -.15207507E+04  d E =-.152075E+04  mag=    56.0000
   7 F= -.15209379E+04 E0= -.15209379E+04  d E =-.152094E+04  mag=    56.0000
   8 F= -.15209227E+04 E0= -.15209227E+04  d E =-.152092E+04  mag=    56.0000
   9 F= -.15209502E+04 E0= -.15209502E+04  d E =-.152095E+04  mag=    56.0000
  10 F= -.15209243E+04 E0= -.15209243E+04  d E =-.152092E+04  mag=    56.0000
  11 F= -.15209615E+04 E0= -.15209615E+04  d E =-.152096E+04  mag=    56.0000
  12 F= -.15209549E+04 E0= -.15209549E+04  d E =-.152095E+04  mag=    56.0000
  13 F= -.15209618E+04 E0= -.15209618E+04  d E =-.152096E+04  mag=    56.0000
  14 F= -.15209442E+04 E0= -.15209442E+04  d E =-.152094E+04  mag=    56.0000
  15 F= -.15209524E+04 E0= -.15209524E+04  d E =-.152095E+04  mag=    56.0000
  16 F= -.15209184E+04 E0= -.15209184E+04  d E =-.152092E+04  mag=    56.0000
  17 F= -.15209651E+04 E0= -.15209651E+04  d E =-.152097E+04  mag=    56.0000
  18 F= -.15209526E+04 E0= -.15209526E+04  d E =-.152095E+04  mag=    56.0000
   1 F= -.15209530E+04 E0= -.15209530E+04  d E =-.568227E-40  mag=    56.0000

       N       E                     dE             d eps       ncg     rms          rms(c)
DAV:   1    -0.152095287172E+04   -0.15210E+04   -0.23664E-03  1992   0.359E-01    0.235E-01
DAV:   2    -0.152095296126E+04   -0.89538E-04   -0.11986E-03  1600   0.194E-01    0.233E-01
DAV:   3    -0.152095296808E+04   -0.68201E-05   -0.29243E-04  1120   0.116E-01    0.217E-01
DAV:   4    -0.152095295625E+04    0.11823E-04   -0.14948E-04  1080   0.133E-01
   1 F= -.15209530E+04 E0= -.15209530E+04  d E =-.568227E-40  mag=    56.0000

  free  energy   TOTEN  =     -1520.95295625 eV
  energy  without entropy=    -1520.95295625  energy(sigma->0) =    -1520.95295625
```

At this charge every ion could keep its nominal one. It started from the perfect crystal's positions, slightly shaken. In 20 steps F fell by 1.11 eV, E0 ended at −1520.9530 eV, and the largest force ended at 0.311 eV/Å. The cell's moment is 56.00 μB, against 56.00 without the defect. The relaxation and the second sampling of k took 94 min of wall time on 16 CPU cores.

Its atoms are O 1 to 72, Se 73 to 96, Sr 97 to 104, Cd 105 to 111 and Eu 112 to 119. These are the relaxed atoms nearest to the defect, and any others that moved far, with the moments that VASP found in their spheres.

| Atom | From the defect (Å) | Offset x, y, z (Å) | Moved (Å) | Moment (μB) |
|---|---|---|---|---|
| O43 | 2.42 | 1.64 1.35 1.17 | 0.14 | 0.00 |
| O45 | 2.44 | −0.12 −2.37 0.56 | 0.20 | −0.01 |
| O3 | 2.47 | 1.87 −0.34 −1.58 | 0.14 | 0.00 |
| O10 | 2.58 | −0.95 −1.00 −2.18 | 0.18 | −0.01 |
| O13 | 2.60 | −2.54 −0.26 0.50 | 0.25 | 0.00 |
| O6 | 2.71 | −1.25 2.36 −0.44 | 0.41 | 0.00 |
| O44 | 3.25 | 0.92 −1.32 2.82 | 0.14 | 0.00 |
| Se79 | 3.29 | −1.05 2.01 2.38 | 0.07 | 0.00 |
| Se76 | 3.35 | −0.23 2.91 −1.63 | 0.13 | 0.00 |
| Se92 | 3.41 | 0.86 −2.73 1.85 | 0.05 | 0.00 |
| Se74 | 3.49 | −2.42 −0.21 −2.51 | 0.04 | 0.00 |
| O38 | 3.59 | 3.30 −1.30 0.56 | 0.11 | −0.01 |
| Eu112 | 3.62 | −1.97 −2.94 −0.80 | 0.17 | 6.64 |
| Se75 | 3.68 | 3.36 −1.00 −1.12 | 0.08 | 0.00 |

VASP's levels round the last filled one were these, in eV.

```
 spin component 1
 k-point     1 :       0.2300    0.3120    0.3330
  band No.  band energies     occupation
    462       3.7472      1.00000
    463       3.7584      1.00000
    464       3.7652      1.00000
    465       3.7742      1.00000
    466       3.7965      1.00000
    467       3.8038      1.00000
    468       5.4212      0.00000
    469       5.5567      0.00000
    470       5.6524      0.00000
    471       5.7876      0.00000
    472       5.8973      0.00000
    473       6.0098      0.00000
 spin component 2
 k-point     1 :       0.2300    0.3120    0.3330
  band No.  band energies     occupation
    406       1.0922      1.00000
    407       1.1297      1.00000
    408       1.1642      1.00000
    409       1.2041      1.00000
    410       1.3545      1.00000
    411       1.4846      1.00000
    412       5.4403      0.00000
    413       5.5791      0.00000
    414       5.6760      0.00000
    415       5.8140      0.00000
    416       5.9264      0.00000
    417       6.0337      0.00000
```

The mean potential at the atoms differs from the perfect cell's so that +0.089 eV is added to each, and the perfect cell's highest filled level, 3.888 eV, is taken away. The shares are from VASP's projections on the atoms.

| Spin | Band | Level (eV) | Filling | Atoms spanned | Largest shares |
|---|---|---|---|---|---|
| up | 467 | 0.01 | 1.00 | 1.7 | Eu112 75%, Eu115 22% |
| up | 468 | 1.62 | 0.00 | 24.5 | Cd108 13%, Cd109 10%, Se87 4% |
| down | 411 | −2.31 | 1.00 | 9.9 | O45 17%, O13 15%, O72 12% |
| down | 412 | 1.64 | 0.00 | 22.8 | Cd108 14%, Cd109 10%, Se87 4% |

VASP's potentials at the atoms were these, in eV.

```
       1 -76.4915       2 -76.4959       3 -75.8536       4 -76.2235       5 -76.3471
       6 -75.9106       7 -76.4296       8 -76.4335       9 -76.4202      10 -75.9734
      11 -76.3549      12 -76.3313      13 -75.7656      14 -76.1285      15 -76.0159
      16 -76.1229      17 -75.9558      18 -75.8292      19 -76.2004      20 -76.2650
      21 -76.1845      22 -76.4497      23 -76.3998      24 -76.3737      25 -76.2697
      26 -76.3471      27 -76.3931      28 -76.4211      29 -76.2975      30 -76.3432
      31 -76.2818      32 -76.1669      33 -76.3950      34 -76.2995      35 -76.3598
      36 -76.2567      37 -76.5922      38 -76.1388      39 -76.5280      40 -76.4270
      41 -76.3628      42 -76.5932      43 -75.7607      44 -75.9879      45 -75.5432
      46 -76.5321      47 -76.3238      48 -76.3723      49 -76.4110      50 -76.4177
      51 -76.3412      52 -76.4353      53 -76.2388      54 -76.3480      55 -76.2191
      56 -76.3355      57 -76.1770      58 -76.1057      59 -76.3212      60 -76.2074
      61 -76.3264      62 -76.3256      63 -76.3618      64 -76.3328      65 -75.9840
      66 -76.4401      67 -75.9740      68 -76.4315      69 -76.1183      70 -76.3174
      71 -76.1155      72 -75.8947      73 -62.8010      74 -62.4377      75 -62.3458
      76 -62.4970      77 -62.2476      78 -62.7581      79 -62.3398      80 -62.6822
      81 -62.5937      82 -62.6285      83 -62.6638      84 -62.5923      85 -62.6885
      86 -62.7280      87 -62.7533      88 -62.8204      89 -62.6544      90 -62.3187
      91 -62.6702      92 -62.1068      93 -62.6341      94 -62.6120      95 -62.6637
      96 -62.6601      97 -41.2196      98 -40.9753      99 -41.2547     100 -41.3409
     101 -41.3588     102 -41.0964     103 -41.0362     104 -41.3140     105 -43.2979
     106 -43.4844     107 -43.4390     108 -43.5826     109 -43.5418     110 -43.2870
     111 -43.3219     112 -42.1628     113 -42.2925     114 -42.3748     115 -42.1755
     116 -42.3746     117 -42.4455     118 -42.4665     119 -42.3178
```

The point-charge model gives +0.744 eV for the images. Beyond 5.14 Å the 80 far atoms' potentials differ from the model's by +0.069 V, with a scatter of 0.038 V. So E_corr = 0.744 − (−2)(0.069) = +0.881 eV.

E_defect − E_perfect = −1520.9530 − (−1549.5052) = 28.552 eV.

With the second sampling of k the same atoms gave this.

```
   1 F= -.15209157E+04 E0= -.15209157E+04  d E =-.127739E-11  mag=    56.0002
```

There the difference is −1520.9157 − (−1549.4727) = 28.557 eV. The error bar is √(0.005² + 0.077² + 0.018²), which is rounded to 0.08 eV.

Against the pure elements, with E_F = 0, E_f = 28.552 + (0.881) + (−19.718) + (−2)(3.875) = 1.97 ± 0.08 eV. It becomes 1.97 + (−1.23) = 0.74 eV when fixed by the rival phases.

#### The Cd interstitial, from void 1

##### Charge 0

VASP printed this energy after each step of the relaxation, in eV, and then these last iterations.

```
   1 F= -.15625818E+04 E0= -.15625818E+04  d E =-.271669E-22  mag=    56.0007
   1 F= -.15648183E+04 E0= -.15648183E+04  d E =-.162474E-25  mag=    56.0000
   1 F= -.15646198E+04 E0= -.15646198E+04  d E =-.493117E-13  mag=    56.0000
   1 F= -.15651442E+04 E0= -.15651442E+04  d E =-.149484E-61  mag=    56.0000
   1 F= -.15651057E+04 E0= -.15651057E+04  d E =-.252461E-11  mag=    56.0006
   1 F= -.15652480E+04 E0= -.15652480E+04  d E =-.216616E-12  mag=    56.0000
   1 F= -.15651473E+04 E0= -.15651473E+04  d E =-.447920E-46  mag=    55.9985
   1 F= -.15652465E+04 E0= -.15652465E+04  d E =-.668271E-14  mag=    56.0000
   1 F= -.15652465E+04 E0= -.15652465E+04  d E =-.164869E-44  mag=    56.0008
   1 F= -.15643240E+04 E0= -.15643240E+04  d E =-.156432E+04  mag=    56.0000
   2 F= -.15652976E+04 E0= -.15652976E+04  d E =-.156530E+04  mag=    56.0000
   3 F= -.15652607E+04 E0= -.15652607E+04  d E =-.156526E+04  mag=    56.0000
   4 F= -.15653193E+04 E0= -.15653193E+04  d E =-.156532E+04  mag=    56.0000
   5 F= -.15653104E+04 E0= -.15653104E+04  d E =-.156531E+04  mag=    56.0000
   6 F= -.15653103E+04 E0= -.15653103E+04  d E =-.156531E+04  mag=    56.0000
   7 F= -.15653140E+04 E0= -.15653140E+04  d E =-.156531E+04  mag=    56.0000
   8 F= -.15653031E+04 E0= -.15653031E+04  d E =-.156530E+04  mag=    56.0000
   9 F= -.15653216E+04 E0= -.15653216E+04  d E =-.156532E+04  mag=    56.0000
  10 F= -.15653063E+04 E0= -.15653063E+04  d E =-.156531E+04  mag=    56.0000
  11 F= -.15653262E+04 E0= -.15653262E+04  d E =-.156533E+04  mag=    56.0000
  12 F= -.15652809E+04 E0= -.15652809E+04  d E =-.156528E+04  mag=    56.0000
  13 F= -.15653213E+04 E0= -.15653213E+04  d E =-.156532E+04  mag=    56.0000
  14 F= -.15653178E+04 E0= -.15653178E+04  d E =-.156532E+04  mag=    56.0000
  15 F= -.15653182E+04 E0= -.15653182E+04  d E =-.156532E+04  mag=    56.0000
  16 F= -.15653144E+04 E0= -.15653144E+04  d E =-.156531E+04  mag=    56.0000
   1 F= -.15653145E+04 E0= -.15653145E+04  d E =-.577931E-50  mag=    56.0000

       N       E                     dE             d eps       ncg     rms          rms(c)
DAV:   1    -0.156531449173E+04   -0.15653E+04   -0.16425E-04  1272   0.230E-01    0.340E-02
DAV:   2    -0.156531450740E+04   -0.15669E-04   -0.24929E-04  1272   0.105E-01    0.379E-02
DAV:   3    -0.156531451612E+04   -0.87239E-05   -0.13535E-04  1104   0.701E-02    0.249E-02
DAV:   4    -0.156531452051E+04   -0.43895E-05   -0.86268E-05  1088   0.779E-02
   1 F= -.15653145E+04 E0= -.15653145E+04  d E =-.577931E-50  mag=    56.0000

  free  energy   TOTEN  =     -1565.31452051 eV
  energy  without entropy=    -1565.31452051  energy(sigma->0) =    -1565.31452051
```

It has 2 electrons more than the nominal charges would give. It started from PET-OMat's structure, with the bonds round one or two ions bent to hold the extra charge, slightly shaken. In 26 steps F fell by 2.73 eV, E0 ended at −1565.3145 eV, and the largest force ended at 0.266 eV/Å. The cell's moment is 56.00 μB, against 56.00 without the defect. The last 18 of those steps, a run of their own, and the second sampling of k took 76 min of wall time on 16 CPU cores.

Its atoms are O 1 to 72, Se 73 to 96, Sr 97 to 104, Cd 105 to 113 and Eu 114 to 121. These are the relaxed atoms nearest to the defect, and any others that moved far, with the moments that VASP found in their spheres.

| Atom | From the defect (Å) | Offset x, y, z (Å) | Moved (Å) | Moment (μB) |
|---|---|---|---|---|
| Cd113 (the defect's) | 0.00 | 0.00 0.00 0.00 |  | 0.00 |
| O45 | 2.61 | −0.53 2.56 0.01 | 0.21 | −0.01 |
| O52 | 2.64 | −2.18 −1.13 −0.95 | 0.50 | −0.01 |
| O22 | 2.66 | −0.72 −2.33 1.06 | 0.33 | 0.00 |
| Se92 | 2.71 | 0.45 2.26 1.42 | 0.34 | 0.00 |
| O18 | 2.77 | −0.55 1.27 2.40 | 0.45 | −0.01 |
| Se85 | 2.79 | 0.76 0.67 −2.60 | 0.25 | 0.00 |
| Se78 | 2.86 | −2.26 −1.61 0.70 | 0.36 | 0.00 |
| Sr103 | 2.99 | 1.59 −2.35 −0.94 | 0.33 | 0.00 |
| O60 | 2.99 | 2.26 0.77 −1.80 | 0.97 | −0.01 |
| O15 | 3.09 | 2.44 −1.40 1.28 | 0.12 | −0.01 |
| O59 | 3.26 | 0.69 −1.00 −3.02 | 0.12 | 0.00 |
| Sr98 | 3.28 | 0.57 −1.08 3.05 | 0.04 | 0.00 |
| Eu114 | 3.29 | −2.40 1.64 −1.53 | 0.05 | 6.64 |
| O44 | 4.38 | 0.35 3.80 2.14 | 0.36 | 0.00 |
| O7 | 4.44 | −3.14 −3.05 0.72 | 0.37 | 0.00 |
| O1 | 4.50 | 1.29 1.37 −4.08 | 0.52 | −0.01 |

These pairs are much closer than any of their kind in the perfect crystal: Sr–Cd at 2.99 Å.

VASP's levels round the last filled one were these, in eV.

```
 spin component 1
 k-point     1 :       0.2300    0.3120    0.3330
  band No.  band energies     occupation
    473       3.9082      1.00000
    474       3.9098      1.00000
    475       3.9203      1.00000
    476       3.9330      1.00000
    477       3.9355      1.00000
    478       3.9516      1.00000
    479       5.4690      0.00000
    480       5.5568      0.00000
    481       5.7632      0.00000
    482       5.8404      0.00000
    483       5.9468      0.00000
    484       6.0304      0.00000
 spin component 2
 k-point     1 :       0.2300    0.3120    0.3330
  band No.  band energies     occupation
    417       1.3068      1.00000
    418       1.3490      1.00000
    419       1.3670      1.00000
    420       1.4023      1.00000
    421       1.4263      1.00000
    422       3.0740      1.00000
    423       5.4885      0.00000
    424       5.6125      0.00000
    425       5.7873      0.00000
    426       5.8645      0.00000
    427       5.9717      0.00000
    428       6.0646      0.00000
```

The mean potential at the atoms differs from the perfect cell's so that −0.084 eV is added to each, and the perfect cell's highest filled level, 3.888 eV, is taken away. The shares are from VASP's projections on the atoms.

| Spin | Band | Level (eV) | Filling | Atoms spanned | Largest shares |
|---|---|---|---|---|---|
| up | 478 | −0.02 | 1.00 | 1.2 | Eu121 90%, Eu120 5% |
| up | 479 | 1.50 | 0.00 | 21.3 | Se85 12%, Cd113 9%, O1 8% |
| up | 480 | 1.58 | 0.00 | 23.5 | Se78 13%, Cd113 9%, O52 6% |
| down | 422 | −0.90 | 1.00 | 4.7 | Cd113 43%, O22 6%, O60 6% |
| down | 423 | 1.52 | 0.00 | 20.6 | Se85 13%, Cd113 9%, O1 8% |

E_defect − E_perfect = −1565.3145 − (−1549.5052) = −15.809 eV.

With the second sampling of k the same atoms gave this.

```
   1 F= -.15652892E+04 E0= -.15652892E+04  d E =-.815167E-12  mag=    56.0008
```

There the difference is −1565.2892 − (−1549.4727) = −15.817 eV. The error bar is √(0.007² + 0.018²), which is rounded to 0.02 eV.

Against the pure elements, with E_F = 0, E_f = −15.809 − (−19.718) = 3.91 ± 0.02 eV. It becomes 3.91 − (−1.23) = 5.14 eV when fixed by the rival phases.

#### The Cd-on-Sr antisite, on site Sr2

##### Charge 0

VASP printed this energy after each step of the relaxation, in eV, and then these last iterations.

```
   1 F= -.15494711E+04 E0= -.15494711E+04  d E =-.906193E-13  mag=    56.0000
   1 F= -.15490281E+04 E0= -.15490281E+04  d E =-.154903E+04  mag=    56.0000
   2 F= -.15495662E+04 E0= -.15495662E+04  d E =-.154957E+04  mag=    56.0000
   3 F= -.15495279E+04 E0= -.15495279E+04  d E =-.154953E+04  mag=    56.0000
   4 F= -.15495950E+04 E0= -.15495950E+04  d E =-.154960E+04  mag=    56.0000
   5 F= -.15495764E+04 E0= -.15495764E+04  d E =-.154958E+04  mag=    56.0000
   6 F= -.15495969E+04 E0= -.15495969E+04  d E =-.154960E+04  mag=    56.0000
   7 F= -.15495291E+04 E0= -.15495291E+04  d E =-.154953E+04  mag=    56.0000
   8 F= -.15495908E+04 E0= -.15495908E+04  d E =-.154959E+04  mag=    56.0000
   9 F= -.15495930E+04 E0= -.15495930E+04  d E =-.154959E+04  mag=    56.0000
  10 F= -.15495851E+04 E0= -.15495851E+04  d E =-.154959E+04  mag=    56.0000
  11 F= -.15495868E+04 E0= -.15495868E+04  d E =-.154959E+04  mag=    56.0000
  12 F= -.15495801E+04 E0= -.15495801E+04  d E =-.154958E+04  mag=    56.0000
   1 F= -.15495802E+04 E0= -.15495802E+04  d E =-.180741E-11  mag=    56.0000
   1 F= -.15495978E+04 E0= -.15495978E+04  d E =-.424413E-51  mag=    56.0000

       N       E                     dE             d eps       ncg     rms          rms(c)
...
DAV:  12    -0.154960908192E+04    0.47790E-02   -0.42164E-03  2320   0.342E-01    0.120E+00
DAV:  13    -0.154960416791E+04    0.49140E-02   -0.44149E-03  2144   0.526E-01    0.982E-01
DAV:  14    -0.154959984947E+04    0.43184E-02   -0.89146E-03  2840   0.621E-01    0.713E-01
DAV:  15    -0.154959785830E+04    0.19912E-02   -0.65575E-03  2936   0.497E-01    0.423E-01
DAV:  16    -0.154959758783E+04    0.27047E-03   -0.43124E-03  2352   0.260E-01    0.660E-01
DAV:  17    -0.154959780461E+04   -0.21677E-03   -0.22204E-03  1424   0.209E-01
   1 F= -.15495978E+04 E0= -.15495978E+04  d E =-.424413E-51  mag=    56.0000

  free  energy   TOTEN  =     -1549.59780461 eV
  energy  without entropy=    -1549.59780461  energy(sigma->0) =    -1549.59780461
```

At this charge every ion could keep its nominal one. It started from PET-OMat's structure, slightly shaken. In 15 steps F fell by 0.13 eV, E0 ended at −1549.5978 eV, and the largest force ended at 0.169 eV/Å. The cell's moment is 56.00 μB, against 56.00 without the defect. The relaxation and the second sampling of k took 68 min of wall time on 16 CPU cores.

Its atoms are O 1 to 72, Se 73 to 96, Sr 97 to 103, Cd 104 to 112 and Eu 113 to 120. These are the relaxed atoms nearest to the defect, and any others that moved far, with the moments that VASP found in their spheres.

| Atom | From the defect (Å) | Offset x, y, z (Å) | Moved (Å) | Moment (μB) |
|---|---|---|---|---|
| Cd104 (the defect's) | 0.00 | 0.00 0.00 0.00 | 0.08 | 0.00 |
| O15 | 2.37 | 1.78 −0.25 −1.53 | 0.15 | −0.01 |
| O25 | 2.37 | −2.21 0.08 0.84 | 0.13 | −0.01 |
| O18 | 2.37 | −1.07 1.92 −0.88 | 0.15 | −0.01 |
| O21 | 2.38 | −0.28 −2.34 0.35 | 0.17 | 0.00 |
| O22 | 2.41 | −1.03 −0.99 −1.95 | 0.06 | 0.00 |
| O19 | 2.45 | 1.61 1.59 0.93 | 0.09 | 0.00 |
| O20 | 2.53 | 0.71 −0.93 2.24 | 0.15 | 0.00 |
| Se84 | 3.18 | 0.71 −2.58 1.71 | 0.12 | 0.00 |
| Se92 | 3.47 | −0.06 3.00 −1.75 | 0.06 | 0.00 |
| O14 | 3.48 | 3.15 −1.40 0.48 | 0.08 | 0.00 |
| Se78 | 3.52 | −2.53 −0.30 −2.42 | 0.04 | 0.00 |
| Se83 | 3.52 | −0.95 2.44 2.36 | 0.03 | 0.00 |
| Se79 | 3.65 | 3.33 −0.96 −1.15 | 0.06 | 0.00 |

VASP's levels round the last filled one were these, in eV.

```
 spin component 1
 k-point     1 :       0.2300    0.3120    0.3330
  band No.  band energies     occupation
    468       3.7592      1.00000
    469       3.7681      1.00000
    470       3.7711      1.00000
    471       3.7737      1.00000
    472       3.7999      1.00000
    473       3.8124      1.00000
    474       5.4927      0.00000
    475       5.5877      0.00000
    476       5.7088      0.00000
    477       5.8243      0.00000
    478       5.9128      0.00000
    479       6.0177      0.00000
 spin component 2
 k-point     1 :       0.2300    0.3120    0.3330
  band No.  band energies     occupation
    412       1.1435      1.00000
    413       1.1598      1.00000
    414       1.2318      1.00000
    415       1.2675      1.00000
    416       1.2883      1.00000
    417       1.3453      1.00000
    418       5.5168      0.00000
    419       5.6093      0.00000
    420       5.7320      0.00000
    421       5.8437      0.00000
    422       5.9340      0.00000
    423       6.0401      0.00000
```

The mean potential at the atoms differs from the perfect cell's so that +0.041 eV is added to each, and the perfect cell's highest filled level, 3.888 eV, is taken away. The shares are from VASP's projections on the atoms.

| Spin | Band | Level (eV) | Filling | Atoms spanned | Largest shares |
|---|---|---|---|---|---|
| up | 473 | −0.03 | 1.00 | 1.2 | Eu120 92%, Eu114 4% |
| up | 474 | 1.65 | 0.00 | 41.8 | Cd105 8%, Cd106 7%, Cd104 5% |
| down | 417 | −2.50 | 1.00 | 31.6 | O21 8%, O30 7%, O25 6% |
| down | 418 | 1.67 | 0.00 | 38.5 | Cd105 9%, Cd106 8%, Cd104 5% |

E_defect − E_perfect = −1549.5978 − (−1549.5052) = −0.093 eV.

With the second sampling of k the same atoms gave this.

```
   1 F= -.15495663E+04 E0= -.15495663E+04  d E =-.882835E-12  mag=    56.0008
```

There the difference is −1549.5663 − (−1549.4727) = −0.094 eV. The error bar is √(0.001² + 0.006²), which is rounded to 0.01 eV.

Against the pure elements, with E_F = 0, E_f = −0.093 + (−14.833) − (−19.718) = 4.79 ± 0.01 eV. It becomes 4.79 + (−5.95) − (−1.23) = 0.07 eV when fixed by the rival phases.

##### Charge −1

VASP printed this energy after each step of the relaxation, in eV, and then these last iterations.

```
   1 F= -.15433356E+04 E0= -.15433356E+04  d E =-.476831E-49  mag=    57.0000
   1 F= -.15424453E+04 E0= -.15424453E+04  d E =-.866694E-14  mag=    57.0000
   1 F= -.15438863E+04 E0= -.15438863E+04  d E =-.112827E-11  mag=    55.0002
   1 F= -.15436157E+04 E0= -.15436157E+04  d E =-.220916E-27  mag=    56.9742
   1 F= -.15440359E+04 E0= -.15440359E+04  d E =-.328587E-18  mag=    54.9962
   1 F= -.15439064E+04 E0= -.15439064E+04  d E =-.135509E-14  mag=    55.0000
   1 F= -.15440357E+04 E0= -.15440357E+04  d E =-.375919E-16  mag=    55.0000
   1 F= -.15440461E+04 E0= -.15440461E+04  d E =-.480582E-14  mag=    57.0000
   1 F= -.15429853E+04 E0= -.15429853E+04  d E =-.154299E+04  mag=    57.0000
   2 F= -.15441030E+04 E0= -.15441030E+04  d E =-.154410E+04  mag=    57.0007
   3 F= -.15440403E+04 E0= -.15440403E+04  d E =-.154404E+04  mag=    57.0006
   4 F= -.15441124E+04 E0= -.15441124E+04  d E =-.154411E+04  mag=    56.9997
   5 F= -.15441034E+04 E0= -.15441034E+04  d E =-.154410E+04  mag=    57.0000
   6 F= -.15441152E+04 E0= -.15441152E+04  d E =-.154412E+04  mag=    57.0000
   7 F= -.15440897E+04 E0= -.15440897E+04  d E =-.154409E+04  mag=    56.9998
   8 F= -.15441117E+04 E0= -.15441117E+04  d E =-.154411E+04  mag=    56.9999
   9 F= -.15441012E+04 E0= -.15441012E+04  d E =-.154410E+04  mag=    57.0002
  10 F= -.15441022E+04 E0= -.15441022E+04  d E =-.154410E+04  mag=    57.0003
  11 F= -.15440712E+04 E0= -.15440712E+04  d E =-.154407E+04  mag=    56.9997
  12 F= -.15441144E+04 E0= -.15441144E+04  d E =-.154411E+04  mag=    56.9999
   1 F= -.15441149E+04 E0= -.15441149E+04  d E =-.964024E-17  mag=    57.0000

       N       E                     dE             d eps       ncg     rms          rms(c)
DAV:   1    -0.154411480066E+04   -0.15441E+04   -0.11703E-03  1875   0.276E-01    0.643E-02
DAV:   2    -0.154411486034E+04   -0.59684E-04   -0.84184E-04  1530   0.175E-01    0.614E-02
DAV:   3    -0.154411486618E+04   -0.58438E-05   -0.20659E-04  1170   0.998E-02    0.599E-02
DAV:   4    -0.154411487472E+04   -0.85323E-05   -0.13284E-04  1170   0.111E-01
   1 F= -.15441149E+04 E0= -.15441149E+04  d E =-.964024E-17  mag=    57.0000

  free  energy   TOTEN  =     -1544.11487472 eV
  energy  without entropy=    -1544.11487472  energy(sigma->0) =    -1544.11487472
```

It has 1 electron more than the nominal charges would give. It started from the perfect crystal's positions, with the bonds round one or two ions bent to hold the extra charge, slightly shaken. In 21 steps F fell by 0.78 eV, E0 ended at −1544.1149 eV, and the largest force ended at 0.134 eV/Å. The cell's moment is 57.00 μB, against 56.00 without the defect. The last 14 of those steps, a run of their own, and the second sampling of k took 30 min of wall time on 60 CPU cores.

Its atoms are O 1 to 72, Se 73 to 96, Sr 97 to 103, Cd 104 to 112 and Eu 113 to 120. These are the relaxed atoms nearest to the defect, and any others that moved far, with the moments that VASP found in their spheres.

| Atom | From the defect (Å) | Offset x, y, z (Å) | Moved (Å) | Moment (μB) |
|---|---|---|---|---|
| Cd104 (the defect's) | 0.00 | 0.00 0.00 0.00 | 0.12 | 0.27 |
| O25 | 2.47 | −2.31 0.07 0.87 | 0.04 | 0.00 |
| O21 | 2.48 | −0.31 −2.42 0.48 | 0.07 | 0.02 |
| O22 | 2.49 | −1.03 −1.09 −1.98 | 0.06 | 0.02 |
| O15 | 2.53 | 1.95 −0.31 −1.59 | 0.07 | 0.01 |
| O18 | 2.59 | −1.23 2.05 −0.98 | 0.13 | 0.03 |
| O19 | 2.59 | 1.68 1.70 1.00 | 0.06 | 0.01 |
| O20 | 2.81 | 0.83 −1.11 2.44 | 0.11 | 0.02 |
| Se84 | 3.31 | 0.75 −2.69 1.78 | 0.03 | 0.01 |
| Se92 | 3.49 | −0.08 3.01 −1.76 | 0.03 | 0.01 |
| Se78 | 3.50 | −2.53 −0.35 −2.40 | 0.02 | 0.01 |
| Se83 | 3.50 | −0.92 2.42 2.36 | 0.03 | 0.01 |
| O14 | 3.56 | 3.23 −1.43 0.48 | 0.12 | 0.01 |
| Se79 | 3.79 | 3.47 −1.00 −1.15 | 0.05 | 0.02 |

VASP's levels round the last filled one were these, in eV.

```
 spin component 1
 k-point     1 :       0.2300    0.3120    0.3330
  band No.  band energies     occupation
    469       3.8108      1.00000
    470       3.8158      1.00000
    471       3.8353      1.00000
    472       3.8611      1.00000
    473       3.8776      1.00000
    474       5.1371      1.00000
    475       5.5453      0.00000
    476       5.6043      0.00000
    477       5.7094      0.00000
    478       5.8218      0.00000
    479       6.0059      0.00000
    480       6.0208      0.00000
 spin component 2
 k-point     1 :       0.2300    0.3120    0.3330
  band No.  band energies     occupation
    412       1.1422      1.00000
    413       1.1875      1.00000
    414       1.2138      1.00000
    415       1.2475      1.00000
    416       1.2758      1.00000
    417       1.4014      1.00000
    418       5.5028      0.00000
    419       5.5962      0.00000
    420       5.7002      0.00000
    421       5.7895      0.00000
    422       5.8728      0.00000
    423       6.0403      0.00000
```

The mean potential at the atoms differs from the perfect cell's so that +0.041 eV is added to each, and the perfect cell's highest filled level, 3.888 eV, is taken away. The shares are from VASP's projections on the atoms.

| Spin | Band | Level (eV) | Filling | Atoms spanned | Largest shares |
|---|---|---|---|---|---|
| up | 474 | 1.29 | 1.00 | 5.4 | Cd104 42%, O18 5%, Se94 4% |
| up | 475 | 1.70 | 0.00 | 44.6 | Cd110 7%, Cd109 7%, Cd105 4% |
| down | 417 | −2.45 | 1.00 | 15.6 | O21 14%, O30 10%, Se84 9% |
| down | 418 | 1.66 | 0.00 | 35.4 | Cd104 11%, Cd110 6%, Cd109 6% |

VASP's potentials at the atoms were these, in eV.

```
       1 -76.4193       2 -76.3436       3 -76.3737       4 -76.3329       5 -76.3239
       6 -76.4299       7 -76.2446       8 -76.2518       9 -76.2763      10 -76.3982
      11 -76.1885      12 -76.1602      13 -76.2516      14 -76.1140      15 -76.0166
      16 -76.3346      17 -76.1329      18 -75.9961      19 -75.7655      20 -75.9772
      21 -75.9672      22 -76.2250      23 -76.2681      24 -76.2412      25 -76.0488
      26 -76.1929      27 -76.3240      28 -76.2725      29 -76.1612      30 -76.0739
      31 -76.1902      32 -76.3107      33 -76.2322      34 -76.0775      35 -76.2697
      36 -76.1248      37 -76.4542      38 -76.3123      39 -76.4121      40 -76.2812
      41 -76.1756      42 -76.4672      43 -76.3318      44 -76.1601      45 -76.1402
      46 -76.4005      47 -76.2058      48 -76.2241      49 -76.3010      50 -76.2999
      51 -76.2101      52 -76.2662      53 -76.1473      54 -76.1736      55 -76.0917
      56 -76.1942      57 -76.0636      58 -76.3180      59 -76.2471      60 -76.2178
      61 -76.1541      62 -76.3173      63 -76.2217      64 -76.1648      65 -76.0193
      66 -76.2597      67 -76.1962      68 -76.3452      69 -76.2377      70 -76.1858
      71 -76.2484      72 -76.0742      73 -62.6626      74 -62.5901      75 -62.5853
      76 -62.6560      77 -62.5021      78 -62.5279      79 -62.3100      80 -62.5002
      81 -62.3655      82 -62.4937      83 -62.4372      84 -62.3050      85 -62.6346
      86 -62.5836      87 -62.6142      88 -62.6822      89 -62.5348      90 -62.6255
      91 -62.5328      92 -62.3484      93 -62.4751      94 -62.2469      95 -62.6054
      96 -62.5106      97 -41.1062      98 -41.2191      99 -41.0746     100 -41.1931
     101 -40.9632     102 -41.1704     103 -41.1849     104 -42.5854     105 -43.3561
     106 -43.3272     107 -43.2389     108 -43.3300     109 -43.3874     110 -43.3445
     111 -43.2901     112 -43.1983     113 -42.3404     114 -42.2939     115 -42.3237
     116 -42.0783     117 -42.3730     118 -42.3652     119 -42.3339     120 -42.1533
```

The point-charge model gives +0.186 eV for the images. Beyond 5.14 Å the 80 far atoms' potentials differ from the model's by +0.018 V, with a scatter of 0.029 V. So E_corr = 0.186 − (−1)(0.018) = +0.204 eV.

E_defect − E_perfect = −1544.1149 − (−1549.5052) = 5.390 eV.

With the second sampling of k the same atoms gave this.

```
   1 F= -.15440803E+04 E0= -.15440803E+04  d E =-.529161E-14  mag=    57.0011
```

There the difference is −1544.0803 − (−1549.4727) = 5.392 eV. The error bar is √(0.002² + 0.029² + 0.006²), which is rounded to 0.03 eV.

Against the pure elements, with E_F = 0, E_f = 5.390 + (0.204) + (−14.833) − (−19.718) + (−1)(3.875) = 6.60 ± 0.03 eV. It becomes 6.60 + (−5.95) − (−1.23) = 1.89 eV when fixed by the rival phases.

##### Its transition levels

Of these states, that at 0 is lowest for every Fermi level in the gap. This leaves out charges +1 and +2, for which no run reached a usable energy, and which could add a level.

#### The Cd-on-Eu antisite, on site Eu3

##### Charge 0

VASP printed this energy after each step of the relaxation, in eV, and then these last iterations.

```
   1 F= -.15258124E+04 E0= -.15258124E+04  d E =-.693365E-17  mag=    49.0000
   1 F= -.15255375E+04 E0= -.15255375E+04  d E =-.152554E+04  mag=    49.0000
   2 F= -.15259313E+04 E0= -.15259313E+04  d E =-.152593E+04  mag=    49.0000
   3 F= -.15258854E+04 E0= -.15258854E+04  d E =-.152589E+04  mag=    49.0000
   4 F= -.15259685E+04 E0= -.15259685E+04  d E =-.152597E+04  mag=    49.0000
   5 F= -.15259503E+04 E0= -.15259503E+04  d E =-.152595E+04  mag=    49.0000
   6 F= -.15259706E+04 E0= -.15259706E+04  d E =-.152597E+04  mag=    49.0000
   7 F= -.15259030E+04 E0= -.15259030E+04  d E =-.152590E+04  mag=    49.0000
   8 F= -.15259715E+04 E0= -.15259715E+04  d E =-.152597E+04  mag=    49.0000
   9 F= -.15259624E+04 E0= -.15259624E+04  d E =-.152596E+04  mag=    49.0000
  10 F= -.15259662E+04 E0= -.15259662E+04  d E =-.152597E+04  mag=    49.0000
  11 F= -.15259159E+04 E0= -.15259159E+04  d E =-.152592E+04  mag=    49.0000
  12 F= -.15259754E+04 E0= -.15259754E+04  d E =-.152598E+04  mag=    49.0000
  13 F= -.15259564E+04 E0= -.15259564E+04  d E =-.152596E+04  mag=    49.0000
   1 F= -.15259567E+04 E0= -.15259567E+04  d E =-.152265E-15  mag=    49.0000
   1 F= -.15259755E+04 E0= -.15259755E+04  d E =-.308941E-13  mag=    49.0000

       N       E                     dE             d eps       ncg     rms          rms(c)
...
DAV:  13    -0.152598026563E+04    0.15424E-02   -0.11753E-02  3032   0.381E-01    0.574E-01
DAV:  14    -0.152597798111E+04    0.22845E-02   -0.39548E-04  1232   0.315E-01    0.423E-01
DAV:  15    -0.152597543055E+04    0.25506E-02   -0.58387E-03  2360   0.512E-01    0.253E-01
DAV:  16    -0.152597530443E+04    0.12612E-03   -0.50462E-03  2424   0.323E-01    0.497E-01
DAV:  17    -0.152597553265E+04   -0.22821E-03   -0.24838E-03  1448   0.181E-01    0.343E-01
DAV:  18    -0.152597546422E+04    0.68421E-04   -0.27581E-04  1200   0.199E-01
   1 F= -.15259755E+04 E0= -.15259755E+04  d E =-.308941E-13  mag=    49.0000

  free  energy   TOTEN  =     -1525.97546422 eV
  energy  without entropy=    -1525.97546422  energy(sigma->0) =    -1525.97546422
```

At this charge every ion could keep its nominal one. It started from PET-OMat's structure, slightly shaken. In 16 steps F fell by 0.16 eV, E0 ended at −1525.9755 eV, and the largest force ended at 0.165 eV/Å. The cell's moment is 49.00 μB, against 56.00 without the defect. The relaxation and the second sampling of k took 70 min of wall time on 16 CPU cores.

Its atoms are O 1 to 72, Se 73 to 96, Sr 97 to 104, Cd 105 to 113 and Eu 114 to 120. These are the relaxed atoms nearest to the defect, and any others that moved far, with the moments that VASP found in their spheres.

| Atom | From the defect (Å) | Offset x, y, z (Å) | Moved (Å) | Moment (μB) |
|---|---|---|---|---|
| Cd109 (the defect's) | 0.00 | 0.00 0.00 0.00 | 0.16 | 0.00 |
| O69 | 2.32 | −0.15 −2.27 0.43 | 0.31 | 0.00 |
| O31 | 2.32 | 1.60 1.29 1.08 | 0.17 | −0.01 |
| O70 | 2.35 | −0.98 −0.84 −1.97 | 0.06 | −0.01 |
| O30 | 2.37 | −1.18 1.98 −0.55 | 0.12 | 0.00 |
| O63 | 2.42 | 1.84 −0.11 −1.58 | 0.11 | −0.01 |
| O1 | 2.51 | −2.44 −0.16 0.56 | 0.08 | 0.00 |
| O32 | 2.95 | 0.86 −1.19 2.56 | 0.11 | −0.02 |
| Se76 | 3.32 | 0.86 −2.68 1.75 | 0.11 | 0.00 |
| Se84 | 3.32 | −0.29 2.78 −1.79 | 0.05 | 0.00 |
| Se75 | 3.38 | −1.09 2.04 2.46 | 0.04 | 0.00 |
| Se82 | 3.51 | −2.50 −0.16 −2.46 | 0.03 | 0.00 |
| O26 | 3.51 | 3.23 −1.30 0.42 | 0.08 | −0.01 |
| Se83 | 3.67 | 3.38 −0.80 −1.20 | 0.04 | 0.00 |

VASP's levels round the last filled one were these, in eV.

```
 spin component 1
 k-point     1 :       0.2300    0.3120    0.3330
  band No.  band energies     occupation
    461       3.7851      1.00000
    462       3.7866      1.00000
    463       3.8076      1.00000
    464       3.8159      1.00000
    465       3.8289      1.00000
    466       3.8313      1.00000
    467       5.4634      0.00000
    468       5.5807      0.00000
    469       5.6827      0.00000
    470       5.8137      0.00000
    471       5.8278      0.00000
    472       6.0303      0.00000
 spin component 2
 k-point     1 :       0.2300    0.3120    0.3330
  band No.  band energies     occupation
    412       1.1564      1.00000
    413       1.1856      1.00000
    414       1.2509      1.00000
    415       1.2641      1.00000
    416       1.2965      1.00000
    417       1.3298      1.00000
    418       5.4755      0.00000
    419       5.5983      0.00000
    420       5.7022      0.00000
    421       5.8292      0.00000
    422       5.8421      0.00000
    423       6.0523      0.00000
```

The mean potential at the atoms differs from the perfect cell's so that +0.033 eV is added to each, and the perfect cell's highest filled level, 3.888 eV, is taken away. The shares are from VASP's projections on the atoms.

| Spin | Band | Level (eV) | Filling | Atoms spanned | Largest shares |
|---|---|---|---|---|---|
| up | 466 | −0.02 | 1.00 | 1.5 | Eu120 80%, Eu115 14%, Eu117 3% |
| up | 467 | 1.61 | 0.00 | 26.6 | Cd109 15%, Cd111 5%, Se86 4% |
| down | 417 | −2.52 | 1.00 | 52.7 | O72 4%, O44 4%, O13 4% |
| down | 418 | 1.62 | 0.00 | 24.5 | Cd109 16%, Cd111 5%, Cd106 5% |

E_defect − E_perfect = −1525.9755 − (−1549.5052) = 23.530 eV.

With the second sampling of k the same atoms gave this.

```
   1 F= -.15259476E+04 E0= -.15259476E+04  d E =-.206081E-19  mag=    49.0010
```

There the difference is −1525.9476 − (−1549.4727) = 23.525 eV. The error bar is √(0.005² + 0.006²), which is rounded to 0.01 eV.

Against the pure elements, with E_F = 0, E_f = 23.530 + (−38.497) − (−19.718) = 4.75 ± 0.01 eV. It becomes 4.75 + (−6.27) − (−1.23) = −0.29 eV when fixed by the rival phases.

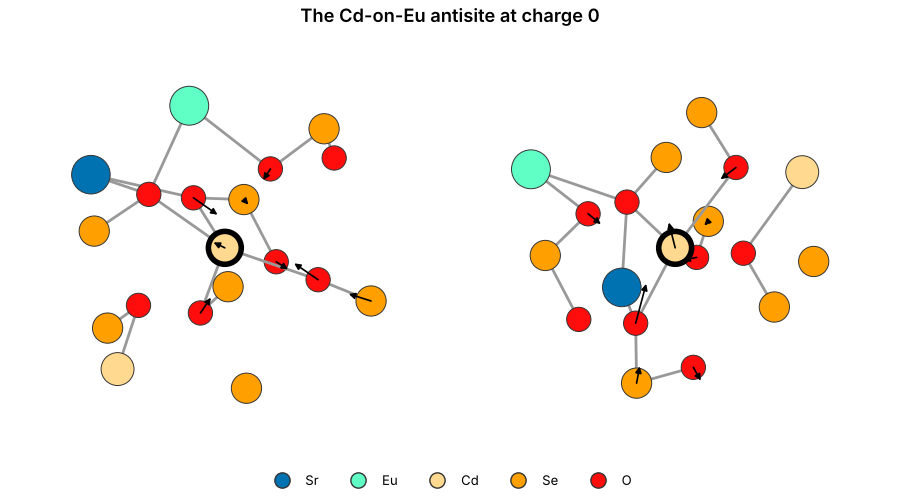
The relaxed atoms within 4.0 Å of the Cd-on-Eu antisite at charge 0, in two views. The defect's own atom has a thick black ring. An arrow starts at an atom's new place and shows the move that brought it there, 4 times enlarged, where that is over 0.1 Å.

##### Charge −1

VASP printed this energy after each step of the relaxation, in eV, and then these last iterations.

```
   1 F= -.15200902E+04 E0= -.15200902E+04  d E =-.184373E-43  mag=    50.0000
   1 F= -.15193962E+04 E0= -.15193962E+04  d E =-.427411E-60  mag=    50.0000
   1 F= -.15204656E+04 E0= -.15204656E+04  d E =-.187556E-21  mag=    48.0001
   1 F= -.15204039E+04 E0= -.15204039E+04  d E =-.280992E-24  mag=    50.0000
   1 F= -.15205926E+04 E0= -.15205926E+04  d E =-.219464E-38  mag=    49.9843
   1 F= -.15203544E+04 E0= -.15203544E+04  d E =-.631579E-12  mag=    50.0000
   1 F= -.15206345E+04 E0= -.15206345E+04  d E =-.248618E-48  mag=    50.0000
   1 F= -.15206103E+04 E0= -.15206103E+04  d E =-.459169E-14  mag=    50.0000
   1 F= -.15206578E+04 E0= -.15206578E+04  d E =-.253266E-45  mag=    50.0000
   1 F= -.15206390E+04 E0= -.15206390E+04  d E =-.177012E-49  mag=    50.0000
   1 F= -.15206599E+04 E0= -.15206599E+04  d E =-.578008E-44  mag=    50.0000
   1 F= -.15206353E+04 E0= -.15206353E+04  d E =-.319563E-34  mag=    49.9996
   1 F= -.15206679E+04 E0= -.15206679E+04  d E =-.179844E-40  mag=    50.0000
   1 F= -.15206584E+04 E0= -.15206584E+04  d E =-.468758E-42  mag=    50.0000
   1 F= -.15206682E+04 E0= -.15206682E+04  d E =-.224623E-36  mag=    50.0000
   1 F= -.15206522E+04 E0= -.15206522E+04  d E =-.348250E-37  mag=    50.0002
   1 F= -.15206706E+04 E0= -.15206706E+04  d E =-.955624E-40  mag=    50.0000
   1 F= -.15206464E+04 E0= -.15206464E+04  d E =-.173059E-42  mag=    50.0022
   1 F= -.15206595E+04 E0= -.15206595E+04  d E =-.422692E-34  mag=    50.0000
   1 F= -.15206719E+04 E0= -.15206719E+04  d E =-.429369E-35  mag=    49.9997

       N       E                     dE             d eps       ncg     rms          rms(c)
...
DAV:  11    -0.152071054847E+04    0.29727E-01   -0.38810E-02  3080   0.863E-01    0.911E-01
DAV:  12    -0.152068779807E+04    0.22750E-01   -0.28970E-02  3112   0.923E-01    0.664E-01
DAV:  13    -0.152067275093E+04    0.15047E-01   -0.28538E-02  3168   0.108E+00    0.502E-01
DAV:  14    -0.152067000018E+04    0.27508E-02   -0.33229E-02  3184   0.873E-01    0.622E-01
DAV:  15    -0.152067210369E+04   -0.21035E-02   -0.21698E-02  2984   0.293E-01    0.672E-01
DAV:  16    -0.152067187125E+04    0.23244E-03   -0.82550E-04  1336   0.209E-01
   1 F= -.15206719E+04 E0= -.15206719E+04  d E =-.429369E-35  mag=    49.9997

  free  energy   TOTEN  =     -1520.67187125 eV
  energy  without entropy=    -1520.67187125  energy(sigma->0) =    -1520.67187125
```

It has 1 electron more than the nominal charges would give. It started from the perfect crystal's positions, with the bonds round one or two ions bent to hold the extra charge, slightly shaken. In 20 steps F fell by 0.58 eV, E0 ended at −1520.6719 eV, and the largest force ended at 0.214 eV/Å. The cell's moment is 50.00 μB, against 56.00 without the defect. The relaxation and the second sampling of k took 347 min of wall time on 16 CPU cores.

Its atoms are O 1 to 72, Se 73 to 96, Sr 97 to 104, Cd 105 to 113 and Eu 114 to 120. These are the relaxed atoms nearest to the defect, and any others that moved far, with the moments that VASP found in their spheres.

| Atom | From the defect (Å) | Offset x, y, z (Å) | Moved (Å) | Moment (μB) |
|---|---|---|---|---|
| Cd109 (the defect's) | 0.00 | 0.00 0.00 0.00 | 0.13 | 0.31 |
| O70 | 2.47 | −1.01 −0.88 −2.07 | 0.06 | 0.03 |
| O31 | 2.47 | 1.68 1.42 1.12 | 0.04 | 0.01 |
| O69 | 2.53 | −0.26 −2.45 0.56 | 0.11 | 0.03 |
| O1 | 2.64 | −2.58 −0.15 0.52 | 0.08 | 0.01 |
| O63 | 2.65 | 2.01 −0.07 −1.72 | 0.11 | 0.01 |
| O30 | 2.69 | −1.38 2.25 −0.54 | 0.20 | 0.04 |
| O32 | 3.06 | 0.92 −1.28 2.62 | 0.24 | −0.01 |
| Se84 | 3.35 | −0.36 2.83 −1.77 | 0.05 | 0.01 |
| Se75 | 3.38 | −1.11 2.07 2.43 | 0.03 | 0.01 |
| Se76 | 3.40 | 0.85 −2.76 1.79 | 0.02 | 0.00 |
| O26 | 3.53 | 3.27 −1.29 0.36 | 0.11 | 0.00 |
| Se82 | 3.54 | −2.52 −0.14 −2.48 | 0.02 | 0.01 |
| Se83 | 3.80 | 3.50 −0.80 −1.25 | 0.09 | 0.01 |

VASP's levels round the last filled one were these, in eV.

```
 spin component 1
 k-point     1 :       0.2300    0.3120    0.3330
  band No.  band energies     occupation
    462       3.7872      1.00000
    463       3.7960      1.00000
    464       3.8116      1.00000
    465       3.8411      1.00000
    466       3.8510      1.00000
    467       4.8587      1.00000
    468       5.5486      0.00000
    469       5.6372      0.00000
    470       5.7093      0.00000
    471       5.8095      0.00000
    472       6.0028      0.00000
    473       6.0757      0.00000
 spin component 2
 k-point     1 :       0.2300    0.3120    0.3330
  band No.  band energies     occupation
    412       1.1490      1.00000
    413       1.1786      1.00000
    414       1.2178      1.00000
    415       1.2260      1.00000
    416       1.3162      1.00000
    417       1.3455      1.00000
    418       5.3960      0.00000
    419       5.5997      0.00000
    420       5.6691      0.00000
    421       5.7673      0.00000
    422       5.8398      0.00000
    423       6.0362      0.00000
```

The mean potential at the atoms differs from the perfect cell's so that +0.034 eV is added to each, and the perfect cell's highest filled level, 3.888 eV, is taken away. The shares are from VASP's projections on the atoms.

| Spin | Band | Level (eV) | Filling | Atoms spanned | Largest shares |
|---|---|---|---|---|---|
| up | 467 | 1.01 | 1.00 | 4.2 | Cd109 48%, O30 5%, O70 5% |
| up | 468 | 1.70 | 0.00 | 31.1 | Cd110 11%, Cd111 9%, Se87 5% |
| down | 417 | −2.51 | 1.00 | 29.4 | O30 10%, O21 7%, O12 6% |
| down | 418 | 1.54 | 0.00 | 9.9 | Cd109 30%, Se86 4%, O30 4% |

VASP's potentials at the atoms were these, in eV.

```
       1 -76.2838       2 -76.3531       3 -76.2214       4 -76.3568       5 -76.3415
       6 -76.2094       7 -76.2989       8 -76.2728       9 -76.2692      10 -76.4282
      11 -76.2657      12 -76.1844      13 -76.2225      14 -76.2068      15 -76.1602
      16 -76.2618      17 -75.9885      18 -76.1538      19 -76.0755      20 -76.0350
      21 -75.9722      22 -76.2798      23 -76.2207      24 -76.2039      25 -76.1679
      26 -76.1161      27 -76.3501      28 -76.2476      29 -76.1318      30 -76.0344
      31 -75.9053      32 -76.0222      33 -76.2562      34 -76.1926      35 -76.2086
      36 -76.1383      37 -76.4170      38 -76.1742      39 -76.4286      40 -76.1896
      41 -76.1629      42 -76.4565      43 -76.2821      44 -76.2304      45 -76.2549
      46 -76.2990      47 -76.2619      48 -76.2672      49 -76.2820      50 -76.2831
      51 -76.2088      52 -76.3124      53 -76.1590      54 -76.2123      55 -76.0626
      56 -76.2135      57 -76.1035      58 -76.2959      59 -76.1973      60 -76.1153
      61 -76.2124      62 -76.3463      63 -76.1279      64 -76.2764      65 -76.0782
      66 -76.3049      67 -76.2259      68 -76.3407      69 -76.0329      70 -76.1350
      71 -76.2127      72 -76.0557      73 -62.6243      74 -62.6210      75 -62.4012
      76 -62.4008      77 -62.4774      78 -62.5948      79 -62.4692      80 -62.5123
      81 -62.4905      82 -62.4467      83 -62.4069      84 -62.3551      85 -62.5144
      86 -62.3784      87 -62.6294      88 -62.6954      89 -62.5197      90 -62.5956
      91 -62.5149      92 -62.4836      93 -62.5253      94 -62.4916      95 -62.6219
      96 -62.5464      97 -41.0913      98 -40.9340      99 -41.2078     100 -41.1536
     101 -41.1975     102 -41.0031     103 -41.1497     104 -41.1584     105 -43.2825
     106 -43.2375     107 -43.2935     108 -43.3456     109 -42.6760     110 -43.4018
     111 -43.3656     112 -43.3054     113 -43.2092     114 -42.3457     115 -42.2280
     116 -42.0996     117 -42.2134     118 -42.3157     119 -42.3599     120 -42.1795
```

The point-charge model gives +0.186 eV for the images. Beyond 5.14 Å the 80 far atoms' potentials differ from the model's by +0.018 V, with a scatter of 0.026 V. So E_corr = 0.186 − (−1)(0.018) = +0.203 eV.

E_defect − E_perfect = −1520.6719 − (−1549.5052) = 28.833 eV.

With the second sampling of k the same atoms gave this.

```
   1 F= -.15206468E+04 E0= -.15206468E+04  d E =-.536157E-12  mag=    50.0004
```

There the difference is −1520.6468 − (−1549.4727) = 28.826 eV. The error bar is √(0.007² + 0.026² + 0.006²), which is rounded to 0.03 eV.

Against the pure elements, with E_F = 0, E_f = 28.833 + (0.203) + (−38.497) − (−19.718) + (−1)(3.875) = 6.38 ± 0.03 eV. It becomes 6.38 + (−6.27) − (−1.23) = 1.34 eV when fixed by the rival phases.

##### Its transition levels

Its lowest states cross where E_F = (6.38 − (4.75))/1 = 1.63 eV, from 0 to −1. This leaves out charges +1 and +2, for which no run reached a usable energy, and which could add a level or replace one.

#### The Cd-on-Se antisite, on site Se5

##### Charge −1

VASP printed this energy after each step of the relaxation, in eV, and then these last iterations.

```
   1 F= -.15405913E+04 E0= -.15405913E+04  d E =-.213073E-08  mag=    55.0000
   1 F= -.15494054E+04 E0= -.15494054E+04  d E =-.154941E+04  mag=    55.0000
   2 F= -.15500990E+04 E0= -.15500990E+04  d E =-.155010E+04  mag=    55.0000
   3 F= -.15499315E+04 E0= -.15499315E+04  d E =-.154993E+04  mag=    55.0000
   4 F= -.15505618E+04 E0= -.15505618E+04  d E =-.155056E+04  mag=    55.0000
   5 F= -.15506107E+04 E0= -.15506107E+04  d E =-.155061E+04  mag=    55.0000
   6 F= -.15504695E+04 E0= -.15504695E+04  d E =-.155047E+04  mag=    55.0000
   7 F= -.15507823E+04 E0= -.15507823E+04  d E =-.155078E+04  mag=    55.0000
   1 F= -.15508247E+04 E0= -.15508247E+04  d E =-.733984E-12  mag=    55.0000
   1 F= -.15508081E+04 E0= -.15508081E+04  d E =-.239344E-09  mag=    55.0001
   1 F= -.15500321E+04 E0= -.15500321E+04  d E =-.593072E-12  mag=    55.0000
   1 F= -.15510014E+04 E0= -.15510014E+04  d E =-.919102E-17  mag=    54.9997
   1 F= -.15508441E+04 E0= -.15508441E+04  d E =-.133668E-13  mag=    55.0000
   1 F= -.15510729E+04 E0= -.15510729E+04  d E =-.249618E-12  mag=    55.0000
   1 F= -.15510651E+04 E0= -.15510651E+04  d E =-.356993E-12  mag=    55.0001
   1 F= -.15508106E+04 E0= -.15508106E+04  d E =-.155081E+04  mag=    55.0000
   2 F= -.15510952E+04 E0= -.15510952E+04  d E =-.155110E+04  mag=    55.0000
   3 F= -.15510707E+04 E0= -.15510707E+04  d E =-.155107E+04  mag=    55.0000
   4 F= -.15511024E+04 E0= -.15511024E+04  d E =-.155110E+04  mag=    55.0000
   5 F= -.15510941E+04 E0= -.15510941E+04  d E =-.155109E+04  mag=    55.0000
   6 F= -.15510984E+04 E0= -.15510984E+04  d E =-.155110E+04  mag=    55.0000
   7 F= -.15510597E+04 E0= -.15510597E+04  d E =-.155106E+04  mag=    55.0000
   8 F= -.15511016E+04 E0= -.15511016E+04  d E =-.155110E+04  mag=    55.0000
   9 F= -.15510741E+04 E0= -.15510741E+04  d E =-.155107E+04  mag=    55.0000
  10 F= -.15511017E+04 E0= -.15511017E+04  d E =-.155110E+04  mag=    55.0000
  11 F= -.15510994E+04 E0= -.15510994E+04  d E =-.155110E+04  mag=    55.0000
  12 F= -.15511007E+04 E0= -.15511007E+04  d E =-.155110E+04  mag=    55.0000
   1 F= -.15511011E+04 E0= -.15511011E+04  d E =-.302426E-15  mag=    55.0000

       N       E                     dE             d eps       ncg     rms          rms(c)
DAV:   1    -0.155110102311E+04   -0.15511E+04   -0.85230E-04  1620   0.419E-01    0.111E-01
DAV:   2    -0.155110106003E+04   -0.36917E-04   -0.61251E-04  1545   0.217E-01    0.210E-01
DAV:   3    -0.155110110073E+04   -0.40697E-04   -0.46559E-04  1440   0.114E-01    0.226E-01
DAV:   4    -0.155110111729E+04   -0.16565E-04   -0.16097E-04  1230   0.867E-02
   1 F= -.15511011E+04 E0= -.15511011E+04  d E =-.302426E-15  mag=    55.0000

  free  energy   TOTEN  =     -1551.10111729 eV
  energy  without entropy=    -1551.10111729  energy(sigma->0) =    -1551.10111729
```

It has 1 hole more than the nominal charges would give. It started from the perfect crystal's positions, with the bonds round one or two ions bent to hold the extra charge, slightly shaken. In 28 steps F fell by 10.51 eV, E0 ended at −1551.1011 eV, and the largest force ended at 0.167 eV/Å. The cell's moment is 55.00 μB, against 56.00 without the defect. The last 14 of those steps, a run of their own, and the second sampling of k took 36 min of wall time on 60 CPU cores.

Its atoms are O 1 to 72, Se 73 to 95, Sr 96 to 103, Cd 104 to 112 and Eu 113 to 120. These are the relaxed atoms nearest to the defect, and any others that moved far, with the moments that VASP found in their spheres.

| Atom | From the defect (Å) | Offset x, y, z (Å) | Moved (Å) | Moment (μB) |
|---|---|---|---|---|
| Cd104 (the defect's) | 0.00 | 0.00 0.00 0.00 | 0.33 | 0.00 |
| O13 | 2.06 | 0.69 0.68 −1.82 | 0.38 | −0.01 |
| O72 | 2.09 | 0.76 −0.55 1.87 | 0.81 | −0.03 |
| O71 | 2.25 | −0.13 −2.18 −0.53 | 0.52 | −0.07 |
| O21 | 2.84 | −1.57 1.37 1.93 | 0.25 | 0.00 |
| Eu116 | 3.16 | 0.48 −2.73 1.53 | 0.08 | 5.87 |
| O28 | 3.17 | −2.63 −1.36 1.13 | 0.06 | −0.01 |
| O2 | 3.41 | −3.10 −0.41 −1.36 | 0.16 | −0.01 |
| Eu113 | 3.52 | 0.93 −2.08 −2.67 | 0.27 | 6.63 |
| Se78 | 3.53 | 1.93 2.91 0.46 | 0.03 | 0.00 |
| Sr102 | 3.55 | −0.55 2.73 −2.20 | 0.09 | 0.00 |
| O45 | 3.61 | 2.99 −1.37 −1.48 | 0.03 | −0.01 |
| Cd105 | 3.64 | 2.90 0.89 −2.01 | 0.13 | 0.00 |
| O15 | 3.66 | 0.44 3.63 −0.03 | 0.05 | −0.01 |
| O63 | 4.68 | 1.43 −2.29 3.82 | 0.63 | −0.02 |
| O26 | 7.17 | 3.06 −3.00 5.75 | 0.34 | −0.01 |

These pairs are much closer than any of their kind in the perfect crystal: Cd–Eu at 3.16 Å.

VASP's levels round the last filled one were these, in eV.

```
 spin component 1
 k-point     1 :       0.2300    0.3120    0.3330
  band No.  band energies     occupation
    470       3.8389      1.00000
    471       3.8495      1.00000
    472       3.8649      1.00000
    473       3.9015      1.00000
    474       3.9415      1.00000
    475       4.0479      1.00000
    476       4.3120      0.00000
    477       5.3936      0.00000
    478       5.4733      0.00000
    479       5.6320      0.00000
    480       5.7397      0.00000
    481       5.8639      0.00000
 spin component 2
 k-point     1 :       0.2300    0.3120    0.3330
  band No.  band energies     occupation
    415       1.2933      1.00000
    416       1.3564      1.00000
    417       1.4624      1.00000
    418       1.6337      1.00000
    419       1.7041      1.00000
    420       1.9523      1.00000
    421       5.4034      0.00000
    422       5.4910      0.00000
    423       5.6596      0.00000
    424       5.7638      0.00000
    425       5.8812      0.00000
    426       5.9882      0.00000
```

The mean potential at the atoms differs from the perfect cell's so that +0.060 eV is added to each, and the perfect cell's highest filled level, 3.888 eV, is taken away. The shares are from VASP's projections on the atoms.

| Spin | Band | Level (eV) | Filling | Atoms spanned | Largest shares |
|---|---|---|---|---|---|
| up | 474 | 0.11 | 1.00 | 1.9 | Eu113 65%, Eu118 33% |
| up | 475 | 0.22 | 1.00 | 1.2 | Eu113 92%, Eu118 4%, Eu116 3% |
| up | 476 | 0.48 | 0.00 | 1.1 | Eu116 94% |
| up | 477 | 1.57 | 0.00 | 22.1 | Cd104 14%, Cd107 11%, O13 5% |
| down | 420 | −1.88 | 1.00 | 5.5 | O71 31%, O72 20%, O13 19% |
| down | 421 | 1.57 | 0.00 | 20.2 | Cd104 15%, Cd107 11%, O13 5% |

VASP's potentials at the atoms were these, in eV.

```
       1 -76.3419       2 -76.3280       3 -76.3743       4 -76.0898       5 -76.2552
       6 -76.2850       7 -76.2997       8 -76.2790       9 -76.2967      10 -76.1985
      11 -76.3677      12 -76.2768      13 -74.3373      14 -76.1915      15 -76.1598
      16 -76.3286      17 -76.1871      18 -76.2622      19 -76.1435      20 -76.0759
      21 -76.1889      22 -76.1879      23 -76.2470      24 -76.1623      25 -76.2694
      26 -76.1790      27 -76.2934      28 -76.3216      29 -76.1446      30 -76.2751
      31 -76.2116      32 -76.2751      33 -76.2407      34 -76.2481      35 -76.3074
      36 -76.1842      37 -76.4768      38 -76.3684      39 -76.3358      40 -76.3849
      41 -76.2663      42 -76.4553      43 -76.2763      44 -76.2300      45 -76.1902
      46 -76.4995      47 -76.3007      48 -76.2814      49 -76.3646      50 -76.3124
      51 -76.2417      52 -76.1978      53 -76.0950      54 -76.2365      55 -76.1199
      56 -76.2534      57 -76.1434      58 -76.3337      59 -76.1672      60 -76.0960
      61 -76.2372      62 -76.1855      63 -76.0847      64 -76.3204      65 -76.1351
      66 -76.3328      67 -76.0109      68 -76.2816      69 -76.1590      70 -76.2349
      71 -74.0499      72 -74.4740      73 -62.6141      74 -62.4008      75 -62.6410
      76 -62.5737      77 -62.4878      78 -62.5036      79 -62.5336      80 -62.5998
      81 -62.5229      82 -62.4902      83 -62.4326      84 -62.5218      85 -62.6570
      86 -62.5931      87 -62.6597      88 -62.5946      89 -62.6121      90 -62.5549
      91 -62.5095      92 -62.5384      93 -62.5611      94 -62.5426      95 -62.5697
      96 -41.0949      97 -40.9343      98 -41.2737      99 -41.2312     100 -41.1592
     101 -41.0750     102 -40.8104     103 -41.2143     104 -42.8954     105 -43.0766
     106 -43.3542     107 -43.3755     108 -43.2881     109 -43.4255     110 -43.5003
     111 -43.3408     112 -42.8786     113 -42.0452     114 -42.3238     115 -42.2656
     116 -48.1198     117 -42.3283     118 -42.1277     119 -42.3577     120 -42.2236
```

Eu116, 3.2 Å away, lies 6.2 V from the far atoms' median, and its moment has gone from 6.64 to 5.87 μB, so it holds a carrier. So the alignment leaves out O25.

The point-charge model gives +0.186 eV for the images. Beyond 5.14 Å the 81 remaining far atoms' potentials differ from the model's by +0.022 V, with a scatter of 0.064 V. So E_corr = 0.186 − (−1)(0.022) = +0.208 eV.

E_defect − E_perfect = −1551.1011 − (−1549.5052) = −1.596 eV.

With the second sampling of k the same atoms gave this.

```
   1 F= -.15510809E+04 E0= -.15510809E+04  d E =-.812384E-12  mag=    55.0004
```

There the difference is −1551.0809 − (−1549.4727) = −1.608 eV. The error bar is √(0.012² + 0.064² + 0.007²), which is rounded to 0.07 eV.

Against the pure elements, with E_F = 0, E_f = −1.596 + (0.208) − (−19.718) + (−14.159) + (−1)(3.875) = 0.30 ± 0.07 eV. It becomes 0.30 − (−1.23) + (−0.11) = 1.41 eV when fixed by the rival phases.

##### Charge −2

VASP printed this energy after each step of the relaxation, in eV, and then these last iterations.

```
   1 F= -.15357557E+04 E0= -.15357557E+04  d E =-.284799E-12  mag=    56.0000
   1 F= -.15449834E+04 E0= -.15449834E+04  d E =-.154498E+04  mag=    56.0000
   2 F= -.15454737E+04 E0= -.15454737E+04  d E =-.154547E+04  mag=    56.0000
   3 F= -.15460461E+04 E0= -.15460461E+04  d E =-.154605E+04  mag=    56.0000
   4 F= -.15459383E+04 E0= -.15459383E+04  d E =-.154594E+04  mag=    56.0000
   5 F= -.15463474E+04 E0= -.15463474E+04  d E =-.154635E+04  mag=    56.0000
   6 F= -.15461252E+04 E0= -.15461252E+04  d E =-.154613E+04  mag=    56.0000
   7 F= -.15465042E+04 E0= -.15465042E+04  d E =-.154650E+04  mag=    56.0000
   8 F= -.15463596E+04 E0= -.15463596E+04  d E =-.154636E+04  mag=    56.0000
   9 F= -.15465596E+04 E0= -.15465596E+04  d E =-.154656E+04  mag=    56.0000
  10 F= -.15465338E+04 E0= -.15465338E+04  d E =-.154653E+04  mag=    56.0000
  11 F= -.15465906E+04 E0= -.15465906E+04  d E =-.154659E+04  mag=    56.0000
  12 F= -.15465787E+04 E0= -.15465787E+04  d E =-.154658E+04  mag=    56.0000
  13 F= -.15466025E+04 E0= -.15466025E+04  d E =-.154660E+04  mag=    56.0000
  14 F= -.15465680E+04 E0= -.15465680E+04  d E =-.154657E+04  mag=    56.0000
  15 F= -.15466113E+04 E0= -.15466113E+04  d E =-.154661E+04  mag=    56.0000
  16 F= -.15465959E+04 E0= -.15465959E+04  d E =-.154660E+04  mag=    56.0000
  17 F= -.15466116E+04 E0= -.15466116E+04  d E =-.154661E+04  mag=    56.0000
  18 F= -.15465487E+04 E0= -.15465487E+04  d E =-.154655E+04  mag=    56.0000
  19 F= -.15466125E+04 E0= -.15466125E+04  d E =-.154661E+04  mag=    56.0000
  20 F= -.15465955E+04 E0= -.15465955E+04  d E =-.154660E+04  mag=    56.0000
  21 F= -.15466065E+04 E0= -.15466065E+04  d E =-.154661E+04  mag=    56.0000
  22 F= -.15465949E+04 E0= -.15465949E+04  d E =-.154659E+04  mag=    56.0000
   1 F= -.15465949E+04 E0= -.15465949E+04  d E =-.522178E-14  mag=    56.0000
   1 F= -.15466143E+04 E0= -.15466143E+04  d E =-.154226E-17  mag=    56.0000

       N       E                     dE             d eps       ncg     rms          rms(c)
...
DAV:  12    -0.154663720714E+04    0.68117E-02   -0.12760E-02  2768   0.398E-01    0.403E+00
DAV:  13    -0.154662618446E+04    0.11023E-01   -0.11811E-02  3008   0.539E-01    0.256E+00
DAV:  14    -0.154661769847E+04    0.84860E-02   -0.16569E-02  3016   0.539E-01    0.156E+00
DAV:  15    -0.154661501642E+04    0.26820E-02   -0.13627E-02  3104   0.450E-01    0.895E-01
DAV:  16    -0.154661436903E+04    0.64740E-03   -0.64984E-03  2608   0.271E-01    0.719E-01
DAV:  17    -0.154661428823E+04    0.80797E-04   -0.18803E-03  1536   0.202E-01
   1 F= -.15466143E+04 E0= -.15466143E+04  d E =-.154226E-17  mag=    56.0000

  free  energy   TOTEN  =     -1546.61428823 eV
  energy  without entropy=    -1546.61428823  energy(sigma->0) =    -1546.61428823
```

At this charge every ion could keep its nominal one. It started from the perfect crystal's positions, slightly shaken. In 25 steps F fell by 10.86 eV, E0 ended at −1546.6143 eV, and the largest force ended at 0.167 eV/Å. The cell's moment is 56.00 μB, against 56.00 without the defect. The relaxation and the second sampling of k took 215 min of wall time on 16 CPU cores.

Its atoms are O 1 to 72, Se 73 to 95, Sr 96 to 103, Cd 104 to 112 and Eu 113 to 120. These are the relaxed atoms nearest to the defect, and any others that moved far, with the moments that VASP found in their spheres.

| Atom | From the defect (Å) | Offset x, y, z (Å) | Moved (Å) | Moment (μB) |
|---|---|---|---|---|
| Cd104 (the defect's) | 0.00 | 0.00 0.00 0.00 | 0.37 | 0.00 |
| O72 | 2.08 | 0.65 −0.36 1.94 | 0.84 | −0.02 |
| O13 | 2.08 | 0.66 0.78 −1.82 | 0.39 | 0.00 |
| O71 | 2.20 | −0.26 −2.08 −0.66 | 0.41 | −0.07 |
| O21 | 2.96 | −1.67 1.44 1.98 | 0.20 | 0.00 |
| Eu116 | 3.17 | 0.40 −2.72 1.57 | 0.07 | 6.63 |
| O28 | 3.25 | −2.74 −1.32 1.16 | 0.09 | −0.01 |
| Eu113 | 3.49 | 0.89 −2.05 −2.68 | 0.24 | 6.64 |
| O2 | 3.52 | −3.23 −0.36 −1.34 | 0.10 | −0.01 |
| Se78 | 3.54 | 1.87 2.97 0.47 | 0.04 | 0.00 |
| O45 | 3.57 | 2.96 −1.30 −1.50 | 0.06 | −0.01 |
| Sr102 | 3.58 | −0.61 2.77 −2.18 | 0.08 | 0.00 |
| Cd105 | 3.62 | 2.85 0.94 −2.02 | 0.13 | 0.00 |
| Cd112 | 3.64 | 2.51 0.36 2.61 | 0.05 | 0.00 |
| O63 | 4.67 | 1.41 −2.15 3.90 | 0.59 | −0.02 |
| O26 | 7.16 | 3.07 −2.93 5.77 | 0.41 | −0.01 |

These pairs are much closer than any of their kind in the perfect crystal: Cd–Eu at 3.17 Å.

VASP's levels round the last filled one were these, in eV.

```
 spin component 1
 k-point     1 :       0.2300    0.3120    0.3330
  band No.  band energies     occupation
    471       4.4682      1.00000
    472       4.4773      1.00000
    473       4.4832      1.00000
    474       4.4993      1.00000
    475       4.5693      1.00000
    476       4.5911      1.00000
    477       5.4213      0.00000
    478       5.5059      0.00000
    479       5.6156      0.00000
    480       5.6987      0.00000
    481       5.8536      0.00000
    482       5.9449      0.00000
 spin component 2
 k-point     1 :       0.2300    0.3120    0.3330
  band No.  band energies     occupation
    415       1.5593      1.00000
    416       1.6937      1.00000
    417       1.8011      1.00000
    418       2.0127      1.00000
    419       2.1122      1.00000
    420       2.3372      1.00000
    421       5.4381      0.00000
    422       5.5187      0.00000
    423       5.6401      0.00000
    424       5.7204      0.00000
    425       5.8706      0.00000
    426       5.9682      0.00000
```

The mean potential at the atoms differs from the perfect cell's so that +0.019 eV is added to each, and the perfect cell's highest filled level, 3.888 eV, is taken away. The shares are from VASP's projections on the atoms.

| Spin | Band | Level (eV) | Filling | Atoms spanned | Largest shares |
|---|---|---|---|---|---|
| up | 471 | 0.60 | 1.00 | 1 | Eu116 99% |
| up | 472 | 0.61 | 1.00 | 1 | Eu116 99% |
| up | 473 | 0.61 | 1.00 | 1.1 | Eu116 95%, Eu113 3% |
| up | 474 | 0.63 | 1.00 | 1 | Eu116 98% |
| up | 475 | 0.70 | 1.00 | 1.1 | Eu116 95% |
| up | 476 | 0.72 | 1.00 | 1.1 | Eu116 95% |
| up | 477 | 1.55 | 0.00 | 25.9 | Cd110 14%, Cd109 8%, Se85 5% |
| down | 420 | −1.53 | 1.00 | 4.9 | O72 31%, O71 29%, Cd104 10% |
| down | 421 | 1.57 | 0.00 | 24.3 | Cd110 14%, Cd109 9%, Se85 5% |

VASP's potentials at the atoms were these, in eV.

```
       1 -76.3990       2 -76.3461       3 -76.4382       4 -76.0912       5 -76.3231
       6 -76.3415       7 -76.2692       8 -76.3335       9 -76.3559      10 -76.2171
      11 -76.3650      12 -76.2792      13 -74.2234      14 -76.1841      15 -76.2241
      16 -76.4411      17 -76.2549      18 -76.0375      19 -76.2298      20 -75.9486
      21 -76.0439      22 -76.1542      23 -76.3079      24 -76.2101      25 -76.1265
      26 -76.2104      27 -76.3827      28 -76.2301      29 -76.0006      30 -76.2169
      31 -76.2471      32 -76.3572      33 -76.2624      34 -76.3382      35 -76.4454
      36 -76.2910      37 -76.5253      38 -76.4743      39 -76.4360      40 -76.4064
      41 -76.2749      42 -76.4967      43 -76.3845      44 -76.1669      45 -76.1153
      46 -76.5430      47 -76.3942      48 -76.3622      49 -76.4502      50 -76.2965
      51 -76.2027      52 -76.1953      53 -76.1510      54 -76.2991      55 -76.0768
      56 -76.3228      57 -76.2499      58 -76.4347      59 -76.2266      60 -76.1582
      61 -76.3203      62 -76.2605      63 -75.9896      64 -76.4200      65 -76.2019
      66 -76.4187      67 -76.0173      68 -76.2587      69 -76.2333      70 -76.1125
      71 -73.4771      72 -74.0485      73 -62.6699      74 -62.4254      75 -62.7248
      76 -62.6760      77 -62.4884      78 -62.5736      79 -62.6120      80 -62.5715
      81 -62.4547      82 -62.4727      83 -62.3282      84 -62.6031      85 -62.7013
      86 -62.6472      87 -62.6856      88 -62.7300      89 -62.7277      90 -62.4751
      91 -62.3913      92 -62.6286      93 -62.6669      94 -62.6296      95 -62.6717
      96 -41.1580      97 -40.8337      98 -41.3185      99 -41.2472     100 -41.2527
     101 -41.1509     102 -40.8374     103 -41.2263     104 -42.5749     105 -43.0807
     106 -43.3870     107 -43.3603     108 -43.3666     109 -43.5167     110 -43.5588
     111 -43.4683     112 -42.8039     113 -41.7703     114 -42.4262     115 -42.2470
     116 -41.4255     117 -42.4290     118 -41.9104     119 -42.4182     120 -42.3377
```

The point-charge model gives +0.744 eV for the images. Beyond 5.14 Å the 82 far atoms' potentials differ from the model's by +0.019 V, with a scatter of 0.069 V. So E_corr = 0.744 − (−2)(0.019) = +0.781 eV.

E_defect − E_perfect = −1546.6143 − (−1549.5052) = 2.891 eV.

With the second sampling of k the same atoms gave this.

```
   1 F= -.15465915E+04 E0= -.15465915E+04  d E =-.341921E-11  mag=    56.0010
```

There the difference is −1546.5915 − (−1549.4727) = 2.881 eV. The error bar is √(0.010² + 0.137² + 0.006²), which is rounded to 0.14 eV.

Against the pure elements, with E_F = 0, E_f = 2.891 + (0.781) − (−19.718) + (−14.159) + (−2)(3.875) = 1.48 ± 0.14 eV. It becomes 1.48 − (−1.23) + (−0.11) = 2.60 eV when fixed by the rival phases.

##### Its transition levels

Its lowest states cross where E_F = (1.48 − (0.30))/1 = 1.19 eV, from −1 to −2. This leaves out charge 0, for which no run reached a usable energy, and which could add a level or replace one.

#### The Se vacancy, on site Se11

##### Charge −3

VASP printed this energy after each step of the relaxation, in eV, and then these last iterations.

```
   1 F= -.15147692E+04 E0= -.15147688E+04  d E =-.799758E-03  mag=    57.0005
   1 F= -.15189724E+04 E0= -.15189724E+04  d E =-.151897E+04  mag=    55.0000
   1 F= -.15203748E+04 E0= -.15203710E+04  d E =-.753230E-02  mag=    55.0000
   1 F= -.15209023E+04 E0= -.15208991E+04  d E =-.642531E-02  mag=    54.9988
   1 F= -.15212795E+04 E0= -.15212794E+04  d E =-.302014E-03  mag=    55.0003
   1 F= -.15214982E+04 E0= -.15214982E+04  d E =-.608567E-07  mag=    55.0000
   1 F= -.15215001E+04 E0= -.15215001E+04  d E =-.479183E-20  mag=    55.0000
   1 F= -.15215663E+04 E0= -.15215663E+04  d E =-.266642E-08  mag=    55.0000
   1 F= -.15214272E+04 E0= -.15214272E+04  d E =-.955887E-14  mag=    55.0000
   1 F= -.15215008E+04 E0= -.15215008E+04  d E =-.203970E-11  mag=    54.9997
   1 F= -.15208767E+04 E0= -.15208767E+04  d E =-.152088E+04  mag=    55.0000
   2 F= -.15217347E+04 E0= -.15217347E+04  d E =-.152173E+04  mag=    55.0004
   3 F= -.15215739E+04 E0= -.15215739E+04  d E =-.152157E+04  mag=    54.9998
   4 F= -.15217957E+04 E0= -.15217957E+04  d E =-.152180E+04  mag=    55.0006
   1 F= -.15217719E+04 E0= -.15217719E+04  d E =-.230227E-12  mag=    55.0000
   1 F= -.15219029E+04 E0= -.15219029E+04  d E =-.128417E-17  mag=    55.0000
   1 F= -.15219230E+04 E0= -.15219230E+04  d E =-.155290E-11  mag=    55.0000
   1 F= -.15219535E+04 E0= -.15219535E+04  d E =-.145063E-11  mag=    55.0000
   1 F= -.15219552E+04 E0= -.15219552E+04  d E =-.238313E-12  mag=    55.0000
   1 F= -.15219742E+04 E0= -.15219742E+04  d E =-.376178E-20  mag=    55.0000
   1 F= -.15217031E+04 E0= -.15217031E+04  d E =-.152170E+04  mag=    55.0000
   2 F= -.15220035E+04 E0= -.15220035E+04  d E =-.152200E+04  mag=    55.0000
   3 F= -.15217940E+04 E0= -.15217940E+04  d E =-.152179E+04  mag=    55.0000
   4 F= -.15220224E+04 E0= -.15220224E+04  d E =-.152202E+04  mag=    55.0000
   5 F= -.15219582E+04 E0= -.15219582E+04  d E =-.152196E+04  mag=    55.0000
   6 F= -.15220360E+04 E0= -.15220360E+04  d E =-.152204E+04  mag=    55.0000
   7 F= -.15220252E+04 E0= -.15220252E+04  d E =-.152203E+04  mag=    55.0000
   8 F= -.15220249E+04 E0= -.15220249E+04  d E =-.152202E+04  mag=    55.0000
   9 F= -.15220007E+04 E0= -.15220007E+04  d E =-.152200E+04  mag=    55.0000
  10 F= -.15220402E+04 E0= -.15220402E+04  d E =-.152204E+04  mag=    55.0000
  11 F= -.15220485E+04 E0= -.15220485E+04  d E =-.152205E+04  mag=    55.0000
  12 F= -.15220042E+04 E0= -.15220042E+04  d E =-.152200E+04  mag=    55.0000
  13 F= -.15220715E+04 E0= -.15220715E+04  d E =-.152207E+04  mag=    55.0000
  14 F= -.15220573E+04 E0= -.15220571E+04  d E =-.152206E+04  mag=    55.0000
  15 F= -.15220492E+04 E0= -.15220492E+04  d E =-.152205E+04  mag=    55.0000
  16 F= -.15220373E+04 E0= -.15220373E+04  d E =-.152204E+04  mag=    55.0000
  17 F= -.15219772E+04 E0= -.15219772E+04  d E =-.152198E+04  mag=    55.0000
  18 F= -.15220803E+04 E0= -.15220803E+04  d E =-.152208E+04  mag=    55.0000
  19 F= -.15220512E+04 E0= -.15220512E+04  d E =-.152205E+04  mag=    55.0000
  20 F= -.15220894E+04 E0= -.15220894E+04  d E =-.152209E+04  mag=    55.0000
  21 F= -.15220761E+04 E0= -.15220760E+04  d E =-.152208E+04  mag=    55.0000
  22 F= -.15220820E+04 E0= -.15220820E+04  d E =-.152208E+04  mag=    55.0000
  23 F= -.15220478E+04 E0= -.15220478E+04  d E =-.152205E+04  mag=    55.0000
  24 F= -.15220943E+04 E0= -.15220942E+04  d E =-.152209E+04  mag=    55.0000
  25 F= -.15220625E+04 E0= -.15220625E+04  d E =-.152206E+04  mag=    55.0000
  26 F= -.15220966E+04 E0= -.15220966E+04  d E =-.152210E+04  mag=    55.0000
  27 F= -.15220694E+04 E0= -.15220694E+04  d E =-.152207E+04  mag=    55.0000
  28 F= -.15220994E+04 E0= -.15220994E+04  d E =-.152210E+04  mag=    55.0000
  29 F= -.15220879E+04 E0= -.15220879E+04  d E =-.152209E+04  mag=    55.0000
  30 F= -.15220844E+04 E0= -.15220844E+04  d E =-.152208E+04  mag=    55.0000
  31 F= -.15220740E+04 E0= -.15220740E+04  d E =-.152207E+04  mag=    55.0000
   1 F= -.15220867E+04 E0= -.15220867E+04  d E =-.662959E-05  mag=    55.0000

       N       E                     dE             d eps       ncg     rms          rms(c)
DAV:   1    -0.152208654633E+04   -0.15221E+04   -0.59891E-03  1650   0.337E-01    0.648E-01
DAV:   2    -0.152208665955E+04   -0.11322E-03   -0.11625E-03  1305   0.242E-01    0.796E-01
DAV:   3    -0.152208669821E+04   -0.38657E-04   -0.35362E-04  1125   0.153E-01
   1 F= -.15220867E+04 E0= -.15220867E+04  d E =-.662959E-05  mag=    55.0000

  free  energy   TOTEN  =     -1522.08669821 eV
  energy  without entropy=    -1522.08669158  energy(sigma->0) =    -1522.08669489
```

It has 1 hole more than the nominal charges would give. It started from the perfect crystal's positions, with the bonds round one or two ions bent to hold the extra charge, slightly shaken. In 52 steps F fell by 7.32 eV, E0 ended at −1522.0867 eV, and the largest force ended at 0.318 eV/Å. The cell's moment is 55.00 μB, against 56.00 without the defect. The last 33 of those steps, a run of their own, and the second sampling of k took 156 min of wall time on 60 CPU cores.

Its atoms are O 1 to 72, Se 73 to 95, Sr 96 to 103, Cd 104 to 111 and Eu 112 to 119. These are the relaxed atoms nearest to the defect, and any others that moved far, with the moments that VASP found in their spheres.

| Atom | From the defect (Å) | Offset x, y, z (Å) | Moved (Å) | Moment (μB) |
|---|---|---|---|---|
| O63 | 2.06 | −1.64 1.04 −0.69 | 0.45 | −0.06 |
| O26 | 2.24 | −0.94 −0.64 1.92 | 0.76 | −0.05 |
| O41 | 2.47 | 1.73 1.65 −0.61 | 1.09 | 0.00 |
| O19 | 2.87 | 2.48 −0.81 −1.19 | 0.24 | 0.00 |
| Eu114 | 2.92 | −2.66 0.53 1.07 | 0.79 | 5.88 |
| Cd111 | 2.92 | −0.29 2.55 −1.41 | 0.27 | 0.00 |
| O25 | 3.08 | −1.40 −2.31 −1.49 | 0.08 | −0.01 |
| Sr97 | 3.41 | 0.96 −2.39 −2.23 | 0.10 | 0.00 |
| O18 | 3.43 | −0.16 −0.38 −3.41 | 0.14 | −0.01 |
| Se93 | 3.44 | 3.19 0.73 −1.06 | 0.41 | 0.00 |
| Sr96 | 3.45 | 0.30 −2.77 2.02 | 0.27 | 0.00 |
| Eu115 | 3.53 | −2.46 −0.23 −2.51 | 0.19 | 6.62 |
| O31 | 3.74 | −1.79 2.23 2.41 | 0.07 | −0.02 |
| Cd109 | 3.86 | 2.45 2.73 1.20 | 0.07 | 0.00 |
| O44 | 4.22 | 0.69 2.21 −3.53 | 0.39 | 0.00 |
| O64 | 4.51 | 3.40 1.10 −2.75 | 0.47 | −0.01 |
| O47 | 4.76 | 1.51 4.16 −1.75 | 0.36 | 0.00 |
| O32 | 4.83 | −2.65 −0.51 4.00 | 0.35 | −0.02 |
| O34 | 5.36 | 5.30 −0.42 −0.69 | 0.43 | −0.06 |

VASP's levels round the last filled one were these, in eV.

```
 spin component 1
 k-point     1 :       0.2300    0.3120    0.3330
  band No.  band energies     occupation
    465       3.9915      1.00000
    466       4.0061      1.00000
    467       4.0410      1.00000
    468       4.0648      1.00000
    469       4.1066      1.00000
    470       4.1874      0.99994
    471       4.2965      0.00006
    472       5.3636      0.00000
    473       5.4568      0.00000
    474       5.5726      0.00000
    475       5.8033      0.00000
    476       5.8964      0.00000
 spin component 2
 k-point     1 :       0.2300    0.3120    0.3330
  band No.  band energies     occupation
    410       1.4838      1.00000
    411       1.6713      1.00000
    412       1.7769      1.00000
    413       1.9560      1.00000
    414       2.0953      1.00000
    415       2.5125      1.00000
    416       5.3778      0.00000
    417       5.4714      0.00000
    418       5.5950      0.00000
    419       5.8334      0.00000
    420       5.9299      0.00000
    421       5.9824      0.00000
```

The mean potential at the atoms differs from the perfect cell's so that +0.131 eV is added to each, and the perfect cell's highest filled level, 3.888 eV, is taken away. The shares are from VASP's projections on the atoms.

| Spin | Band | Level (eV) | Filling | Atoms spanned | Largest shares |
|---|---|---|---|---|---|
| up | 465 | 0.24 | 1.00 | 1 | Eu119 99% |
| up | 466 | 0.25 | 1.00 | 1 | Eu119 99% |
| up | 467 | 0.28 | 1.00 | 1.1 | Eu119 97% |
| up | 468 | 0.31 | 1.00 | 1.1 | Eu119 95%, Eu118 3% |
| up | 469 | 0.35 | 1.00 | 1.2 | Eu119 90%, Eu118 7% |
| up | 470 | 0.43 | 1.00 | 1.2 | Eu119 92%, Eu118 5% |
| up | 471 | 0.54 | 0.00 | 1.1 | Eu114 95%, Eu115 3% |
| down | 415 | −1.24 | 1.00 | 3.1 | O34 52%, O41 15%, Se93 14% |
| down | 416 | 1.62 | 0.00 | 19.9 | Cd108 17%, Se86 6%, O42 5% |

VASP's potentials at the atoms were these, in eV.

```
       1 -76.4491       2 -76.5661       3 -76.4162       4 -76.4668       5 -76.4403
       6 -75.8946       7 -76.4995       8 -76.5265       9 -76.5090      10 -76.4526
      11 -76.4750      12 -76.4298      13 -76.3015      14 -75.9794      15 -76.1367
      16 -76.4390      17 -76.1493      18 -76.3093      19 -75.7342      20 -75.9324
      21 -75.9784      22 -76.4523      23 -76.3339      24 -76.3764      25 -76.3660
      26 -73.7181      27 -76.4599      28 -76.4864      29 -76.3498      30 -76.1074
      31 -76.5887      32 -76.0163      33 -76.3984      34 -73.3042      35 -76.4182
      36 -76.2927      37 -76.5274      38 -76.2956      39 -76.6178      40 -76.5183
      41 -75.5735      42 -76.7336      43 -76.3516      44 -76.3131      45 -76.4133
      46 -76.7771      47 -76.2191      48 -76.3220      49 -76.5209      50 -76.4455
      51 -76.4557      52 -76.5099      53 -76.3561      54 -76.4061      55 -76.2815
      56 -76.3512      57 -76.1869      58 -76.5140      59 -76.4211      60 -76.3612
      61 -76.2324      62 -76.5298      63 -74.0294      64 -76.0104      65 -75.9511
      66 -76.3392      67 -76.2285      68 -76.5249      69 -76.1133      70 -76.3866
      71 -76.3141      72 -75.9114      73 -62.7991      74 -62.6935      75 -62.5728
      76 -62.3624      77 -62.4974      78 -62.8195      79 -62.3887      80 -62.7599
      81 -62.7264      82 -62.7244      83 -62.2857      84 -62.7580      85 -62.9333
      86 -62.8308      87 -62.9010      88 -62.7470      89 -62.7592      90 -62.7416
      91 -62.6291      92 -62.5433      93 -61.9747      94 -62.7904      95 -62.6499
      96 -41.0982      97 -41.1143      98 -41.5215      99 -40.6487     100 -41.5046
     101 -41.2843     102 -41.2380     103 -41.3305     104 -43.4323     105 -43.5394
     106 -43.5951     107 -43.5327     108 -43.7514     109 -43.3513     110 -43.3476
     111 -42.8640     112 -42.4987     113 -42.3314     114 -48.0741     115 -42.2373
     116 -42.3345     117 -42.5947     118 -42.1543     119 -41.8738
```

O34, 5.4 Å away, lies 2.9 V from the far atoms' median. So the alignment leaves out O34, Eu118 and Eu119.

The point-charge model gives +1.673 eV for the images. Beyond 5.14 Å the 81 remaining far atoms' potentials differ from the model's by +0.025 V, with a scatter of 0.114 V. So E_corr = 1.673 − (−3)(0.025) = +1.749 eV.

E_defect − E_perfect = −1522.0867 − (−1549.5052) = 27.418 eV.

With the second sampling of k the same atoms gave this.

```
   1 F= -.15220439E+04 E0= -.15220438E+04  d E =-.155905E-03  mag=    55.0000
```

There the difference is −1522.0438 − (−1549.4727) = 27.429 eV. The error bar is √(0.010² + 0.342² + 0.019²), which is rounded to 0.35 eV.

Against the pure elements, with E_F = 0, E_f = 27.418 + (1.749) + (−14.159) + (−3)(3.875) = 3.39 ± 0.35 eV. It becomes 3.39 + (−0.11) = 3.27 eV when fixed by the rival phases.

##### Charge −4

VASP printed this energy after each step of the relaxation, in eV, and then these last iterations.

```
   1 F= -.15101563E+04 E0= -.15101562E+04  d E =-.238336E-03  mag=    56.0000
   1 F= -.15142178E+04 E0= -.15142178E+04  d E =-.151422E+04  mag=    56.0000
   2 F= -.15155798E+04 E0= -.15155798E+04  d E =-.151558E+04  mag=    56.0000
   3 F= -.15162222E+04 E0= -.15162222E+04  d E =-.151622E+04  mag=    56.0000
   4 F= -.15166644E+04 E0= -.15166644E+04  d E =-.151666E+04  mag=    56.0000
   5 F= -.15169133E+04 E0= -.15169133E+04  d E =-.151691E+04  mag=    56.0000
   6 F= -.15160347E+04 E0= -.15160347E+04  d E =-.151603E+04  mag=    56.0000
   7 F= -.15172021E+04 E0= -.15172021E+04  d E =-.151720E+04  mag=    56.0000
   8 F= -.15170051E+04 E0= -.15170051E+04  d E =-.151701E+04  mag=    56.0000
   9 F= -.15173619E+04 E0= -.15173619E+04  d E =-.151736E+04  mag=    56.0000
  10 F= -.15173113E+04 E0= -.15173113E+04  d E =-.151731E+04  mag=    56.0000
  11 F= -.15174241E+04 E0= -.15174241E+04  d E =-.151742E+04  mag=    56.0000
  12 F= -.15174735E+04 E0= -.15174735E+04  d E =-.151747E+04  mag=    56.0000
  13 F= -.15174084E+04 E0= -.15174084E+04  d E =-.151741E+04  mag=    56.0000
  14 F= -.15175122E+04 E0= -.15175122E+04  d E =-.151751E+04  mag=    56.0000
  15 F= -.15175237E+04 E0= -.15175237E+04  d E =-.151752E+04  mag=    56.0000
  16 F= -.15175358E+04 E0= -.15175358E+04  d E =-.151754E+04  mag=    56.0000
  17 F= -.15175292E+04 E0= -.15175292E+04  d E =-.151753E+04  mag=    56.0000
  18 F= -.15175671E+04 E0= -.15175671E+04  d E =-.151757E+04  mag=    56.0000
  19 F= -.15175293E+04 E0= -.15175293E+04  d E =-.151753E+04  mag=    56.0000
  20 F= -.15176021E+04 E0= -.15176021E+04  d E =-.151760E+04  mag=    56.0000
  21 F= -.15175602E+04 E0= -.15175602E+04  d E =-.151756E+04  mag=    56.0000
  22 F= -.15176111E+04 E0= -.15176111E+04  d E =-.151761E+04  mag=    56.0000
  23 F= -.15176087E+04 E0= -.15176087E+04  d E =-.151761E+04  mag=    56.0000
  24 F= -.15176235E+04 E0= -.15176235E+04  d E =-.151762E+04  mag=    56.0000
  25 F= -.15176104E+04 E0= -.15176104E+04  d E =-.151761E+04  mag=    56.0000
  26 F= -.15176313E+04 E0= -.15176313E+04  d E =-.151763E+04  mag=    56.0000
  27 F= -.15175072E+04 E0= -.15175072E+04  d E =-.151751E+04  mag=    56.0000
  28 F= -.15176289E+04 E0= -.15176289E+04  d E =-.151763E+04  mag=    56.0000
  29 F= -.15176089E+04 E0= -.15176089E+04  d E =-.151761E+04  mag=    56.0000
  30 F= -.15176218E+04 E0= -.15176218E+04  d E =-.151762E+04  mag=    56.0000
  31 F= -.15176139E+04 E0= -.15176139E+04  d E =-.151761E+04  mag=    56.0000
  32 F= -.15176251E+04 E0= -.15176251E+04  d E =-.151763E+04  mag=    56.0000
  33 F= -.15176263E+04 E0= -.15176263E+04  d E =-.151763E+04  mag=    56.0000
   1 F= -.15176265E+04 E0= -.15176265E+04  d E =-.825017E-15  mag=    56.0000

       N       E                     dE             d eps       ncg     rms          rms(c)
DAV:   1    -0.151762641136E+04   -0.15176E+04   -0.14913E-04  1224   0.246E-01    0.400E-02
DAV:   2    -0.151762644459E+04   -0.33226E-04   -0.38609E-04  1320   0.906E-02    0.142E-01
DAV:   3    -0.151762645890E+04   -0.14316E-04   -0.14196E-04  1160   0.100E-01    0.145E-01
DAV:   4    -0.151762647071E+04   -0.11812E-04   -0.11296E-04  1160   0.631E-02
   1 F= -.15176265E+04 E0= -.15176265E+04  d E =-.825017E-15  mag=    56.0000

  free  energy   TOTEN  =     -1517.62647071 eV
  energy  without entropy=    -1517.62647071  energy(sigma->0) =    -1517.62647071
```

At this charge every ion could keep its nominal one. It started from the perfect crystal's positions, slightly shaken. In 35 steps F fell by 7.47 eV, E0 ended at −1517.6265 eV, and the largest force ended at 0.485 eV/Å. The cell's moment is 56.00 μB, against 56.00 without the defect. The relaxation and the second sampling of k took 333 min of wall time on 16 CPU cores.

Its atoms are O 1 to 72, Se 73 to 95, Sr 96 to 103, Cd 104 to 111 and Eu 112 to 119. These are the relaxed atoms nearest to the defect, and any others that moved far, with the moments that VASP found in their spheres.

| Atom | From the defect (Å) | Offset x, y, z (Å) | Moved (Å) | Moment (μB) |
|---|---|---|---|---|
| O63 | 2.05 | −1.62 1.05 −0.69 | 0.44 | −0.05 |
| O26 | 2.41 | −1.01 −0.85 2.01 | 0.91 | −0.03 |
| O41 | 2.60 | 1.85 1.70 −0.64 | 1.21 | 0.00 |
| Cd111 | 2.80 | −0.23 2.45 −1.33 | 0.40 | 0.00 |
| O19 | 2.86 | 2.50 −0.79 −1.16 | 0.25 | 0.00 |
| O25 | 3.13 | −1.36 −2.35 −1.55 | 0.08 | −0.01 |
| Eu114 | 3.15 | −2.89 0.58 1.13 | 0.56 | 6.64 |
| Sr97 | 3.43 | 1.02 −2.38 −2.25 | 0.08 | 0.00 |
| Eu115 | 3.46 | −2.43 −0.17 −2.46 | 0.25 | 6.64 |
| O18 | 3.49 | −0.14 −0.41 −3.47 | 0.19 | −0.01 |
| Se93 | 3.51 | 3.27 0.73 −1.04 | 0.35 | 0.00 |
| Sr96 | 3.54 | 0.33 −2.88 2.03 | 0.16 | 0.00 |
| O31 | 3.77 | −1.73 2.26 2.47 | 0.11 | −0.02 |
| Cd109 | 3.87 | 2.47 2.73 1.21 | 0.06 | 0.00 |
| O44 | 4.17 | 0.73 2.17 −3.49 | 0.31 | 0.00 |
| O64 | 4.58 | 3.51 1.07 −2.74 | 0.36 | −0.01 |
| O47 | 4.77 | 1.47 4.18 −1.76 | 0.39 | 0.00 |
| O32 | 4.82 | −2.63 −0.54 4.00 | 0.35 | −0.02 |
| O34 | 5.34 | 5.28 −0.44 −0.69 | 0.45 | −0.05 |
| O13 | 6.88 | −2.45 2.92 −5.73 | 0.36 | 0.00 |

VASP's levels round the last filled one were these, in eV.

```
 spin component 1
 k-point     1 :       0.2300    0.3120    0.3330
  band No.  band energies     occupation
    466       4.3422      1.00000
    467       4.3467      1.00000
    468       4.3639      1.00000
    469       4.4164      1.00000
    470       4.4484      1.00000
    471       4.4828      1.00000
    472       5.2957      0.00000
    473       5.4347      0.00000
    474       5.5672      0.00000
    475       5.7614      0.00000
    476       5.8330      0.00000
    477       5.8633      0.00000
 spin component 2
 k-point     1 :       0.2300    0.3120    0.3330
  band No.  band energies     occupation
    410       1.7492      1.00000
    411       1.8794      1.00000
    412       2.1143      1.00000
    413       2.2095      1.00000
    414       2.4727      1.00000
    415       2.5651      1.00000
    416       5.3091      0.00000
    417       5.4486      0.00000
    418       5.5890      0.00000
    419       5.7939      0.00000
    420       5.8668      0.00000
    421       5.9044      0.00000
```

The mean potential at the atoms differs from the perfect cell's so that +0.084 eV is added to each, and the perfect cell's highest filled level, 3.888 eV, is taken away. The shares are from VASP's projections on the atoms.

| Spin | Band | Level (eV) | Filling | Atoms spanned | Largest shares |
|---|---|---|---|---|---|
| up | 466 | 0.54 | 1.00 | 1 | Eu114 99% |
| up | 467 | 0.54 | 1.00 | 1 | Eu114 98% |
| up | 468 | 0.56 | 1.00 | 1 | Eu114 98% |
| up | 469 | 0.61 | 1.00 | 1.2 | Eu114 93%, Eu115 5% |
| up | 470 | 0.64 | 1.00 | 1.1 | Eu114 95% |
| up | 471 | 0.68 | 1.00 | 1.1 | Eu114 94%, Eu115 3% |
| up | 472 | 1.49 | 0.00 | 20.4 | Cd108 17%, Se86 5%, Se87 5% |
| down | 415 | −1.24 | 1.00 | 5.3 | O26 31%, O63 25%, O6 13% |
| down | 416 | 1.51 | 0.00 | 18.6 | Cd108 18%, Se86 6%, Cd109 5% |

VASP's potentials at the atoms were these, in eV.

```
       1 -76.4988       2 -76.6397       3 -76.4002       4 -76.4776       5 -76.5397
       6 -75.0601       7 -76.5432       8 -76.6211       9 -76.5940      10 -76.4681
      11 -76.4648      12 -76.3532      13 -76.1841      14 -75.9232      15 -76.1429
      16 -76.4436      17 -76.1427      18 -76.3380      19 -75.8104      20 -75.9790
      21 -76.0227      22 -76.4602      23 -76.4511      24 -76.5292      25 -76.2792
      26 -73.6019      27 -76.5637      28 -76.5556      29 -76.3009      30 -76.1022
      31 -76.3244      32 -75.6747      33 -76.4606      34 -73.5160      35 -76.4883
      36 -76.3919      37 -76.6662      38 -76.2796      39 -76.7108      40 -76.4072
      41 -75.7795      42 -76.7931      43 -76.3343      44 -76.3231      45 -76.4079
      46 -76.7177      47 -76.3444      48 -76.4138      49 -76.5803      50 -76.4997
      51 -76.5169      52 -76.5622      53 -76.3911      54 -76.5148      55 -76.3406
      56 -76.4429      57 -76.2709      58 -76.4964      59 -76.4639      60 -76.3911
      61 -76.3348      62 -76.5975      63 -73.3508      64 -76.0617      65 -76.0039
      66 -76.4507      67 -76.2271      68 -76.6208      69 -75.5965      70 -76.3273
      71 -76.2820      72 -75.8970      73 -62.9568      74 -62.7070      75 -62.6130
      76 -61.8775      77 -62.4726      78 -62.8428      79 -62.4238      80 -62.8504
      81 -62.6887      82 -62.7345      83 -62.3316      84 -62.8303      85 -62.7990
      86 -62.8950      87 -62.9922      88 -62.8073      89 -62.7798      90 -62.7897
      91 -62.6527      92 -62.6404      93 -62.0587      94 -62.8999      95 -62.7690
      96 -40.9766      97 -41.1628      98 -41.6216      99 -40.7124     100 -41.6052
     101 -41.3509     102 -41.1701     103 -41.3722     104 -43.3333     105 -43.5439
     106 -43.6572     107 -43.6271     108 -43.8469     109 -43.4897     110 -43.4137
     111 -42.7414     112 -42.5602     113 -42.3411     114 -41.5377     115 -41.8903
     116 -42.3052     117 -42.6484     118 -42.2844     119 -41.9794
```

O34, 5.3 Å away, lies 2.8 V from the far atoms' median. So the alignment leaves out O34, Eu118 and Eu119.

The point-charge model gives +2.974 eV for the images. Beyond 5.14 Å the 81 remaining far atoms' potentials differ from the model's by −0.001 V, with a scatter of 0.195 V. So E_corr = 2.974 − (−4)(−0.001) = +2.971 eV.

E_defect − E_perfect = −1517.6265 − (−1549.5052) = 31.879 eV.

With the second sampling of k the same atoms gave this.

```
   1 F= -.15175961E+04 E0= -.15175961E+04  d E =-.731960E-23  mag=    55.9999
```

There the difference is −1517.5961 − (−1549.4727) = 31.877 eV. The error bar is √(0.002² + 0.779² + 0.011²), which is rounded to 0.78 eV.

Against the pure elements, with E_F = 0, E_f = 31.879 + (2.971) + (−14.159) + (−4)(3.875) = 5.19 ± 0.78 eV. It becomes 5.19 + (−0.11) = 5.08 eV when fixed by the rival phases.

##### Its transition levels

Of these states, that at −3 is lowest for every Fermi level in the gap. This leaves out charges −2 and −1, for which no run reached a usable energy, and which could add a level.

#### The Se-on-Cd antisite, on site Cd3

##### Charge 0

VASP printed this energy after each step of the relaxation, in eV, and then these last iterations.

```
   1 F= -.15380331E+04 E0= -.15380331E+04  d E =-.815229E-16  mag=    55.9298
   1 F= -.15367702E+04 E0= -.15367702E+04  d E =-.128104E-27  mag=    56.0000
   1 F= -.15394071E+04 E0= -.15394071E+04  d E =-.294933E-28  mag=    55.9757
   1 F= -.15386508E+04 E0= -.15386508E+04  d E =-.180483E-35  mag=    56.0000
   1 F= -.15398684E+04 E0= -.15398684E+04  d E =-.184258E-38  mag=    56.0002
   1 F= -.15395054E+04 E0= -.15395054E+04  d E =-.268314E-20  mag=    56.0000
   1 F= -.15398682E+04 E0= -.15398682E+04  d E =-.647301E-29  mag=    56.0007
   1 F= -.15378027E+04 E0= -.15378027E+04  d E =-.153780E+04  mag=    56.0009
   2 F= -.15399958E+04 E0= -.15399958E+04  d E =-.154000E+04  mag=    56.0009
   3 F= -.15398734E+04 E0= -.15398734E+04  d E =-.153987E+04  mag=    56.0000
   4 F= -.15400239E+04 E0= -.15400239E+04  d E =-.154002E+04  mag=    55.9998
   5 F= -.15399935E+04 E0= -.15399935E+04  d E =-.153999E+04  mag=    56.0000
   6 F= -.15400372E+04 E0= -.15400372E+04  d E =-.154004E+04  mag=    55.9996
   7 F= -.15400245E+04 E0= -.15400245E+04  d E =-.154002E+04  mag=    56.0002
   8 F= -.15400348E+04 E0= -.15400348E+04  d E =-.154003E+04  mag=    56.0001
   9 F= -.15400083E+04 E0= -.15400083E+04  d E =-.154001E+04  mag=    55.9999
  10 F= -.15400368E+04 E0= -.15400368E+04  d E =-.154004E+04  mag=    56.0000
  11 F= -.15400353E+04 E0= -.15400353E+04  d E =-.154004E+04  mag=    56.0000
  12 F= -.15400373E+04 E0= -.15400373E+04  d E =-.154004E+04  mag=    56.0000
  13 F= -.15400261E+04 E0= -.15400261E+04  d E =-.154003E+04  mag=    56.0001
   1 F= -.15400274E+04 E0= -.15400274E+04  d E =-.349197E-37  mag=    56.0000

       N       E                     dE             d eps       ncg     rms          rms(c)
DAV:   1    -0.154002730571E+04   -0.15400E+04   -0.27999E-03  2490   0.349E-01    0.106E-01
DAV:   2    -0.154002735868E+04   -0.52972E-04   -0.14120E-03  2040   0.173E-01    0.165E-01
DAV:   3    -0.154002737286E+04   -0.14186E-04   -0.28554E-04  1260   0.994E-02    0.208E-01
DAV:   4    -0.154002738527E+04   -0.12411E-04   -0.10721E-04  1170   0.106E-01
   1 F= -.15400274E+04 E0= -.15400274E+04  d E =-.349197E-37  mag=    56.0000

  free  energy   TOTEN  =     -1540.02738527 eV
  energy  without entropy=    -1540.02738527  energy(sigma->0) =    -1540.02738527
```

It has 2 electrons more than the nominal charges would give. It started from PET-OMat's structure, with the bonds round one or two ions bent to hold the extra charge, slightly shaken. In 21 steps F fell by 1.99 eV, E0 ended at −1540.0274 eV, and the largest force ended at 0.259 eV/Å. The cell's moment is 56.00 μB, against 56.00 without the defect. The last 15 of those steps, a run of their own, and the second sampling of k took 49 min of wall time on 60 CPU cores.

Its atoms are O 1 to 72, Se 73 to 97, Sr 98 to 105, Cd 106 to 112 and Eu 113 to 120. These are the relaxed atoms nearest to the defect, and any others that moved far, with the moments that VASP found in their spheres.

| Atom | From the defect (Å) | Offset x, y, z (Å) | Moved (Å) | Moment (μB) |
|---|---|---|---|---|
| Se85 (the defect's) | 0.00 | 0.00 0.00 0.00 | 0.76 | 0.00 |
| O11 | 1.80 | −0.70 0.41 1.61 | 0.52 | 0.00 |
| O8 | 1.94 | −1.70 −0.72 −0.57 | 0.44 | 0.00 |
| O21 | 2.41 | 2.14 0.65 0.89 | 0.10 | 0.00 |
| O2 | 2.98 | 0.65 −1.27 −2.62 | 0.12 | −0.01 |
| Se80 | 3.15 | −1.54 −2.42 −1.30 | 0.20 | 0.00 |
| O7 | 3.16 | −0.83 1.50 −2.66 | 0.62 | 0.00 |
| O28 | 3.18 | 1.92 −2.53 −0.13 | 0.65 | −0.01 |
| O22 | 3.25 | 1.59 2.26 −1.72 | 0.25 | 0.00 |
| Se81 | 3.27 | −0.87 2.22 2.24 | 0.14 | 0.01 |
| Se82 | 3.28 | 1.29 −2.66 1.42 | 0.25 | 0.00 |
| O25 | 3.35 | 0.14 3.10 1.25 | 0.13 | −0.01 |
| Cd108 | 3.47 | −3.11 −0.48 1.48 | 0.26 | 0.00 |
| Se78 | 3.59 | 0.06 2.85 −2.19 | 0.19 | 0.00 |
| O54 | 4.25 | −2.54 −3.38 −0.36 | 0.31 | −0.01 |
| O52 | 5.14 | 0.44 3.49 −3.74 | 0.32 | −0.01 |

VASP's levels round the last filled one were these, in eV.

```
 spin component 1
 k-point     1 :       0.2300    0.3120    0.3330
  band No.  band energies     occupation
    464       3.9372      1.00000
    465       3.9515      1.00000
    466       3.9596      1.00000
    467       3.9694      1.00000
    468       3.9757      1.00000
    469       4.0052      1.00000
    470       4.7173      0.00000
    471       5.0582      0.00000
    472       5.5785      0.00000
    473       5.7063      0.00000
    474       5.7809      0.00000
    475       5.8483      0.00000
 spin component 2
 k-point     1 :       0.2300    0.3120    0.3330
  band No.  band energies     occupation
    408       1.2308      1.00000
    409       1.2690      1.00000
    410       1.3002      1.00000
    411       1.4354      1.00000
    412       1.6941      1.00000
    413       2.1872      1.00000
    414       4.7277      0.00000
    415       5.0720      0.00000
    416       5.5988      0.00000
    417       5.7264      0.00000
    418       5.8025      0.00000
    419       5.8751      0.00000
```

The mean potential at the atoms differs from the perfect cell's so that −0.015 eV is added to each, and the perfect cell's highest filled level, 3.888 eV, is taken away. The shares are from VASP's projections on the atoms.

| Spin | Band | Level (eV) | Filling | Atoms spanned | Largest shares |
|---|---|---|---|---|---|
| up | 469 | 0.10 | 1.00 | 1.5 | Eu116 80%, Eu113 16% |
| up | 470 | 0.81 | 0.00 | 6.5 | Se81 30%, O11 16%, Se85 15% |
| up | 471 | 1.16 | 0.00 | 7.8 | Se85 22%, Se80 19%, O8 17% |
| down | 413 | −1.72 | 1.00 | 3.1 | Se85 55%, O8 7%, O11 6% |
| down | 414 | 0.83 | 0.00 | 6.1 | Se81 31%, O11 17%, Se85 16% |
| down | 415 | 1.17 | 0.00 | 7.5 | Se85 23%, Se80 19%, O8 17% |

E_defect − E_perfect = −1540.0274 − (−1549.5052) = 9.478 eV.

With the second sampling of k the same atoms gave this.

```
   1 F= -.15399983E+04 E0= -.15399983E+04  d E =-.131426E-20  mag=    56.0015
```

There the difference is −1539.9983 − (−1549.4727) = 9.474 eV. The error bar is √(0.003² + 0.016²), which is rounded to 0.02 eV.

Against the pure elements, with E_F = 0, E_f = 9.478 + (−19.718) − (−14.159) = 3.92 ± 0.02 eV. It becomes 3.92 + (−1.23) − (−0.11) = 2.80 eV when fixed by the rival phases.

#### The O vacancy, on site O7

##### Charge 0

VASP printed this energy after each step of the relaxation, in eV, and then these last iterations.

```
   1 F= -.15408967E+04 E0= -.15408967E+04  d E =-.222244E-12  mag=    56.0003
   1 F= -.15404757E+04 E0= -.15404757E+04  d E =-.154048E+04  mag=    56.0005
   2 F= -.15410253E+04 E0= -.15410253E+04  d E =-.154103E+04  mag=    56.0005
   3 F= -.15409732E+04 E0= -.15409732E+04  d E =-.154097E+04  mag=    55.9998
   4 F= -.15410530E+04 E0= -.15410530E+04  d E =-.154105E+04  mag=    56.0002
   5 F= -.15410180E+04 E0= -.15410180E+04  d E =-.154102E+04  mag=    55.9996
   6 F= -.15410549E+04 E0= -.15410549E+04  d E =-.154105E+04  mag=    56.0000
   7 F= -.15410560E+04 E0= -.15410560E+04  d E =-.154106E+04  mag=    56.0001
   8 F= -.15410422E+04 E0= -.15410422E+04  d E =-.154104E+04  mag=    56.0001
   9 F= -.15410443E+04 E0= -.15410443E+04  d E =-.154104E+04  mag=    56.0000
  10 F= -.15410465E+04 E0= -.15410465E+04  d E =-.154105E+04  mag=    56.0001
  11 F= -.15410437E+04 E0= -.15410437E+04  d E =-.154104E+04  mag=    56.0000
  12 F= -.15410271E+04 E0= -.15410271E+04  d E =-.154103E+04  mag=    55.9999
   1 F= -.15410272E+04 E0= -.15410272E+04  d E =-.159912E-25  mag=    56.0000
   1 F= -.15410560E+04 E0= -.15410560E+04  d E =-.310387E-33  mag=    56.0000

       N       E                     dE             d eps       ncg     rms          rms(c)
...
DAV:  13    -0.154105844879E+04    0.27200E-02   -0.52016E-03  2296   0.417E-01    0.640E-01
DAV:  14    -0.154105723119E+04    0.12176E-02   -0.37715E-03  2272   0.315E-01    0.424E-01
DAV:  15    -0.154105606301E+04    0.11682E-02   -0.12354E-03  1400   0.320E-01    0.235E-01
DAV:  16    -0.154105579104E+04    0.27197E-03   -0.55881E-03  2376   0.324E-01    0.291E-01
DAV:  17    -0.154105600200E+04   -0.21096E-03   -0.24245E-03  1656   0.202E-01    0.220E-01
DAV:  18    -0.154105602749E+04   -0.25493E-04   -0.37108E-04  1240   0.172E-01
   1 F= -.15410560E+04 E0= -.15410560E+04  d E =-.310387E-33  mag=    56.0000

  free  energy   TOTEN  =     -1541.05602749 eV
  energy  without entropy=    -1541.05602749  energy(sigma->0) =    -1541.05602749
```

It has 2 electrons more than the nominal charges would give. It started from PET-OMat's structure, slightly shaken. In 15 steps F fell by 0.16 eV, E0 ended at −1541.0560 eV, and the largest force ended at 0.225 eV/Å. The cell's moment is 56.00 μB, against 56.00 without the defect. The relaxation and the second sampling of k took 66 min of wall time on 16 CPU cores.

Its atoms are O 1 to 71, Se 72 to 95, Sr 96 to 103, Cd 104 to 111 and Eu 112 to 119. These are the relaxed atoms nearest to the defect, and any others that moved far, with the moments that VASP found in their spheres.

| Atom | From the defect (Å) | Offset x, y, z (Å) | Moved (Å) | Moment (μB) |
|---|---|---|---|---|
| Se77 | 1.50 | 0.71 1.32 −0.10 | 0.27 | 0.00 |
| Cd108 | 2.28 | −1.55 −1.23 −1.12 | 0.02 | 0.00 |
| O21 | 2.35 | 2.21 0.57 0.53 | 0.27 | 0.00 |
| Cd106 | 2.50 | 1.44 −1.33 1.54 | 0.10 | 0.00 |
| O7 | 2.75 | −0.73 −2.27 1.38 | 0.28 | 0.00 |
| O51 | 2.87 | 1.29 1.96 −1.64 | 0.15 | −0.01 |
| O2 | 3.00 | 1.61 −2.47 −0.55 | 0.05 | −0.01 |
| O38 | 3.01 | 0.18 −1.48 −2.61 | 0.07 | 0.00 |
| Se90 | 3.06 | −2.64 0.83 1.31 | 0.02 | 0.00 |
| O41 | 3.20 | −2.59 0.78 −1.71 | 0.04 | 0.00 |
| O28 | 3.23 | −1.77 2.28 1.46 | 0.06 | −0.02 |
| O10 | 3.27 | 0.04 −0.54 3.22 | 0.09 | 0.00 |
| Se86 | 3.56 | 1.72 −2.19 −2.22 | 0.03 | 0.00 |
| O52 | 3.67 | 2.67 −0.80 −2.39 | 0.04 | 0.00 |

VASP's levels round the last filled one were these, in eV.

```
 spin component 1
 k-point     1 :       0.2300    0.3120    0.3330
  band No.  band energies     occupation
    464       3.8546      1.00000
    465       3.8587      1.00000
    466       3.8611      1.00000
    467       3.8803      1.00000
    468       3.9043      1.00000
    469       3.9184      1.00000
    470       5.3637      0.00000
    471       5.3997      0.00000
    472       5.6141      0.00000
    473       5.7675      0.00000
    474       5.8230      0.00000
    475       5.9373      0.00000
 spin component 2
 k-point     1 :       0.2300    0.3120    0.3330
  band No.  band energies     occupation
    408       1.1423      1.00000
    409       1.2040      1.00000
    410       1.2257      1.00000
    411       1.2560      1.00000
    412       1.2917      1.00000
    413       2.8885      1.00000
    414       5.3802      0.00000
    415       5.4072      0.00000
    416       5.6346      0.00000
    417       5.7903      0.00000
    418       5.8530      0.00000
    419       5.9540      0.00000
```

The mean potential at the atoms differs from the perfect cell's so that +0.025 eV is added to each, and the perfect cell's highest filled level, 3.888 eV, is taken away. The shares are from VASP's projections on the atoms.

| Spin | Band | Level (eV) | Filling | Atoms spanned | Largest shares |
|---|---|---|---|---|---|
| up | 469 | 0.06 | 1.00 | 1.1 | Eu115 97% |
| up | 470 | 1.50 | 0.00 | 18 | Cd108 19%, Se77 8%, Cd106 5% |
| up | 471 | 1.54 | 0.00 | 23.6 | Cd108 10%, Se77 10%, Cd106 8% |
| down | 413 | −0.97 | 1.00 | 3.4 | Se77 46%, O51 23%, O21 18% |
| down | 414 | 1.52 | 0.00 | 15.5 | Cd108 22%, Se77 8%, Cd106 5% |
| down | 415 | 1.54 | 0.00 | 22 | Se77 11%, Cd108 9%, Cd106 9% |

E_defect − E_perfect = −1541.0560 − (−1549.5052) = 8.449 eV.

With the second sampling of k the same atoms gave this.

```
   1 F= -.15410183E+04 E0= -.15410183E+04  d E =-.264647E-12  mag=    56.0004
```

There the difference is −1541.0183 − (−1549.4727) = 8.454 eV. The error bar is √(0.005² + 0.006²), which is rounded to 0.01 eV.

Against the pure elements, with E_F = 0, E_f = 8.449 + (−5.676) = 2.77 ± 0.01 eV. It becomes 2.77 + (−1.48) = 1.30 eV when fixed by the rival phases.

##### Charge −1

VASP printed this energy after each step of the relaxation, in eV, and then these last iterations.

```
   1 F= -.15351342E+04 E0= -.15351342E+04  d E =-.258913E-05  mag=    54.9961
   1 F= -.15352909E+04 E0= -.15352909E+04  d E =-.153529E+04  mag=    57.0111
   2 F= -.15352345E+04 E0= -.15352345E+04  d E =-.153523E+04  mag=    57.0128
   3 F= -.15356483E+04 E0= -.15356483E+04  d E =-.153565E+04  mag=    57.0029
   4 F= -.15359080E+04 E0= -.15359080E+04  d E =-.153591E+04  mag=    56.9984
   5 F= -.15358409E+04 E0= -.15358409E+04  d E =-.153584E+04  mag=    56.9998
   6 F= -.15360413E+04 E0= -.15360413E+04  d E =-.153604E+04  mag=    57.0004
   7 F= -.15359283E+04 E0= -.15359283E+04  d E =-.153593E+04  mag=    56.9999
   8 F= -.15360765E+04 E0= -.15360765E+04  d E =-.153608E+04  mag=    57.0003
   9 F= -.15360449E+04 E0= -.15360449E+04  d E =-.153604E+04  mag=    56.9994
  10 F= -.15360815E+04 E0= -.15360815E+04  d E =-.153608E+04  mag=    57.0002
  11 F= -.15360854E+04 E0= -.15360854E+04  d E =-.153609E+04  mag=    57.0000
  12 F= -.15360872E+04 E0= -.15360872E+04  d E =-.153609E+04  mag=    57.0004
  13 F= -.15360855E+04 E0= -.15360855E+04  d E =-.153609E+04  mag=    57.0001
  14 F= -.15360817E+04 E0= -.15360817E+04  d E =-.153608E+04  mag=    57.0000
  15 F= -.15360763E+04 E0= -.15360763E+04  d E =-.153608E+04  mag=    57.0000
  16 F= -.15360781E+04 E0= -.15360781E+04  d E =-.153608E+04  mag=    56.9999
  17 F= -.15360807E+04 E0= -.15360807E+04  d E =-.153608E+04  mag=    56.9999
   1 F= -.15360809E+04 E0= -.15360809E+04  d E =-.369313E-30  mag=    57.0000

       N       E                     dE             d eps       ncg     rms          rms(c)
DAV:   1    -0.153608084848E+04   -0.15361E+04   -0.17912E-04  1256   0.181E-01    0.358E-02
DAV:   2    -0.153608086643E+04   -0.17946E-04   -0.22354E-04  1184   0.122E-01    0.422E-02
DAV:   3    -0.153608087760E+04   -0.11170E-04   -0.13313E-04  1112   0.689E-02    0.327E-02
DAV:   4    -0.153608088452E+04   -0.69179E-05   -0.85100E-05  1088   0.876E-02
   1 F= -.15360809E+04 E0= -.15360809E+04  d E =-.369313E-30  mag=    57.0000

  free  energy   TOTEN  =     -1536.08088452 eV
  energy  without entropy=    -1536.08088452  energy(sigma->0) =    -1536.08088452
```

It has 3 electrons more than the nominal charges would give. It started from the perfect crystal's positions, slightly shaken. In 19 steps F fell by 0.95 eV, E0 ended at −1536.0809 eV, and the largest force ended at 0.214 eV/Å. The cell's moment is 57.00 μB, against 56.00 without the defect. The relaxation and the second sampling of k took 232 min of wall time on 16 CPU cores.

Its atoms are O 1 to 71, Se 72 to 95, Sr 96 to 103, Cd 104 to 111 and Eu 112 to 119. These are the relaxed atoms nearest to the defect, and any others that moved far, with the moments that VASP found in their spheres.

| Atom | From the defect (Å) | Offset x, y, z (Å) | Moved (Å) | Moment (μB) |
|---|---|---|---|---|
| Se77 | 1.63 | 0.76 1.41 −0.26 | 0.33 | 0.07 |
| Cd108 | 2.00 | −1.35 −1.16 −0.90 | 0.33 | 0.19 |
| O21 | 2.30 | 2.17 0.58 0.49 | 0.29 | 0.02 |
| Cd106 | 2.34 | 1.30 −1.31 1.43 | 0.08 | 0.04 |
| Se90 | 3.09 | −2.68 0.82 1.31 | 0.05 | 0.02 |
| O2 | 3.10 | 1.67 −2.54 −0.61 | 0.06 | 0.01 |
| O38 | 3.10 | 0.24 −1.55 −2.68 | 0.05 | 0.02 |
| O51 | 3.14 | 1.63 2.10 −1.67 | 0.50 | 0.03 |
| O7 | 3.19 | −0.67 −2.60 1.72 | 0.20 | 0.03 |
| O28 | 3.20 | −1.76 2.24 1.45 | 0.05 | −0.01 |
| O41 | 3.25 | −2.66 0.85 −1.67 | 0.07 | 0.01 |
| O10 | 3.33 | 0.03 −0.57 3.28 | 0.04 | 0.01 |
| Se86 | 3.65 | 1.78 −2.23 −2.28 | 0.07 | 0.00 |
| O52 | 3.70 | 2.70 −0.81 −2.40 | 0.07 | 0.00 |

VASP's levels round the last filled one were these, in eV.

```
 spin component 1
 k-point     1 :       0.2300    0.3120    0.3330
  band No.  band energies     occupation
    465       3.8002      1.00000
    466       3.8023      1.00000
    467       3.8200      1.00000
    468       3.8363      1.00000
    469       3.8519      1.00000
    470       4.4532      1.00000
    471       5.3558      0.00000
    472       5.5526      0.00000
    473       5.6522      0.00000
    474       5.7100      0.00000
    475       5.8433      0.00000
    476       6.0325      0.00000
 spin component 2
 k-point     1 :       0.2300    0.3120    0.3330
  band No.  band energies     occupation
    408       1.1327      1.00000
    409       1.2058      1.00000
    410       1.2232      1.00000
    411       1.2367      1.00000
    412       1.2991      1.00000
    413       2.8719      1.00000
    414       5.0833      0.00000
    415       5.4945      0.00000
    416       5.5820      0.00000
    417       5.7114      0.00000
    418       5.8020      0.00000
    419       5.8887      0.00000
```

The mean potential at the atoms differs from the perfect cell's so that +0.020 eV is added to each, and the perfect cell's highest filled level, 3.888 eV, is taken away. The shares are from VASP's projections on the atoms.

| Spin | Band | Level (eV) | Filling | Atoms spanned | Largest shares |
|---|---|---|---|---|---|
| up | 470 | 0.59 | 1.00 | 8.1 | Cd108 28%, Se77 15%, Cd106 7% |
| up | 471 | 1.49 | 0.00 | 14.3 | Se77 15%, Cd108 15%, O21 11% |
| down | 413 | −1.00 | 1.00 | 3.6 | Se77 44%, O51 21%, O21 18% |
| down | 414 | 1.22 | 0.00 | 11.3 | Cd108 21%, Se77 14%, Cd106 11% |

VASP's potentials at the atoms were these, in eV.

```
       1 -76.3510       2 -76.2644       3 -76.4154       4 -76.2698       5 -76.2696
       6 -76.4256       7 -76.1874       8 -76.0744       9 -76.3887      10 -76.2414
      11 -76.2715      12 -76.1932      13 -76.3047      14 -76.2022      15 -76.3056
      16 -76.1612      17 -76.1715      18 -76.0559      19 -76.1860      20 -76.0322
      21 -75.8915      22 -76.2940      23 -76.2438      24 -76.1673      25 -76.2856
      26 -76.3232      27 -76.1556      28 -76.0853      29 -76.2351      30 -76.1388
      31 -76.3252      32 -76.2036      33 -76.1819      34 -76.1901      35 -76.0350
      36 -76.4663      37 -76.3840      38 -76.2897      39 -76.2950      40 -76.3129
      41 -76.3170      42 -76.3008      43 -76.2945      44 -76.3119      45 -76.2409
      46 -76.2335      47 -76.2422      48 -76.0914      49 -76.2509      50 -76.1288
      51 -75.6011      52 -76.1116      53 -76.1079      54 -75.9946      55 -76.1589
      56 -76.0668      57 -76.3171      58 -76.1527      59 -76.1665      60 -76.1687
      61 -76.2692      62 -76.3023      63 -76.2517      64 -76.1212      65 -76.2806
      66 -76.1294      67 -76.2993      68 -76.2477      69 -76.0915      70 -76.1885
      71 -76.0304      72 -62.6667      73 -62.5580      74 -62.6392      75 -62.6564
      76 -62.4373      77 -60.5915      78 -62.5341      79 -62.4102      80 -62.4973
      81 -62.4014      82 -62.5756      83 -62.4955      84 -62.5568      85 -62.5350
      86 -62.5520      87 -62.6275      88 -62.4225      89 -62.6074      90 -62.4606
      91 -62.5264      92 -62.4936      93 -62.4740      94 -62.5762      95 -62.5046
      96 -41.2378      97 -41.0243      98 -41.1960      99 -41.1956     100 -41.1178
     101 -40.9313     102 -41.2077     103 -41.1479     104 -43.4120     105 -43.3675
     106 -43.2020     107 -43.2862     108 -43.0579     109 -43.3449     110 -43.3256
     111 -43.3320     112 -42.2695     113 -42.3250     114 -42.3283     115 -42.0963
     116 -42.2892     117 -42.2618     118 -42.3645     119 -42.1547
```

The point-charge model gives +0.186 eV for the images. Beyond 5.14 Å the 83 far atoms' potentials differ from the model's by 0.000 V, with a scatter of 0.036 V. So E_corr = 0.186 − (−1)(0.000) = +0.186 eV.

E_defect − E_perfect = −1536.0809 − (−1549.5052) = 13.424 eV.

With the second sampling of k the same atoms gave this.

```
   1 F= -.15360381E+04 E0= -.15360381E+04  d E =-.148340E-13  mag=    57.0000
```

There the difference is −1536.0381 − (−1549.4727) = 13.435 eV. The error bar is √(0.010² + 0.036² + 0.012²), which is rounded to 0.04 eV.

Against the pure elements, with E_F = 0, E_f = 13.424 + (0.186) + (−5.676) + (−1)(3.875) = 4.06 ± 0.04 eV. It becomes 4.06 + (−1.48) = 2.58 eV when fixed by the rival phases.

##### Its transition levels

Its lowest states cross where E_F = (4.06 − (2.77))/1 = 1.29 eV, from 0 to −1. This leaves out charges +2 and +1, for which no run reached a usable energy, and which could add a level or replace one.

#### The O interstitial, from void 7

##### Charge −2

VASP printed this energy after each step of the relaxation, in eV, and then these last iterations.

```
   1 F= -.15480927E+04 E0= -.15480927E+04  d E =-.477726E-26  mag=    56.0000
   1 F= -.15475953E+04 E0= -.15475953E+04  d E =-.154760E+04  mag=    56.0000
   2 F= -.15483635E+04 E0= -.15483635E+04  d E =-.154836E+04  mag=    56.0000
   3 F= -.15483722E+04 E0= -.15483722E+04  d E =-.154837E+04  mag=    56.0000
   4 F= -.15483988E+04 E0= -.15483988E+04  d E =-.154840E+04  mag=    56.0000
   5 F= -.15484020E+04 E0= -.15484020E+04  d E =-.154840E+04  mag=    56.0000
   6 F= -.15484382E+04 E0= -.15484382E+04  d E =-.154844E+04  mag=    56.0000
   7 F= -.15484295E+04 E0= -.15484295E+04  d E =-.154843E+04  mag=    56.0000
   8 F= -.15484694E+04 E0= -.15484694E+04  d E =-.154847E+04  mag=    56.0000
   9 F= -.15484520E+04 E0= -.15484520E+04  d E =-.154845E+04  mag=    56.0000
  10 F= -.15484682E+04 E0= -.15484682E+04  d E =-.154847E+04  mag=    56.0000
  11 F= -.15484646E+04 E0= -.15484646E+04  d E =-.154846E+04  mag=    56.0000
  12 F= -.15484786E+04 E0= -.15484786E+04  d E =-.154848E+04  mag=    56.0000
  13 F= -.15484359E+04 E0= -.15484359E+04  d E =-.154844E+04  mag=    56.0000
  14 F= -.15485347E+04 E0= -.15485347E+04  d E =-.154853E+04  mag=    56.0000
  15 F= -.15485016E+04 E0= -.15485016E+04  d E =-.154850E+04  mag=    56.0000
  16 F= -.15485427E+04 E0= -.15485427E+04  d E =-.154854E+04  mag=    56.0000
  17 F= -.15485348E+04 E0= -.15485348E+04  d E =-.154853E+04  mag=    56.0000
  18 F= -.15485435E+04 E0= -.15485435E+04  d E =-.154854E+04  mag=    56.0000
  19 F= -.15485246E+04 E0= -.15485246E+04  d E =-.154852E+04  mag=    56.0000
  20 F= -.15485456E+04 E0= -.15485456E+04  d E =-.154855E+04  mag=    56.0000
  21 F= -.15485126E+04 E0= -.15485126E+04  d E =-.154851E+04  mag=    56.0000
  22 F= -.15485477E+04 E0= -.15485477E+04  d E =-.154855E+04  mag=    56.0000
  23 F= -.15485352E+04 E0= -.15485352E+04  d E =-.154854E+04  mag=    56.0000
   1 F= -.15485354E+04 E0= -.15485354E+04  d E =-.161229E-14  mag=    56.0000

       N       E                     dE             d eps       ncg     rms          rms(c)
DAV:   1    -0.154853541192E+04   -0.15485E+04   -0.28079E-03  2248   0.372E-01    0.179E-01
DAV:   2    -0.154853548918E+04   -0.77260E-04   -0.14065E-03  1864   0.183E-01    0.219E-01
DAV:   3    -0.154853548468E+04    0.45004E-05   -0.19117E-04  1096   0.111E-01    0.188E-01
DAV:   4    -0.154853540457E+04    0.80103E-04   -0.12482E-04  1088   0.135E-01
   1 F= -.15485354E+04 E0= -.15485354E+04  d E =-.161229E-14  mag=    56.0000

  free  energy   TOTEN  =     -1548.53540457 eV
  energy  without entropy=    -1548.53540457  energy(sigma->0) =    -1548.53540457
```

At this charge every ion could keep its nominal one. It started from PET-OMat's structure, slightly shaken. In 25 steps F fell by 0.44 eV, E0 ended at −1548.5354 eV, and the largest force ended at 0.220 eV/Å. The cell's moment is 56.00 μB, against 56.00 without the defect. The relaxation and the second sampling of k took 127 min of wall time on 16 CPU cores.

Its atoms are O 1 to 73, Se 74 to 97, Sr 98 to 105, Cd 106 to 113 and Eu 114 to 121. These are the relaxed atoms nearest to the defect, and any others that moved far, with the moments that VASP found in their spheres.

| Atom | From the defect (Å) | Offset x, y, z (Å) | Moved (Å) | Moment (μB) |
|---|---|---|---|---|
| O73 (the defect's) | 0.00 | 0.00 0.00 0.00 |  | 0.00 |
| Se84 | 1.75 | −1.41 0.87 −0.56 | 0.22 | 0.00 |
| O26 | 2.52 | −2.28 0.54 0.92 | 0.43 | −0.01 |
| O23 | 2.54 | 1.36 −1.04 1.88 | 0.43 | 0.00 |
| Sr98 | 2.57 | −1.11 −1.89 1.34 | 0.20 | 0.00 |
| Sr101 | 2.61 | 2.22 −1.29 −0.47 | 0.19 | 0.00 |
| O41 | 2.61 | −0.73 2.47 −0.44 | 0.18 | 0.00 |
| Se74 | 2.63 | 1.09 0.61 2.31 | 0.14 | 0.00 |
| O20 | 2.76 | 0.11 −2.66 −0.72 | 0.13 | 0.00 |
| O19 | 2.90 | 1.20 0.13 −2.63 | 0.63 | 0.00 |
| O37 | 2.91 | 2.07 1.58 1.30 | 0.24 | −0.01 |
| Se95 | 3.22 | 1.92 1.54 −2.07 | 0.16 | 0.00 |
| Sr99 | 3.34 | −0.61 −1.50 −2.93 | 0.02 | 0.00 |
| Cd111 | 3.71 | 0.87 3.56 0.60 | 0.11 | 0.00 |
| O63 | 3.99 | −3.25 1.97 −1.23 | 0.36 | −0.04 |

VASP's levels round the last filled one were these, in eV.

```
 spin component 1
 k-point     1 :       0.2300    0.3120    0.3330
  band No.  band energies     occupation
    471       4.1497      1.00000
    472       4.1659      1.00000
    473       4.1706      1.00000
    474       4.2009      1.00000
    475       4.2498      1.00000
    476       4.2844      1.00000
    477       5.5738      0.00000
    478       5.6245      0.00000
    479       5.7560      0.00000
    480       5.8617      0.00000
    481       6.0571      0.00000
    482       6.0709      0.00000
 spin component 2
 k-point     1 :       0.2300    0.3120    0.3330
  band No.  band energies     occupation
    415       1.3031      1.00000
    416       1.3991      1.00000
    417       1.4315      1.00000
    418       1.7825      1.00000
    419       1.9240      1.00000
    420       2.5801      1.00000
    421       5.5989      0.00000
    422       5.6427      0.00000
    423       5.7765      0.00000
    424       5.8857      0.00000
    425       6.0764      0.00000
    426       6.1033      0.00000
```

The mean potential at the atoms differs from the perfect cell's so that −0.046 eV is added to each, and the perfect cell's highest filled level, 3.888 eV, is taken away. The shares are from VASP's projections on the atoms.

| Spin | Band | Level (eV) | Filling | Atoms spanned | Largest shares |
|---|---|---|---|---|---|
| up | 471 | 0.22 | 1.00 | 1.5 | Eu116 81%, Eu117 18% |
| up | 472 | 0.23 | 1.00 | 1.8 | Eu116 67%, Eu117 31% |
| up | 473 | 0.24 | 1.00 | 1.1 | Eu116 97% |
| up | 474 | 0.27 | 1.00 | 1.2 | Eu116 89%, Eu117 9% |
| up | 475 | 0.32 | 1.00 | 1.6 | Eu116 76%, Eu117 22% |
| up | 476 | 0.35 | 1.00 | 1.7 | Eu116 74%, Eu117 23% |
| up | 477 | 1.64 | 0.00 | 44.3 | Cd107 7%, Cd110 7%, Cd106 5% |
| down | 420 | −1.35 | 1.00 | 4 | O63 41%, O73 23%, Se84 15% |
| down | 421 | 1.66 | 0.00 | 40.4 | Cd107 8%, Cd110 7%, Cd106 5% |

VASP's potentials at the atoms were these, in eV.

```
       1 -76.3638       2 -76.3727       3 -76.2300       4 -76.3480       5 -76.3630
       6 -76.3040       7 -76.3078       8 -76.2728       9 -76.2086      10 -76.4055
      11 -76.2193      12 -76.1596      13 -76.1096      14 -76.0345      15 -75.9988
      16 -76.2888      17 -75.9202      18 -76.0590      19 -75.9747      20 -75.9206
      21 -75.9051      22 -76.2321      23 -75.8483      24 -75.7962      25 -76.1023
      26 -75.5061      27 -76.4474      28 -76.2366      29 -76.0442      30 -76.0614
      31 -75.9136      32 -76.1067      33 -76.1454      34 -76.2345      35 -76.1947
      36 -76.1165      37 -76.1317      38 -76.1529      39 -76.4489      40 -76.0296
      41 -75.6747      42 -76.3834      43 -76.3042      44 -76.0964      45 -76.2105
      46 -76.1958      47 -76.1182      48 -76.1139      49 -76.2510      50 -76.2790
      51 -76.1998      52 -76.3179      53 -76.1821      54 -76.2147      55 -76.0804
      56 -76.2661      57 -76.1172      58 -76.3304      59 -76.2907      60 -76.2478
      61 -76.0957      62 -76.4200      63 -73.7159      64 -76.2510      65 -75.9521
      66 -76.3391      67 -76.2028      68 -76.2608      69 -76.0661      70 -76.1020
      71 -76.1192      72 -75.8633      73 -74.8223      74 -62.3647      75 -62.6175
      76 -62.3913      77 -62.5022      78 -62.3608      79 -62.5737      80 -62.3293
      81 -62.4991      82 -62.4477      83 -62.4618      84 -61.6716      85 -62.2495
      86 -62.6656      87 -62.3314      88 -62.6416      89 -62.6197      90 -62.5013
      91 -62.6233      92 -62.4798      93 -62.3998      94 -62.3792      95 -62.5035
      96 -62.7064      97 -62.5867      98 -41.0085      99 -40.8939     100 -40.8734
     101 -40.9785     102 -41.2816     103 -41.0332     104 -41.1609     105 -41.1780
     106 -43.3276     107 -43.3689     108 -43.3179     109 -43.3464     110 -43.3771
     111 -43.2392     112 -43.2973     113 -42.6341     114 -42.3803     115 -42.3359
     116 -41.7306     117 -41.8136     118 -42.2304     119 -42.2520     120 -42.3142
     121 -42.2387
```

O63, 4.0 Å away, lies 2.4 V from the far atoms' median. So the alignment leaves out Eu117.

The point-charge model gives +0.744 eV for the images. Beyond 5.14 Å the 79 remaining far atoms' potentials differ from the model's by −0.076 V, with a scatter of 0.074 V. So E_corr = 0.744 − (−2)(−0.076) = +0.592 eV.

E_defect − E_perfect = −1548.5354 − (−1549.5052) = 0.970 eV.

With the second sampling of k the same atoms gave this.

```
   1 F= -.15485075E+04 E0= -.15485075E+04  d E =-.365789E-35  mag=    56.0004
```

There the difference is −1548.5075 − (−1549.4727) = 0.965 eV. The error bar is √(0.005² + 0.149² + 0.018²), which is rounded to 0.15 eV.

Against the pure elements, with E_F = 0, E_f = 0.970 + (0.592) − (−5.676) + (−2)(3.875) = −0.51 ± 0.15 eV. It becomes −0.51 − (−1.48) = 0.97 eV when fixed by the rival phases.

### All the formation energies

| Defect | Charge | fixed by the rival phases (eV) | Error bar (eV) |
|---|---|---|---|
| Sr vacancy | −2 | 0.46 | 0.08 |
| Sr interstitial | +2 | 7.49 | 0.17 |
| Sr interstitial | +1 | 7.37 | 0.09 |
| Sr-on-Eu antisite | 0 | −0.42 | 0.02 |
| Sr-on-Cd antisite | 0 | 0.01 | 0.02 |
| Sr-on-Cd antisite | −1 | 1.64 | 0.15 |
| Sr-on-Se antisite | −1 | 2.37 | 0.09 |
| Sr-on-Se antisite | −2 | 3.73 | 0.20 |
| Eu vacancy | −2 | 0.06 | 0.10 |
| Eu interstitial | 0 | 6.02 | 0.02 |
| Eu-on-Sr antisite | 0 | 0.43 | 0.01 |
| Eu-on-Sr antisite | −1 | 2.18 | 0.09 |
| Eu-on-Cd antisite | 0 | 0.44 | 0.01 |
| Eu-on-Cd antisite | −1 | 2.06 | 0.13 |
| Eu-on-Se antisite | 0 | 1.81 | 0.16 |
| Eu-on-Se antisite | −1 | 2.40 | 0.09 |
| Eu-on-Se antisite | −2 | 3.94 | 0.19 |
| Cd vacancy | −2 | 0.74 | 0.08 |
| Cd interstitial | 0 | 5.14 | 0.02 |
| Cd-on-Sr antisite | 0 | 0.07 | 0.01 |
| Cd-on-Sr antisite | −1 | 1.89 | 0.03 |
| Cd-on-Eu antisite | 0 | −0.29 | 0.01 |
| Cd-on-Eu antisite | −1 | 1.34 | 0.03 |
| Cd-on-Se antisite | −1 | 1.41 | 0.07 |
| Cd-on-Se antisite | −2 | 2.60 | 0.14 |
| Se vacancy | −3 | 3.27 | 0.35 |
| Se vacancy | −4 | 5.08 | 0.78 |
| Se-on-Cd antisite | 0 | 2.80 | 0.02 |
| O vacancy | 0 | 1.30 | 0.01 |
| O vacancy | −1 | 2.58 | 0.04 |
| O interstitial | −2 | 0.97 | 0.15 |

These are for a Fermi level at the valence band's top, and each grows by its charge times the Fermi level.

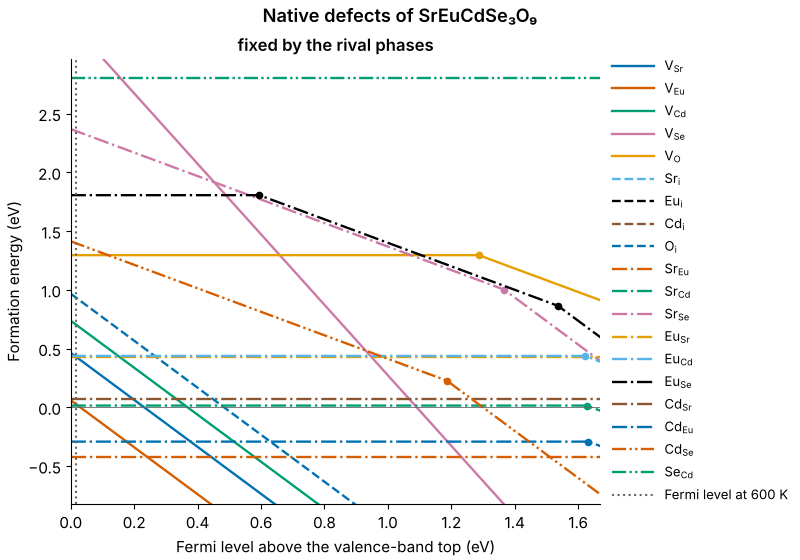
Each defect's formation energy against the Fermi level, in the lowest of the charge states that gave an energy, at the chemical potentials that the rival phases calculated here fix. A line's slope is the charge, and a dot is a transition level. Vacancies (V) are solid, interstitials (i) dashed and antisites dash-dotted. The dotted line is the Fermi level at which the undoped crystal is neutral at 600 K. Lines above 3.0 eV or below −0.8 eV are cut off.

| Defect | Transition levels (eV above the valence band's top) |
|---|---|
| Sr vacancy | only −2 is known (no energy for charge −1 and 0) |
| Sr interstitial | +1 throughout, of the charges tried (no energy for charge 0) |
| Sr-on-Eu antisite | only 0 is known (no energy for charge +1 and +2) |
| Sr-on-Cd antisite | (0/−1) at 1.63 ± 0.14 (no energy for charge +1 and +2) |
| Sr-on-Se antisite | (−1/−2) at 1.37 ± 0.22 (at −1 the host's Eu at 3.4 Å is oxidised) (no energy for charge 0) |
| Eu vacancy | only −2 is known (no energy for charge −1 and 0) |
| Eu interstitial | only 0 is known (no energy for charge +2 and +1) |
| Eu-on-Sr antisite | 0 throughout, of the charges tried (no energy for charge +1 and +2) |
| Eu-on-Cd antisite | (0/−1) at 1.62 ± 0.13 (no energy for charge +1 and +2) |
| Eu-on-Se antisite | (0/−1) at 0.59 ± 0.18; (−1/−2) at 1.54 ± 0.20 (at 0 the host's Eu at 3.3 Å is oxidised) (no energy for charge +1) |
| Cd vacancy | only −2 is known (no energy for charge −1 and 0) |
| Cd interstitial | only 0 is known (no energy for charge +2 and +1) |
| Cd-on-Sr antisite | 0 throughout, of the charges tried (no energy for charge +1 and +2) |
| Cd-on-Eu antisite | (0/−1) at 1.63 ± 0.03 (no energy for charge +1 and +2) |
| Cd-on-Se antisite | (−1/−2) at 1.19 ± 0.15 (at −1 the host's Eu at 3.2 Å is oxidised) (no energy for charge 0) |
| Se vacancy | −3 throughout, of the charges tried (at −3 the host's Eu at 2.9 Å is oxidised) (no energy for charge −2 and −1) |
| Se-on-Cd antisite | only 0 is known (no energy for charge +2 and +1) |
| O vacancy | (0/−1) at 1.29 ± 0.04 (no energy for charge +2 and +1) |
| O interstitial | only −2 is known (no energy for charge −1 and 0) |

The valence top is a level of single Eu ions. So where a host Eu holds a defect's carrier, a transition level within 0.1 eV of that edge is that of the host's own holes, which the defect hardly binds. Each charge's carriers may have ended on other ions, so such a level that skips a charge is no sign of a negative U.

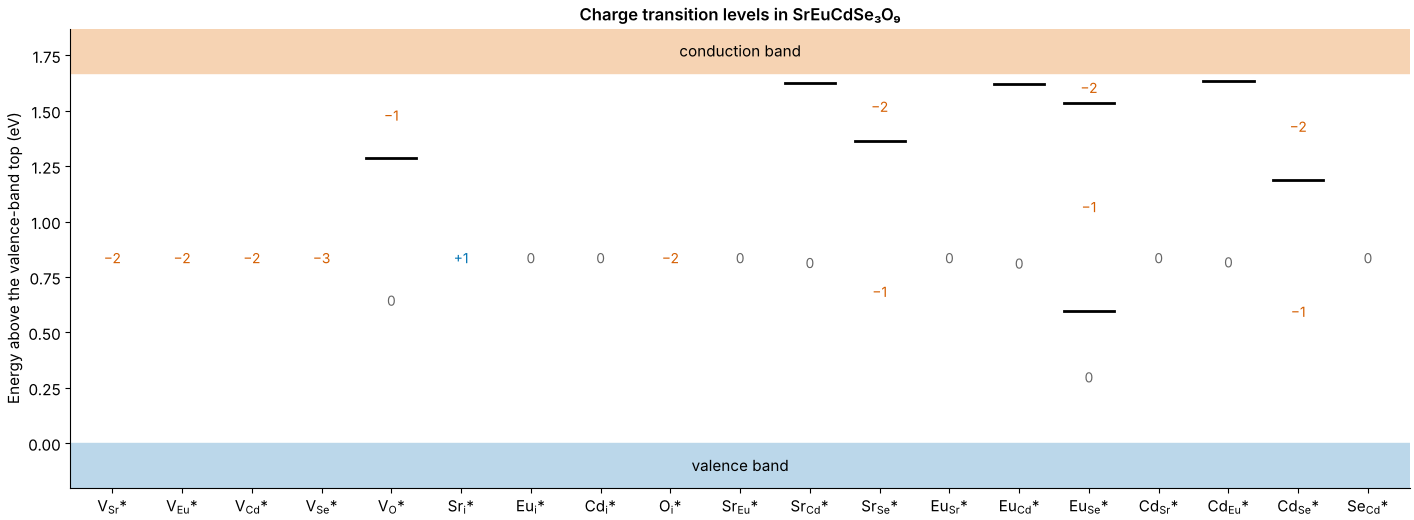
Each defect's transition levels in the gap, as black bars, with the charge that it takes for a Fermi level between them. Only some charges were tried, so a level can be missing, most of all for a dear defect. A defect without a bar keeps one of those charges across the gap, and a range too narrow for a label has none. A star marks one for which some charge gave no energy, so that its levels may be incomplete or misplaced.

### Disorder that keeps the composition

A set of defects that changes neither the composition nor the charge has an energy that depends on no chemical potential or band edge. Its members are far apart, and take the cheapest of their calculated charges that cancel, one for each kind. Where a charge gave no energy, that can force unlikely ones, and the sum is only an upper bound. In its error bar their changes with k add with their signs.

| Set | Defects | Their E_f against the pure elements (eV) | Sum (eV) | For each defect (eV) |
|---|---|---|---|---|
| Sr–Eu exchange | Sr-on-Eu antisite at 0, Eu-on-Sr antisite at 0 | (−0.10) + (0.10) | 0.01 ± 0.03 | 0.00 |
| Sr–Cd exchange | Sr-on-Cd antisite at 0, Cd-on-Sr antisite at 0 | (−4.70) + (4.79) | 0.09 ± 0.02 | 0.04 |
| Eu–Cd exchange | Eu-on-Cd antisite at 0, Cd-on-Eu antisite at 0 | (−4.61) + (4.75) | 0.15 ± 0.02 | 0.07 |
| Sr Frenkel pair | Sr vacancy at −2, Sr interstitial at +2 | (6.41) + (1.54) | 7.95 ± 0.19 | 3.97 |

### A larger supercell

The error bars leave out the supercell's size, so the leading defects were relaxed again in 180 atoms, a cell with edges of 13.69, 14.70 and 15.43 Å. Only the directions in which it grew are tested. Each started from the smaller cell's displacements, with the k-point (0.230, −0.230, −0.250).

The perfect supercell's runs took 160 min of wall time on 16 CPU cores. VASP's last iterations for it, and its energy in eV, were these.

```
       N       E                     dE             d eps       ncg     rms          rms(c)
...
DAV:  14    -0.232432833593E+04    0.26259E-02   -0.33319E-03  2752   0.303E-01    0.104E+00
DAV:  15    -0.232432548963E+04    0.28463E-02   -0.58949E-03  3032   0.367E-01    0.677E-01
DAV:  16    -0.232432361223E+04    0.18774E-02   -0.48030E-03  3192   0.401E-01    0.444E-01
DAV:  17    -0.232432302193E+04    0.59030E-03   -0.58077E-03  3360   0.319E-01    0.503E-01
DAV:  18    -0.232432331436E+04   -0.29243E-03   -0.44492E-03  2256   0.227E-01    0.584E-01
DAV:  19    -0.232432341261E+04   -0.98247E-04   -0.10092E-03  1992   0.175E-01
   1 F= -.23243234E+04 E0= -.23243234E+04  d E =-.109249E-30  mag=    84.0000

  free  energy   TOTEN  =     -2324.32341261 eV
  energy  without entropy=    -2324.32341261  energy(sigma->0) =    -2324.32341261
```

It printed this electrostatic potential at each atom, as an electron's energy in eV. Its atoms are O 1 to 108, Se 109 to 144, Sr 145 to 156, Cd 157 to 168 and Eu 169 to 180.

```
       1 -76.3809       2 -76.2464       3 -76.3023       4 -76.2526       5 -76.2025
       6 -76.3690       7 -76.2249       8 -76.1888       9 -76.1781      10 -76.3473
      11 -76.1750      12 -76.1626      13 -76.2011      14 -76.1991      15 -76.1273
      16 -76.2308      17 -76.0501      18 -76.1208      19 -76.0247      20 -76.1173
      21 -76.0023      22 -76.2126      23 -76.1918      24 -76.1583      25 -76.1006
      26 -76.2239      27 -76.2160      28 -76.1919      29 -76.0640      30 -76.1862
      31 -76.1084      32 -76.2299      33 -76.1675      34 -76.1036      35 -76.1616
      36 -76.0357      37 -76.3870      38 -76.2450      39 -76.3235      40 -76.2638
      41 -76.2178      42 -76.3592      43 -76.2191      44 -76.1922      45 -76.1908
      46 -76.3567      47 -76.1953      48 -76.1858      49 -76.1925      50 -76.2038
      51 -76.1302      52 -76.2435      53 -76.0773      54 -76.1103      55 -76.0571
      56 -76.1248      57 -76.0119      58 -76.2104      59 -76.2179      60 -76.1741
      61 -76.1154      62 -76.2357      63 -76.2382      64 -76.1868      65 -76.0543
      66 -76.1874      67 -76.1156      68 -76.2334      69 -76.1742      70 -76.1342
      71 -76.1936      72 -76.0568      73 -76.4011      74 -76.2675      75 -76.3195
      76 -76.2513      77 -76.2224      78 -76.3640      79 -76.2347      80 -76.1904
      81 -76.1857      82 -76.3394      83 -76.1943      84 -76.1813      85 -76.2083
      86 -76.2067      87 -76.1234      88 -76.2370      89 -76.0600      90 -76.1180
      91 -76.0243      92 -76.1302      93 -76.0306      94 -76.2324      95 -76.1963
      96 -76.1608      97 -76.1159      98 -76.2090      99 -76.2391     100 -76.2103
     101 -76.0573     102 -76.2032     103 -76.1175     104 -76.2263     105 -76.1697
     106 -76.1238     107 -76.1568     108 -76.0359     109 -62.5740     110 -62.5222
     111 -62.5116     112 -62.5878     113 -62.4336     114 -62.5197     115 -62.4227
     116 -62.4161     117 -62.4139     118 -62.4023     119 -62.5118     120 -62.4254
     121 -62.5868     122 -62.5297     123 -62.5271     124 -62.5873     125 -62.4283
     126 -62.5139     127 -62.4312     128 -62.4180     129 -62.4335     130 -62.4004
     131 -62.5134     132 -62.4299     133 -62.5644     134 -62.5152     135 -62.5161
     136 -62.5857     137 -62.4531     138 -62.5362     139 -62.4282     140 -62.4167
     141 -62.4262     142 -62.4350     143 -62.4908     144 -62.4429     145 -41.0795
     146 -40.8922     147 -41.1053     148 -41.0851     149 -41.1060     150 -40.9043
     151 -41.1186     152 -41.1002     153 -41.0983     154 -40.9020     155 -41.1085
     156 -41.0896     157 -43.2972     158 -43.2712     159 -43.1969     160 -43.2096
     161 -43.2949     162 -43.2920     163 -43.2004     164 -43.2325     165 -43.2867
     166 -43.2940     167 -43.2208     168 -43.2165     169 -42.2508     170 -42.2246
     171 -42.2579     172 -42.0863     173 -42.2445     174 -42.2368     175 -42.2553
     176 -42.0776     177 -42.2391     178 -42.2207     179 -42.2643     180 -42.0780
```

#### The Sr-on-Eu antisite at 0

VASP's energies, step by step, were these.

```
   1 F= -.23007548E+04 E0= -.23007548E+04  d E =-.307076E-11  mag=    77.0000
   1 F= -.23006282E+04 E0= -.23006282E+04  d E =-.230063E+04  mag=    77.0000
   2 F= -.23007675E+04 E0= -.23007675E+04  d E =-.230077E+04  mag=    77.0000
   3 F= -.23007523E+04 E0= -.23007523E+04  d E =-.230075E+04  mag=    77.0000
   4 F= -.23007694E+04 E0= -.23007694E+04  d E =-.230077E+04  mag=    77.0000
   5 F= -.23007467E+04 E0= -.23007467E+04  d E =-.230075E+04  mag=    77.0000
   6 F= -.23007727E+04 E0= -.23007727E+04  d E =-.230077E+04  mag=    77.0000
   7 F= -.23007514E+04 E0= -.23007514E+04  d E =-.230075E+04  mag=    77.0000
   8 F= -.23007711E+04 E0= -.23007711E+04  d E =-.230077E+04  mag=    77.0000
   9 F= -.23007581E+04 E0= -.23007581E+04  d E =-.230076E+04  mag=    77.0000
  10 F= -.23007512E+04 E0= -.23007512E+04  d E =-.230075E+04  mag=    77.0000
  11 F= -.23007504E+04 E0= -.23007504E+04  d E =-.230075E+04  mag=    77.0000
  12 F= -.23007218E+04 E0= -.23007218E+04  d E =-.230072E+04  mag=    77.0000
   1 F= -.23007522E+04 E0= -.23007522E+04  d E =-.251096E-27  mag=    77.0000
   1 F= -.23007742E+04 E0= -.23007742E+04  d E =-.275908E-41  mag=    77.0000

  free  energy   TOTEN  =     -2300.77415629 eV
  energy  without entropy=    -2300.77415629  energy(sigma->0) =    -2300.77415629
```

The difference from the perfect cell is −2300.7742 − (−2324.3234) = 23.549 eV. So the formation energy changes by (23.549) − (23.569) = −0.02 eV. The relaxation took 265 min of wall time on 16 CPU cores.

#### The Cd-on-Eu antisite at 0

VASP's energies, step by step, were these.

```
   1 F= -.23007435E+04 E0= -.23007435E+04  d E =-.572699E-19  mag=    77.0000
   1 F= -.23006286E+04 E0= -.23006286E+04  d E =-.239485E-11  mag=    77.0000
   1 F= -.23007848E+04 E0= -.23007848E+04  d E =-.375806E-18  mag=    77.0000
   1 F= -.23007512E+04 E0= -.23007512E+04  d E =-.321237E-16  mag=    77.0001
   1 F= -.23007971E+04 E0= -.23007971E+04  d E =-.393643E-13  mag=    77.0000
   1 F= -.23007744E+04 E0= -.23007744E+04  d E =-.102241E-12  mag=    77.0010
   1 F= -.23008035E+04 E0= -.23008035E+04  d E =-.305426E-57  mag=    77.0000
   1 F= -.23007971E+04 E0= -.23007971E+04  d E =-.420367E-58  mag=    77.0000
   1 F= -.23007041E+04 E0= -.23007041E+04  d E =-.230070E+04  mag=    77.0002
   2 F= -.23008009E+04 E0= -.23008009E+04  d E =-.230080E+04  mag=    76.9982
   3 F= -.23007938E+04 E0= -.23007938E+04  d E =-.230079E+04  mag=    77.0000
   4 F= -.23007829E+04 E0= -.23007829E+04  d E =-.230078E+04  mag=    76.9981
   5 F= -.23007372E+04 E0= -.23007372E+04  d E =-.230074E+04  mag=    77.0031
   6 F= -.23007856E+04 E0= -.23007856E+04  d E =-.230079E+04  mag=    76.9969
   7 F= -.23007757E+04 E0= -.23007757E+04  d E =-.230078E+04  mag=    77.0007
   8 F= -.23007590E+04 E0= -.23007590E+04  d E =-.230076E+04  mag=    77.0005
   9 F= -.23007895E+04 E0= -.23007895E+04  d E =-.230079E+04  mag=    76.9996
  10 F= -.23007662E+04 E0= -.23007662E+04  d E =-.230077E+04  mag=    77.0000
  11 F= -.23008002E+04 E0= -.23008002E+04  d E =-.230080E+04  mag=    77.0001
  12 F= -.23007719E+04 E0= -.23007719E+04  d E =-.230077E+04  mag=    77.0000
   1 F= -.23008010E+04 E0= -.23008010E+04  d E =-.109572E-15  mag=    77.0000

  free  energy   TOTEN  =     -2300.80103996 eV
  energy  without entropy=    -2300.80103996  energy(sigma->0) =    -2300.80103996
```

The difference from the perfect cell is −2300.8010 − (−2324.3234) = 23.522 eV. So the formation energy changes by (23.522) − (23.530) = −0.01 eV. The last 14 of those steps, a run of their own, took 76 min of wall time on 60 CPU cores.

The tables and diagrams keep the smaller cell's energies, so that all the defects are treated alike.

### Equilibrium

A charge state's concentration is its sites per cm³ times exp(−E_f/kT), held below the number of sites, which a defect's charges share, and the Fermi level is where all charges cancel. Different defects don't compete for a site. Only the chosen site and its equivalents are counted. The entropy of vibrations and of spins is left out, as are clusters of defects. Free carriers follow Boltzmann's statistics in one parabolic valley, whose mass comes from the curvatures along x, y and z at the band's very edge. Those are taken from the calculation that relaxed the crystal with no Hubbard term. In a band this undercounts the states, and so the carriers, if there are several valleys, other bands near the edge, or a heavy direction between the axes. For holes the inverse masses along x, y and z are 0.016, 0.005 and 0.021, of which any under 0.02 in size counts as that, so the mass is (1² × 50.00 × 50.00 × 47.62)^(1/3) = 49.19, where the first factor is the edge's degeneracy. No curvature was calculated for the band that holds the electrons here, so they take the free electron's mass. With a net moment each edge is taken to have one spin, so a band offers (2πmkT/h²)^(3/2) states, but a level of single ions no more than one for each ion on its site and the equivalent ones. At 600 K that is 1.1×10²¹ cm⁻³ for holes and 3.5×10¹⁹ cm⁻³ for electrons. The temperatures are chosen to show the trend, and aren't a recipe for growth. The crystal may not survive the higher ones.

#### fixed by the rival phases

|  | 450 K | 600 K | 750 K | 900 K | E_f at 600 K (eV) |
|---|---|---|---|---|---|
| Fermi level (eV) | 0.02 | 0.02 | 0.02 | 0.02 |  |
| Sr-on-Eu antisite at 0 (cm⁻³) | 1.1×10²¹ | 1.1×10²¹ | 1.1×10²¹ | 1.1×10²¹ | −0.42 |
| Cd-on-Eu antisite at 0 (cm⁻³) | 1.1×10²¹ | 1.1×10²¹ | 1.1×10²¹ | 1.1×10²¹ | −0.29 |
| Sr-on-Cd antisite at 0 (cm⁻³) | 4.6×10²⁰ | 4.8×10²⁰ | 5.0×10²⁰ | 5.1×10²⁰ | 0.01 |
| Eu vacancy at −2 (cm⁻³) | 3.7×10²⁰ | 4.1×10²⁰ | 4.4×10²⁰ | 4.6×10²⁰ | 0.03 |
| Cd-on-Sr antisite at 0 (cm⁻³) | 1.5×10²⁰ | 2.2×10²⁰ | 2.7×10²⁰ | 3.1×10²⁰ | 0.07 |
| Eu-on-Sr antisite at 0 (cm⁻³) | 1.9×10¹⁶ | 2.9×10¹⁷ | 1.5×10¹⁸ | 4.6×10¹⁸ | 0.43 |
| Sr vacancy at −2 (cm⁻³) | 1.7×10¹⁶ | 2.7×10¹⁷ | 1.4×10¹⁸ | 4.2×10¹⁸ | 0.43 |
| Eu-on-Cd antisite at 0 (cm⁻³) | 1.4×10¹⁶ | 2.4×10¹⁷ | 1.3×10¹⁸ | 4.0×10¹⁸ | 0.44 |
| Cd vacancy at −2 (cm⁻³) | 1.5×10¹³ | 1.4×10¹⁵ | 2.1×10¹⁶ | 1.3×10¹⁷ | 0.70 |
| O interstitial at −2 (cm⁻³) | 3.9×10¹⁰ | 1.6×10¹³ | 5.8×10¹⁴ | 6.5×10¹⁵ | 0.93 |
| O vacancy at 0 (cm⁻³) | 3.5×10⁶ | 1.5×10¹⁰ | 2.2×10¹² | 6.3×10¹³ | 1.30 |
| Cd-on-Se antisite at −1 (cm⁻³) | 2.6×10⁵ | 2.1×10⁹ | 4.6×10¹¹ | 1.7×10¹³ | 1.40 |
| Cd-on-Eu antisite at −1 (cm⁻³) | 8.9×10² | 3.0×10⁷ | 1.5×10¹⁰ | 9.7×10¹¹ | 1.32 |
| Sr-on-Cd antisite at −1 (cm⁻³) | 4.2×10² | 1.4×10⁷ | 7.5×10⁹ | 4.8×10¹¹ | 1.63 |
| Free holes (cm⁻³) | 7.4×10²⁰ | 8.3×10²⁰ | 8.8×10²⁰ | 9.3×10²⁰ |  |
| Free electrons (cm⁻³) | 6.9×10⁰ | 4.5×10⁵ | 3.8×10⁸ | 3.5×10¹⁰ |  |
| Fermi level after cooling to 300 K (eV) | 0.01 | 0.01 | 0.01 | 0.01 |  |
| Free holes after cooling (cm⁻³) | 7.4×10²⁰ | 8.3×10²⁰ | 8.8×10²⁰ | 9.3×10²⁰ |  |
| Free electrons after cooling (cm⁻³) | under 1 | under 1 | under 1 | under 1 |  |

The neutrality was solved again 300 times, with each formation energy drawn independently from its error bar. The middle 68% of those put the Fermi level at 600 K at −0.01 to 0.05 eV and the Sr-on-Eu antisite at 0 at 1.1×10²¹ cm⁻³, and after cooling gave 4.6×10²⁰ to 1.3×10²¹ free holes and under 1 free electrons per cm³.

When fixed by the rival phases, the Sr-on-Eu antisite at 0 fills 100% of the sites equivalent to its own at 600 K, which is beyond the dilute limit, so the figures only show that such disorder is easy. When fixed by the rival phases, the Fermi level comes within 2kT of a band or enters it, where Boltzmann's statistics overcount the carriers.

In cooling, each kind of defect keeps the number that it had when hot, and only its charge changes.

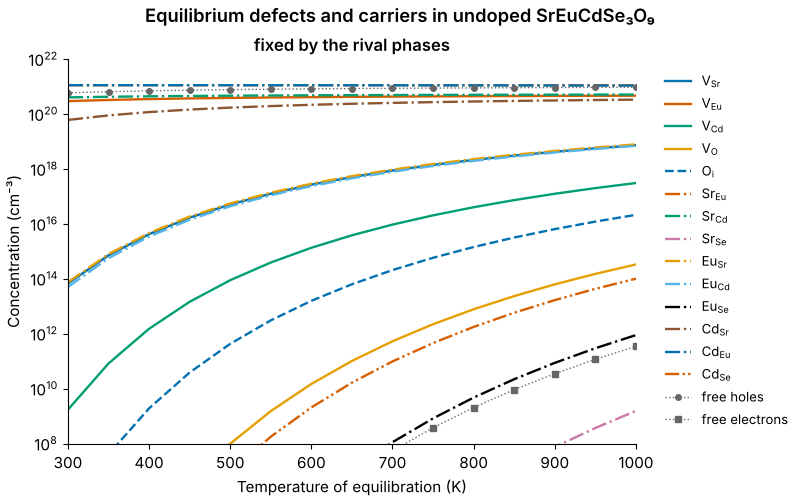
The concentrations of defects, summed over their charge states, and of carriers, if the crystal reaches equilibrium at each temperature. The formation energies and chemical potentials are those at 0 K. Two defects that compensate each other have nearly the same curve, so one can hide the other. What stays below the axis is left out.

### Limits on doping

Doping moves the Fermi level towards a band, which makes the defects of opposite sign cheaper, and it stops where one of them costs nothing. Each limit is taken at the point of the chemical potentials' region that favours it most, which a linear programme finds, and which can lie between corners. For p-type doping that is Δμ = −5.95 eV for Sr, −6.27 eV for Eu, −1.23 eV for Cd, −0.11 eV for Se and −1.48 eV for O. For n-type doping that is Δμ = −5.95 eV for Sr, −6.27 eV for Eu, −1.23 eV for Cd, −0.11 eV for Se and −1.48 eV for O. No native donor forbids p-type doping under the best conditions: the first, the Sr interstitial at +2, would cost nothing only with the Fermi level 3.74 eV inside the band. Even under the best conditions for n-type doping, the Eu vacancy at −2 costs nothing once the Fermi level rises to 0.03 eV, which is 1.64 eV short of the conduction band. This says nothing of whether a suitable dopant exists.

### Limits

The supercell has 120 atoms. In 180 atoms the energy changed by −0.02 eV for the Sr-on-Eu antisite at 0 and −0.01 eV for the Cd-on-Eu antisite at 0. Each kind was calculated on one site, from one start for each charge, except for the few that were started again, where the lowest corrected formation energy counts. Clusters and impurities are left out, so the commonest defect is only that among defects of single atoms. The crystal has covalent Se–O bonds, so a defect of a whole bonded group, which wasn't tried, could be cheaper. The diagrams, the sets and the equilibrium lack the Sr vacancy at −1, Sr vacancy at 0, Sr interstitial at 0, Sr-on-Eu antisite at +1, Sr-on-Cd antisite at +1, Sr-on-Se antisite at 0, Eu vacancy at −1, Eu vacancy at 0, Eu interstitial at +2, Eu interstitial at +1, Eu-on-Sr antisite at +1, Eu-on-Cd antisite at +1, Eu-on-Se antisite at +1, Cd vacancy at −1, Cd vacancy at 0, Cd interstitial at +2, Cd interstitial at +1, Cd-on-Sr antisite at +1, Cd-on-Eu antisite at +1, Cd-on-Se antisite at 0, Se vacancy at −2, Se vacancy at −1, Se interstitial at +4, Se interstitial at +3, Se interstitial at +2, Se-on-Sr antisite at +2, Se-on-Sr antisite at +1, Se-on-Sr antisite at 0, Se-on-Eu antisite at +2, Se-on-Eu antisite at +1, Se-on-Eu antisite at 0, Se-on-Cd antisite at +2, Se-on-Cd antisite at +1, O vacancy at +2, O vacancy at +1, O interstitial at −1, O interstitial at 0, Sr-on-Eu antisite at +2, Cd-on-Eu antisite at +2, Sr-on-Cd antisite at +2, Cd-on-Sr antisite at +2, Eu-on-Sr antisite at +2 and Eu-on-Cd antisite at +2, for which no run reached a usable energy. Of the 31 states that count, 1 hadn't finished relaxing. In 30 of the others the energy had nearly stopped falling, but a force of over 0.1 eV/Å was left. The Se interstitial, Se-on-Sr antisite and Se-on-Eu antisite have no usable state. The error bars cover the k-points, the charge correction and the unfinished relaxation, and leave out the cell's size, the functional and any lower minimum that no start found. The gap of 1.67 eV is that of r²SCAN+rVV10+U, against 1.53 eV in HSE06, and the free carriers and doping limits depend on it. Charges beyond those listed weren't tried. Semilocal DFT tends to bind holes on anions too weakly. Self-trapping wasn't tried. The filling of the shells with U wasn't controlled, so part of an energy's change with k may be a change of filling. Spin–orbit coupling is left out. The balance between an ion's charges, and so the levels and chemical potentials, depends on U. Only one of the polymorph's orderings was used, and it stands for orderings with 74% of the weight at 300 K. The ions' moments start parallel. A Hubbard term is added, with U − J = 5.8 eV on the f shell of Eu (fitted to give HSE06's gap), in the crystal and in every phase that holds that element.

## Optical transitions of the defects in polymorph F1 of SrEuCdSe₃O₉

Light moves an electron faster than the atoms can follow. So a defect absorbs at its level's distance from a band plus the energy by which its new charge then relaxes, and emits at that distance less the relaxation of its old one. Each of those relaxation energies needs one charge calculated with the atoms where the other charge had left them.

The supercell of 120 atoms, the settings of VASP's r²SCAN+rVV10+U, the formation energy and the crystal's chemical potentials are those of the native point defects. There the perfect cell's energy was −1549.5052 eV, and the band edges gave E_v = 3.875 eV and a gap of 1.67 eV.

The valence top is a level of single Eu ions. So where a host Eu holds a defect's carrier, a transition level within 0.1 eV of that edge is that of the host's own holes, which the defect hardly binds. Each charge's carriers may have ended on other ions, so such a level that skips a charge is no sign of a negative U.

In such a cell the atoms screen the old charge q′, and only the electrons screen the new one, q. A unit charge's images cost 0.4920 eV with the electronic permittivity (as DFT gave it for the dielectric response, with principal values of 3.13, 3.44 and 3.59) and 0.1859 eV with the static one, so the relaxed atoms hold a charge p = −q′(1 − 0.1859/0.4920). After Gake, Kumagai, Freysoldt and Oba, the correction is then the old charge's own, less 0.4920(q′ + p)², plus 0.4920(q + p)², less (q + p)C + (q − q′)C′. C is the constant by which the sudden change of potential at the far atoms differs from a point charge's, and C′ is the old charge's such constant, from its table. That point charge is put on the atom with the largest share of the orbital, if that is over a quarter, and otherwise on the defect. A transition's error bar has those two constants' scatter and the two states' change with k. Levels in the gap were taken with common defects first. The list needn't be complete, and some of its defects may be rare.

### The Cd-on-Eu antisite (0/−1)

Among the native defects, the two relaxed states gave these values.

| State | E_defect − E_perfect (eV) | Far atoms' constant (V) | E_corr (eV) | E_f against the pure elements, at E_F = 0 (eV) |
|---|---|---|---|---|
| Cd-on-Eu antisite at 0 | 23.530 | 0.000 | 0.000 | 4.75 |
| Cd-on-Eu antisite at −1 | 28.833 | 0.018 | 0.203 | 6.38 |

At charge 0, with the atoms of charge −1, VASP ended with these iterations and levels, in eV.

```
       N       E                     dE             d eps       ncg     rms          rms(c)
...
DAV:  17    -0.152521096608E+04    0.22385E-01   -0.14588E-01  3400   0.132E+00    0.420E+00
DAV:  18    -0.152521515503E+04   -0.41889E-02   -0.55267E-02  3336   0.702E-01    0.311E+00
DAV:  19    -0.152521664796E+04   -0.14929E-02   -0.70327E-03  2560   0.358E-01    0.178E+00
DAV:  20    -0.152521714888E+04   -0.50092E-03   -0.16585E-03  1816   0.251E-01    0.132E+00
DAV:  21    -0.152521775228E+04   -0.60340E-03   -0.22673E-03  1936   0.294E-01    0.918E-01
DAV:  22    -0.152521789976E+04   -0.14748E-03   -0.17684E-03  1632   0.256E-01
   1 F= -.15252179E+04 E0= -.15252179E+04  d E =-.218733E-16  mag=    49.0008

  free  energy   TOTEN  =     -1525.21789976 eV
  energy  without entropy=    -1525.21789976  energy(sigma->0) =    -1525.21789976

 spin component 1
 k-point     1 :       0.2300    0.3120    0.3330
  band No.  band energies     occupation
    461       3.8774      1.00000
    462       3.8851      1.00000
    463       3.8919      1.00000
    464       3.9072      1.00000
    465       3.9367      1.00000
    466       3.9470      1.00000
    467       4.2510      0.00000
    468       5.5774      0.00000
    469       5.6366      0.00000
    470       5.7344      0.00000
    471       5.8349      0.00000
    472       5.9826      0.00000
 spin component 2
 k-point     1 :       0.2300    0.3120    0.3330
  band No.  band energies     occupation
    412       1.1750      1.00000
    413       1.2168      1.00000
    414       1.2465      1.00000
    415       1.2766      1.00000
    416       1.2962      1.00000
    417       1.3756      1.00000
    418       4.2622      0.00000
    419       5.5934      0.00000
    420       5.6560      0.00000
    421       5.7509      0.00000
    422       5.8441      0.00000
    423       5.9823      0.00000
```

This single point took 14 min of wall time on 16 CPU cores. Its potentials at the atoms were these, and are compared with those of the old charge's relaxed cell. Its atoms are O 1 to 72, Se 73 to 96, Sr 97 to 104, Cd 105 to 113 and Eu 114 to 120.

```
       1 -76.6553       2 -76.1965       3 -76.3855       4 -76.2632       5 -76.2611
       6 -76.3957       7 -76.1551       8 -76.1305       9 -76.1330      10 -76.3632
      11 -76.2526      12 -76.2585      13 -76.1529      14 -76.1611      15 -76.0809
      16 -76.1994      17 -76.1272      18 -76.1081      19 -75.9828      20 -76.2657
      21 -76.1865      22 -76.1666      23 -76.1427      24 -76.0638      25 -76.1910
      26 -76.3945      27 -76.1875      28 -76.3649      29 -76.0116      30 -76.6488
      31 -76.5110      32 -76.4267      33 -76.0954      34 -76.0363      35 -76.1098
      36 -75.9793      37 -76.2978      38 -76.2978      39 -76.2820      40 -76.4283
      41 -76.3131      42 -76.3160      43 -76.1981      44 -76.1705      45 -76.1925
      46 -76.5011      47 -76.1335      48 -76.1163      49 -76.1770      50 -76.1436
      51 -76.0444      52 -76.1807      53 -75.9978      54 -76.0383      55 -76.1772
      56 -76.0346      57 -75.9086      58 -76.1702      59 -76.2788      60 -76.2535
      61 -76.0383      62 -76.2039      63 -76.6235      64 -76.1567      65 -75.9780
      66 -76.1096      67 -76.0843      68 -76.1605      69 -76.6241      70 -76.7081
      71 -76.1301      72 -76.0447      73 -62.5035      74 -62.5221      75 -62.6391
      76 -62.7265      77 -62.4127      78 -62.4593      79 -62.3818      80 -62.3467
      81 -62.5145      82 -62.6680      83 -62.6828      84 -62.7085      85 -62.7086
      86 -62.7672      87 -62.4606      88 -62.5149      89 -62.3803      90 -62.4795
      91 -62.3574      92 -62.4146      93 -62.3569      94 -62.3507      95 -62.4818
      96 -62.3417      97 -41.1814      98 -40.9090      99 -41.0920     100 -41.0799
     101 -41.0282     102 -40.8206     103 -41.0950     104 -41.2308     105 -43.2654
     106 -43.3681     107 -43.2357     108 -43.1938     109 -44.7281     110 -43.2614
     111 -43.2738     112 -43.1821     113 -43.2596     114 -42.2473     115 -42.2683
     116 -42.2324     117 -42.3453     118 -42.1789     119 -42.1646     120 -42.0057
```

Here p = 0.622, and C = 0.045 V with a scatter of 0.027 V, so the correction is 0.203 − 0.4920 × (−0.378)² + 0.4920 × (0.622)² − (0.622)(0.045) − (+1)(0.018) = +0.278 eV. Charge 0 then relaxes by (−1525.2179 + (0.278)) − (−1525.9755 + (0.000)) = 1.04 eV.

At charge −1, with the atoms of charge 0, VASP ended with these iterations and levels, in eV.

```
       N       E                     dE             d eps       ncg     rms          rms(c)
...
DAV:  18    -0.152048733312E+04   -0.82101E-02   -0.40771E-02  3168   0.654E-01    0.255E+00
DAV:  19    -0.152048932878E+04   -0.19957E-02   -0.13395E-02  2608   0.409E-01    0.266E+00
DAV:  20    -0.152049072535E+04   -0.13966E-02   -0.64573E-03  2528   0.230E-01    0.191E+00
DAV:  21    -0.152049124423E+04   -0.51888E-03   -0.38127E-03  1968   0.299E-01    0.748E-01
DAV:  22    -0.152049216465E+04   -0.92042E-03   -0.20199E-03  1696   0.177E-01    0.905E-01
DAV:  23    -0.152049240040E+04   -0.23575E-03   -0.78302E-04  1272   0.248E-01
   1 F= -.15204924E+04 E0= -.15204924E+04  d E =-.997008E-04  mag=    50.0001

  free  energy   TOTEN  =     -1520.49240040 eV
  energy  without entropy=    -1520.49230070  energy(sigma->0) =    -1520.49235055

 spin component 1
 k-point     1 :       0.2300    0.3120    0.3330
  band No.  band energies     occupation
    462       3.7465      1.00000
    463       3.7623      1.00000
    464       3.7667      1.00000
    465       3.7750      1.00000
    466       3.7861      1.00000
    467       5.4961      0.99895
    468       5.5830      0.00105
    469       5.6578      0.00000
    470       5.7998      0.00000
    471       5.8432      0.00000
    472       6.0242      0.00000
    473       6.0795      0.00000
 spin component 2
 k-point     1 :       0.2300    0.3120    0.3330
  band No.  band energies     occupation
    412       1.1604      1.00000
    413       1.1896      1.00000
    414       1.2490      1.00000
    415       1.2634      1.00000
    416       1.3261      1.00000
    417       1.3955      1.00000
    418       5.5924      0.00000
    419       5.6484      0.00000
    420       5.7000      0.00000
    421       5.8459      0.00000
    422       5.9237      0.00000
    423       6.0860      0.00000
```

This single point took 13 min of wall time on 16 CPU cores. Its potentials at the atoms were these, and are compared with those of the old charge's relaxed cell. Its atoms are O 1 to 72, Se 73 to 96, Sr 97 to 104, Cd 105 to 113 and Eu 114 to 120.

```
       1 -76.3277       2 -76.2721       3 -76.2369       4 -76.3171       5 -76.2689
       6 -76.2695       7 -76.2504       8 -76.2334       9 -76.1862      10 -76.3125
      11 -76.2631      12 -76.2397      13 -76.2657      14 -76.2660      15 -76.2123
      16 -76.2992      17 -76.0067      18 -76.1304      19 -76.0892      20 -76.0870
      21 -75.9854      22 -76.3060      23 -76.1916      24 -76.1711      25 -76.1917
      26 -76.1412      27 -76.3415      28 -76.2300      29 -76.1606      30 -76.1760
      31 -76.0449      32 -76.1588      33 -76.2395      34 -76.1920      35 -76.2397
      36 -76.1083      37 -76.3262      38 -76.1976      39 -76.2568      40 -76.2073
      41 -76.1535      42 -76.3901      43 -76.2970      44 -76.2061      45 -76.1731
      46 -76.1956      47 -76.2498      48 -76.2212      49 -76.2393      50 -76.2927
      51 -76.2217      52 -76.3159      53 -76.0916      54 -76.1856      55 -76.0875
      56 -76.1856      57 -76.0663      58 -76.3240      59 -76.2425      60 -76.1824
      61 -76.2063      62 -76.3307      63 -76.1615      64 -76.2372      65 -76.1430
      66 -76.2117      67 -76.1572      68 -76.3216      69 -76.2318      70 -76.1545
      71 -76.2458      72 -76.1215      73 -62.5222      74 -62.5190      75 -62.3958
      76 -62.4669      77 -62.5137      78 -62.5771      79 -62.5072      80 -62.4600
      81 -62.4924      82 -62.4300      83 -62.3606      84 -62.3177      85 -62.5355
      86 -62.3466      87 -62.4940      88 -62.6321      89 -62.4712      90 -62.6004
      91 -62.5149      92 -62.4272      93 -62.4841      94 -62.4724      95 -62.5815
      96 -62.4673      97 -41.1023      98 -41.0308      99 -41.1926     100 -41.1742
     101 -41.2050     102 -41.0623     103 -41.2060     104 -41.2151     105 -43.2612
     106 -43.2212     107 -43.2775     108 -43.3064     109 -43.1216     110 -43.1940
     111 -43.1530     112 -43.2464     113 -43.2325     114 -42.3162     115 -42.2332
     116 -42.1650     117 -42.1941     118 -42.3264     119 -42.3445     120 -42.2113
```

Here p = 0.000, and C = −0.143 V with a scatter of 0.085 V, so the correction is 0.000 − 0.4920 × (0.000)² + 0.4920 × (−1.000)² − (−1.000)(−0.143) − (−1)(0.000) = +0.349 eV. Charge −1 then relaxes by (−1520.4923 + (0.349)) − (−1520.6719 + (0.203)) = 0.33 eV. At these atoms the electron is spread widely enough to count as a band's, so the defect's own relaxation energy may be larger than this.

The level is the difference of the two formation energies, 6.38 − (4.75) = 1.63 eV above the valence band. A carrier spread out at the other charge's atoms, so the marked energies may be only bounds, with no band shape.

| The carrier comes from or goes to the | Zero-phonon line (eV) | Absorption (eV) | Emission (eV) | Width at 300 K (eV) |
|---|---|---|---|---|
| conduction band | 1.67 − 1.63 = 0.04 | 0.04 + 1.04 = 1.07 ± 0.04 | 0.04 − 0.33 = −0.29 ± 0.09 or less (so no light) |  |
| valence band | 1.63 | 1.63 + 0.33 = 1.96 ± 0.09 or more | 1.63 − 1.04 = 0.60 ± 0.04 |  |

### The Sr-on-Cd antisite (0/−1)

Among the native defects, the two relaxed states gave these values.

| State | E_defect − E_perfect (eV) | Far atoms' constant (V) | E_corr (eV) | E_f against the pure elements, at E_F = 0 (eV) |
|---|---|---|---|---|
| Sr-on-Cd antisite at 0 | 0.181 | 0.000 | 0.000 | −4.70 |
| Sr-on-Cd antisite at −1 | 5.597 | −0.101 | 0.085 | −3.08 |

At charge 0, with the atoms of charge −1, VASP ended with these iterations and levels, in eV.

```
       N       E                     dE             d eps       ncg     rms          rms(c)
...
DAV:  19    -0.154854507619E+04   -0.49297E-02   -0.21054E-02  3096   0.470E-01    0.487E+00
DAV:  20    -0.154854691514E+04   -0.18390E-02   -0.62977E-03  2408   0.297E-01    0.402E+00
DAV:  21    -0.154854803132E+04   -0.11162E-02   -0.57436E-03  2456   0.246E-01    0.207E+00
DAV:  22    -0.154854922094E+04   -0.11896E-02   -0.40114E-03  2352   0.292E-01    0.101E+00
DAV:  23    -0.154854964871E+04   -0.42777E-03   -0.11510E-03  1472   0.226E-01    0.531E-01
DAV:  24    -0.154854981481E+04   -0.16610E-03   -0.63227E-04  1352   0.244E-01
   1 F= -.15485498E+04 E0= -.15485498E+04  d E =-.690882E-27  mag=    56.0007

  free  energy   TOTEN  =     -1548.54981481 eV
  energy  without entropy=    -1548.54981481  energy(sigma->0) =    -1548.54981481

 spin component 1
 k-point     1 :       0.2300    0.3120    0.3330
  band No.  band energies     occupation
    466       3.9153      1.00000
    467       3.9247      1.00000
    468       3.9343      1.00000
    469       3.9474      1.00000
    470       3.9517      1.00000
    471       3.9658      1.00000
    472       4.4173      0.00000
    473       5.6004      0.00000
    474       5.7174      0.00000
    475       5.7806      0.00000
    476       5.9098      0.00000
    477       6.0434      0.00000
 spin component 2
 k-point     1 :       0.2300    0.3120    0.3330
  band No.  band energies     occupation
    410       1.2133      1.00000
    411       1.2563      1.00000
    412       1.2925      1.00000
    413       1.3174      1.00000
    414       1.3606      1.00000
    415       1.3831      1.00000
    416       4.4394      0.00000
    417       5.6584      0.00000
    418       5.7424      0.00000
    419       5.8049      0.00000
    420       5.9325      0.00000
    421       6.0700      0.00000
```

This single point took 9 min of wall time on 16 CPU cores. Its potentials at the atoms were these, and are compared with those of the old charge's relaxed cell. Its atoms are O 1 to 72, Se 73 to 96, Sr 97 to 105, Cd 106 to 112 and Eu 113 to 120.

```
       1 -76.2228       2 -76.2627       3 -76.1763       4 -76.1495       5 -76.1071
       6 -76.2269       7 -76.3867       8 -76.0050       9 -76.1981      10 -76.2549
      11 -75.9621      12 -76.0269      13 -76.1536      14 -76.0622      15 -75.9865
      16 -76.1352      17 -75.9576      18 -76.0102      19 -75.9404      20 -75.9935
      21 -75.8880      22 -76.2446      23 -76.1575      24 -76.1471      25 -75.9586
      26 -76.1302      27 -76.2063      28 -75.9812      29 -75.9645      30 -76.0700
      31 -76.1827      32 -76.1187      33 -76.5153      34 -76.0689      35 -76.1093
      36 -75.9570      37 -76.3775      38 -76.1349      39 -76.5597      40 -76.3945
      41 -76.1802      42 -76.7727      43 -76.0640      44 -76.0796      45 -76.0711
      46 -76.7786      47 -76.1359      48 -76.2611      49 -76.2394      50 -76.0772
      51 -76.0264      52 -76.3739      53 -76.1216      54 -75.9990      55 -75.9265
      56 -75.9974      57 -75.9080      58 -76.1173      59 -76.0790      60 -76.0173
      61 -76.0547      62 -76.2209      63 -76.1276      64 -76.1314      65 -75.9099
      66 -76.1473      67 -76.0814      68 -76.3365      69 -76.0157      70 -75.9995
      71 -76.1296      72 -75.9729      73 -62.5694      74 -62.4478      75 -62.3969
      76 -62.4515      77 -62.4187      78 -62.6852      79 -62.2772      80 -62.3395
      81 -62.2763      82 -62.3137      83 -62.4225      84 -62.3132      85 -62.4536
      86 -62.7599      87 -62.6545      88 -63.1155      89 -62.4214      90 -62.3963
      91 -62.3722      92 -62.3154      93 -62.4058      94 -62.3449      95 -62.4549
      96 -62.3284      97 -40.9313      98 -40.8196      99 -41.0867     100 -41.0863
     101 -40.8192     102 -41.2568     103 -40.7318     104 -41.0575     105 -40.8720
     106 -43.1621     107 -43.1749     108 -43.0731     109 -44.2300     110 -43.3690
     111 -43.0950     112 -43.1618     113 -42.1874     114 -42.1086     115 -42.1541
     116 -42.0040     117 -42.2610     118 -42.3649     119 -42.3117     120 -41.9907
```

Here p = 0.622, and C = 0.047 V with a scatter of 0.054 V, so the correction is 0.085 − 0.4920 × (−0.378)² + 0.4920 × (0.622)² − (0.622)(0.047) − (+1)(−0.101) = +0.277 eV. Charge 0 then relaxes by (−1548.5498 + (0.277)) − (−1549.3237 + (0.000)) = 1.05 eV.

At charge −1, with the atoms of charge 0, VASP ended with these iterations and levels, in eV.

```
       N       E                     dE             d eps       ncg     rms          rms(c)
...
DAV:  18    -0.154367700853E+04   -0.60841E-02   -0.27271E-02  3352   0.549E-01    0.225E+00
DAV:  19    -0.154367956020E+04   -0.25517E-02   -0.70255E-03  3048   0.278E-01    0.155E+00
DAV:  20    -0.154368124304E+04   -0.16828E-02   -0.17202E-03  1632   0.205E-01    0.817E-01
DAV:  21    -0.154368191009E+04   -0.66704E-03   -0.28241E-03  2240   0.208E-01    0.733E-01
DAV:  22    -0.154368218461E+04   -0.27453E-03   -0.62323E-04  1360   0.211E-01    0.471E-01
DAV:  23    -0.154368229173E+04   -0.10712E-03   -0.48237E-04  1264   0.188E-01
   1 F= -.15436823E+04 E0= -.15436815E+04  d E =-.157664E-02  mag=    55.0006

  free  energy   TOTEN  =     -1543.68229173 eV
  energy  without entropy=    -1543.68071509  energy(sigma->0) =    -1543.68150341

 spin component 1
 k-point     1 :       0.2300    0.3120    0.3330
  band No.  band energies     occupation
    466       3.7977      1.00000
    467       3.8074      1.00000
    468       3.8213      1.00000
    469       3.8363      1.00000
    470       3.8397      1.00000
    471       3.8509      1.00000
    472       5.6916      0.00000
    473       5.7380      0.00000
    474       5.8527      0.00000
    475       6.0259      0.00000
    476       6.1399      0.00000
    477       6.1555      0.00000
 spin component 2
 k-point     1 :       0.2300    0.3120    0.3330
  band No.  band energies     occupation
    411       1.2240      1.00000
    412       1.2599      1.00000
    413       1.2826      1.00000
    414       1.3215      1.00000
    415       1.3649      1.00000
    416       5.6478      0.97637
    417       5.7039      0.02363
    418       5.8354      0.00000
    419       6.0105      0.00000
    420       6.1142      0.00000
    421       6.1282      0.00000
    422       6.2693      0.00000
```

This single point took 10 min of wall time on 16 CPU cores. Its potentials at the atoms were these, and are compared with those of the old charge's relaxed cell. Its atoms are O 1 to 72, Se 73 to 96, Sr 97 to 105, Cd 106 to 112 and Eu 113 to 120.

```
       1 -76.2505       2 -76.0586       3 -76.1624       4 -76.2129       5 -76.1260
       6 -76.2770       7 -76.0495       8 -76.0576       9 -76.1202      10 -76.1826
      11 -76.1177      12 -76.1589      13 -76.2119      14 -76.1903      15 -76.1095
      16 -76.2007      17 -75.9918      18 -76.1035      19 -76.0569      20 -76.1141
      21 -76.0245      22 -76.1388      23 -76.1222      24 -76.0958      25 -76.1104
      26 -76.1978      27 -76.2334      28 -76.1198      29 -76.0715      30 -76.1549
      31 -76.0285      32 -76.2163      33 -76.1411      34 -76.1460      35 -76.1709
      36 -76.0286      37 -76.2432      38 -76.1684      39 -76.0899      40 -76.1327
      41 -76.1818      42 -76.2478      43 -76.1677      44 -76.1647      45 -76.1480
      46 -76.1689      47 -76.1541      48 -76.0843      49 -76.1655      50 -76.2001
      51 -76.1361      52 -76.1920      53 -75.9503      54 -76.0963      55 -76.0913
      56 -76.1147      57 -76.0123      58 -76.1846      59 -76.1560      60 -76.1275
      61 -76.0974      62 -76.1893      63 -76.2086      64 -76.2202      65 -76.0622
      66 -76.1560      67 -76.0513      68 -76.1871      69 -76.1619      70 -76.1937
      71 -76.1810      72 -76.0753      73 -62.4676      74 -62.4074      75 -62.3763
      76 -62.5172      77 -62.4633      78 -62.4434      79 -62.4047      80 -62.3571
      81 -62.4319      82 -62.4782      83 -62.4756      84 -62.3953      85 -62.4905
      86 -62.3671      87 -62.3098      88 -62.4915      89 -62.3841      90 -62.4666
      91 -62.4331      92 -62.4052      93 -62.3805      94 -62.4345      95 -62.4470
      96 -62.3989      97 -41.0400      98 -40.9901      99 -41.0736     100 -41.0796
     101 -40.7813     102 -41.0473     103 -40.9205     104 -41.1170     105 -41.0547
     106 -43.1110     107 -43.0793     108 -43.1634     109 -43.0478     110 -43.0623
     111 -43.1638     112 -43.1817     113 -42.1727     114 -42.2396     115 -42.2470
     116 -42.1272     117 -42.1966     118 -42.1935     119 -42.2343     120 -42.1063
```

Here p = 0.000, and C = −0.176 V with a scatter of 0.088 V, so the correction is 0.000 − 0.4920 × (0.000)² + 0.4920 × (−1.000)² − (−1.000)(−0.176) − (−1)(0.000) = +0.316 eV. Charge −1 then relaxes by (−1543.6815 + (0.316)) − (−1543.9079 + (0.085)) = 0.46 eV. At these atoms the electron is spread widely enough to count as a band's, so the defect's own relaxation energy may be larger than this.

The level is the difference of the two formation energies, −3.08 − (−4.70) = 1.63 eV above the valence band. A carrier spread out at the other charge's atoms, so the marked energies may be only bounds, with no band shape.

| The carrier comes from or goes to the | Zero-phonon line (eV) | Absorption (eV) | Emission (eV) | Width at 300 K (eV) |
|---|---|---|---|---|
| conduction band | 1.67 − 1.63 = 0.04 | 0.04 + 1.05 = 1.09 ± 0.15 | 0.04 − 0.46 = −0.41 ± 0.09 or less (so no light) |  |
| valence band | 1.63 | 1.63 + 0.46 = 2.08 ± 0.09 or more | 1.63 − 1.05 = 0.58 ± 0.15 |  |

### The Eu-on-Cd antisite (0/−1)

Among the native defects, the two relaxed states gave these values.

| State | E_defect − E_perfect (eV) | Far atoms' constant (V) | E_corr (eV) | E_f against the pure elements, at E_F = 0 (eV) |
|---|---|---|---|---|
| Eu-on-Cd antisite at 0 | −23.384 | 0.000 | 0.000 | −4.61 |
| Eu-on-Cd antisite at −1 | −17.982 | −0.092 | 0.094 | −2.98 |

At charge 0, with the atoms of charge −1, VASP ended with these iterations and levels, in eV.

```
       N       E                     dE             d eps       ncg     rms          rms(c)
...
DAV:  17    -0.157207519997E+04    0.63072E-02   -0.38820E-02  3520   0.510E-01    0.317E+00
DAV:  18    -0.157207466161E+04    0.53836E-03   -0.14184E-02  3488   0.428E-01    0.296E+00
DAV:  19    -0.157207649460E+04   -0.18330E-02   -0.43003E-03  2456   0.285E-01    0.209E+00
DAV:  20    -0.157207705036E+04   -0.55577E-03   -0.29134E-03  2040   0.299E-01    0.122E+00
DAV:  21    -0.157207715861E+04   -0.10824E-03   -0.27624E-03  1904   0.200E-01    0.102E+00
DAV:  22    -0.157207720776E+04   -0.49147E-04   -0.80590E-04  1360   0.222E-01
   1 F= -.15720772E+04 E0= -.15720772E+04  d E =-.265324E-16  mag=    63.0012

  free  energy   TOTEN  =     -1572.07720776 eV
  energy  without entropy=    -1572.07720776  energy(sigma->0) =    -1572.07720776

 spin component 1
 k-point     1 :       0.2300    0.3120    0.3330
  band No.  band energies     occupation
    473       3.9065      1.00000
    474       3.9226      1.00000
    475       3.9333      1.00000
    476       3.9438      1.00000
    477       3.9487      1.00000
    478       3.9573      1.00000
    479       4.3743      0.00000
    480       5.5439      0.00000
    481       5.7200      0.00000
    482       5.7657      0.00000
    483       5.9018      0.00000
    484       6.0337      0.00000
 spin component 2
 k-point     1 :       0.2300    0.3120    0.3330
  band No.  band energies     occupation
    410       1.2060      1.00000
    411       1.2560      1.00000
    412       1.2864      1.00000
    413       1.3129      1.00000
    414       1.3628      1.00000
    415       1.3832      1.00000
    416       4.4029      0.00000
    417       5.6068      0.00000
    418       5.7460      0.00000
    419       5.7910      0.00000
    420       5.9265      0.00000
    421       6.0658      0.00000
```

This single point took 12 min of wall time on 16 CPU cores. Its potentials at the atoms were these, and are compared with those of the old charge's relaxed cell. Its atoms are O 1 to 72, Se 73 to 96, Sr 97 to 104, Cd 105 to 111 and Eu 112 to 120.

```
       1 -76.2093       2 -76.2831       3 -76.1553       4 -76.1522       5 -76.1145
       6 -76.2101       7 -76.4088       8 -76.0529       9 -76.2066      10 -76.2425
      11 -75.9886      12 -76.0133      13 -76.1393      14 -76.0559      15 -75.9647
      16 -76.1449      17 -75.9669      18 -75.9955      19 -75.9344      20 -76.0099
      21 -75.9207      22 -76.2643      23 -76.1995      24 -76.2041      25 -75.9583
      26 -76.1329      27 -76.2217      28 -75.9972      29 -75.9686      30 -76.0637
      31 -76.2029      32 -76.1262      33 -76.6060      34 -76.0704      35 -76.1389
      36 -75.9843      37 -76.4057      38 -76.1276      39 -76.5541      40 -76.4255
      41 -76.1873      42 -76.8410      43 -76.0592      44 -76.0705      45 -76.0568
      46 -76.8013      47 -76.1543      48 -76.2757      49 -76.2772      50 -76.0681
      51 -76.0326      52 -76.3859      53 -76.1313      54 -76.0256      55 -75.9247
      56 -76.0042      57 -75.9094      58 -76.1292      59 -76.0863      60 -76.0115
      61 -76.0814      62 -76.2412      63 -76.1392      64 -76.1178      65 -75.9048
      66 -76.1418      67 -76.0978      68 -76.3869      69 -76.0065      70 -76.0037
      71 -76.1145      72 -75.9628      73 -62.6059      74 -62.4491      75 -62.3893
      76 -62.4357      77 -62.4054      78 -62.6830      79 -62.2669      80 -62.3525
      81 -62.2719      82 -62.3104      83 -62.4304      84 -62.3150      85 -62.4427
      86 -62.7865      87 -62.6577      88 -63.1905      89 -62.4448      90 -62.4071
      91 -62.3768      92 -62.2993      93 -62.4275      94 -62.3431      95 -62.4630
      96 -62.3320      97 -40.9385      98 -40.8273      99 -41.1286     100 -41.1143
     101 -41.2812     102 -40.7418     103 -41.0538     104 -40.8708     105 -43.1458
     106 -43.1545     107 -43.0742     108 -44.2016     109 -43.3811     110 -43.0948
     111 -43.1564     112 -42.1003     113 -42.1928     114 -42.0981     115 -42.1508
     116 -41.9940     117 -42.2879     118 -42.4063     119 -42.3484     120 -42.0077
```

Here p = 0.622, and C = 0.163 V with a scatter of 0.256 V, so the correction is 0.094 − 0.4920 × (−0.378)² + 0.4920 × (0.622)² − (0.622)(0.163) − (+1)(−0.092) = +0.205 eV. Charge 0 then relaxes by (−1572.0772 + (0.205)) − (−1572.8895 + (0.000)) = 1.02 eV.

At charge −1, with the atoms of charge 0, VASP ended with these iterations and levels, in eV.

```
       N       E                     dE             d eps       ncg     rms          rms(c)
...
DAV:  17    -0.156728084618E+04    0.77074E-02   -0.11466E-01  3424   0.773E-01    0.321E+00
DAV:  18    -0.156728377985E+04   -0.29337E-02   -0.27282E-02  3448   0.505E-01    0.231E+00
DAV:  19    -0.156728550196E+04   -0.17221E-02   -0.90923E-03  2232   0.239E-01    0.181E+00
DAV:  20    -0.156728749790E+04   -0.19959E-02   -0.11345E-02  3056   0.253E-01    0.157E+00
DAV:  21    -0.156728817730E+04   -0.67941E-03   -0.33868E-03  1544   0.188E-01    0.883E-01
DAV:  22    -0.156728833200E+04   -0.15469E-03   -0.17381E-03  1312   0.194E-01
   1 F= -.15672883E+04 E0= -.15672878E+04  d E =-.101838E-02  mag=    64.0004

  free  energy   TOTEN  =     -1567.28833200 eV
  energy  without entropy=    -1567.28731362  energy(sigma->0) =    -1567.28782281

 spin component 1
 k-point     1 :       0.2300    0.3120    0.3330
  band No.  band energies     occupation
    474       3.8844      1.00000
    475       3.8942      1.00000
    476       3.9126      1.00000
    477       3.9184      1.00000
    478       3.9416      1.00000
    479       5.6068      0.98586
    480       5.6688      0.01414
    481       5.8031      0.00000
    482       5.9824      0.00000
    483       6.0839      0.00000
    484       6.0937      0.00000
    485       6.2231      0.00000
 spin component 2
 k-point     1 :       0.2300    0.3120    0.3330
  band No.  band energies     occupation
    410       1.2018      1.00000
    411       1.2280      1.00000
    412       1.2554      1.00000
    413       1.2829      1.00000
    414       1.3225      1.00000
    415       1.3585      1.00000
    416       5.7045      0.00000
    417       5.7395      0.00000
    418       5.8617      0.00000
    419       6.0317      0.00000
    420       6.1408      0.00000
    421       6.1561      0.00000
```

This single point took 9 min of wall time on 16 CPU cores. Its potentials at the atoms were these, and are compared with those of the old charge's relaxed cell. Its atoms are O 1 to 72, Se 73 to 96, Sr 97 to 104, Cd 105 to 111 and Eu 112 to 120.

```
       1 -76.2610       2 -76.1210       3 -76.1615       4 -76.2086       5 -76.1459
       6 -76.3083       7 -76.0552       8 -76.0972       9 -76.1238      10 -76.2025
      11 -76.0989      12 -76.1424      13 -76.2102      14 -76.1865      15 -76.1176
      16 -76.2322      17 -75.9843      18 -76.0945      19 -76.0737      20 -76.1499
      21 -76.0690      22 -76.1118      23 -76.1610      24 -76.1381      25 -76.0829
      26 -76.2537      27 -76.2311      28 -76.1772      29 -76.0498      30 -76.1754
      31 -76.0437      32 -76.2424      33 -76.1246      34 -76.1653      35 -76.1441
      36 -76.0322      37 -76.2842      38 -76.1611      39 -76.1240      40 -76.1512
      41 -76.2077      42 -76.2531      43 -76.1827      44 -76.1584      45 -76.1393
      46 -76.1769      47 -76.1582      48 -76.0841      49 -76.1249      50 -76.1861
      51 -76.1544      52 -76.1972      53 -75.9783      54 -76.0834      55 -76.1275
      56 -76.1233      57 -76.0327      58 -76.1986      59 -76.1529      60 -76.1178
      61 -76.0902      62 -76.1670      63 -76.2424      64 -76.2293      65 -76.0716
      66 -76.1872      67 -76.0743      68 -76.1784      69 -76.1325      70 -76.2102
      71 -76.1711      72 -76.0725      73 -62.5108      74 -62.4169      75 -62.3792
      76 -62.5327      77 -62.4728      78 -62.4314      79 -62.4147      80 -62.3756
      81 -62.4086      82 -62.5165      83 -62.5083      84 -62.4242      85 -62.4941
      86 -62.3762      87 -62.3485      88 -62.4817      89 -62.3909      90 -62.4825
      91 -62.4305      92 -62.3911      93 -62.3739      94 -62.4459      95 -62.4438
      96 -62.4241      97 -41.0721      98 -41.0033      99 -41.0989     100 -41.0838
     101 -41.0578     102 -40.9334     103 -41.1241     104 -41.0471     105 -43.1276
     106 -43.0861     107 -43.1672     108 -43.0765     109 -43.0861     110 -43.1799
     111 -43.1868     112 -42.0077     113 -42.1565     114 -42.2377     115 -42.2420
     116 -42.1104     117 -42.2201     118 -42.2074     119 -42.2440     120 -42.1037
```

Here p = 0.000, and C = −0.180 V with a scatter of 0.090 V, so the correction is 0.000 − 0.4920 × (0.000)² + 0.4920 × (−1.000)² − (−1.000)(−0.180) − (−1)(0.000) = +0.312 eV. Charge −1 then relaxes by (−1567.2878 + (0.312)) − (−1567.4874 + (0.094)) = 0.42 eV. At these atoms the electron is spread widely enough to count as a band's, so the defect's own relaxation energy may be larger than this.

The level is the difference of the two formation energies, −2.98 − (−4.61) = 1.62 eV above the valence band. A carrier spread out at the other charge's atoms, so the marked energies may be only bounds, with no band shape.

| The carrier comes from or goes to the | Zero-phonon line (eV) | Absorption (eV) | Emission (eV) | Width at 300 K (eV) |
|---|---|---|---|---|
| conduction band | 1.67 − 1.62 = 0.05 | 0.05 + 1.02 = 1.07 ± 0.21 | 0.05 − 0.42 = −0.37 ± 0.10 or less (so no light) |  |
| valence band | 1.62 | 1.62 + 0.42 = 2.04 ± 0.10 or more | 1.62 − 1.02 = 0.60 ± 0.21 |  |

### The O vacancy (0/−1)

Among the native defects, the two relaxed states gave these values.

| State | E_defect − E_perfect (eV) | Far atoms' constant (V) | E_corr (eV) | E_f against the pure elements, at E_F = 0 (eV) |
|---|---|---|---|---|
| O vacancy at 0 | 8.449 | 0.000 | 0.000 | 2.77 |
| O vacancy at −1 | 13.424 | 0.000 | 0.186 | 4.06 |

At charge 0, with the atoms of charge −1, VASP ended with these iterations and levels, in eV.

```
       N       E                     dE             d eps       ncg     rms          rms(c)
...
DAV:  23    -0.154032634185E+04    0.13208E-02   -0.40458E-03  1924   0.670E-01    0.103E+00
DAV:  24    -0.154032442744E+04    0.19144E-02   -0.81863E-03  2424   0.102E+00    0.752E-01
DAV:  25    -0.154032368866E+04    0.73878E-03   -0.83528E-03  2104   0.668E-01    0.746E-01
DAV:  26    -0.154032402445E+04   -0.33579E-03   -0.78960E-03  2200   0.451E-01    0.779E-01
DAV:  27    -0.154032476927E+04   -0.74482E-03   -0.77388E-03  2048   0.210E-01    0.574E-01
DAV:  28    -0.154032484972E+04   -0.80454E-04   -0.96905E-04  1240   0.182E-01
   1 F= -.15403248E+04 E0= -.15403248E+04  d E =-.577955E-09  mag=    56.0001

  free  energy   TOTEN  =     -1540.32484972 eV
  energy  without entropy=    -1540.32484972  energy(sigma->0) =    -1540.32484972

 spin component 1
 k-point     1 :       0.2300    0.3120    0.3330
  band No.  band energies     occupation
    464       3.8016      1.00000
    465       3.8065      1.00000
    466       3.8208      1.00000
    467       3.8246      1.00000
    468       3.8750      1.00000
    469       3.9033      1.00000
    470       4.0672      0.00000
    471       4.9116      0.00000
    472       5.4733      0.00000
    473       5.6227      0.00000
    474       5.7466      0.00000
    475       5.8578      0.00000
 spin component 2
 k-point     1 :       0.2300    0.3120    0.3330
  band No.  band energies     occupation
    408       1.2019      1.00000
    409       1.2565      1.00000
    410       1.2834      1.00000
    411       1.3382      1.00000
    412       1.3653      1.00000
    413       2.1058      1.00000
    414       4.1166      0.00000
    415       4.9346      0.00000
    416       5.5007      0.00000
    417       5.6525      0.00000
    418       5.7736      0.00000
    419       5.8730      0.00000
```

This single point took 19 min of wall time on 16 CPU cores. Its potentials at the atoms were these, and are compared with those of the old charge's relaxed cell. Its atoms are O 1 to 71, Se 72 to 95, Sr 96 to 103, Cd 104 to 111 and Eu 112 to 119.

```
       1 -76.2782       2 -76.6587       3 -76.2209       4 -76.1925       5 -76.2238
       6 -76.2412       7 -76.6918       8 -76.5083       9 -76.2816      10 -76.4114
      11 -76.2270      12 -76.1179      13 -76.1203      14 -76.0503      15 -76.1456
      16 -75.9755      17 -76.1210      18 -75.8713      19 -76.0381      20 -75.9728
      21 -76.5252      22 -76.1892      23 -76.2349      24 -76.2075      25 -76.1156
      26 -76.2608      27 -76.2274      28 -76.3878      29 -76.0959      30 -76.0243
      31 -76.1422      32 -76.2711      33 -76.0165      34 -76.1544      35 -76.0846
      36 -76.3970      37 -76.1914      38 -76.6617      39 -76.1702      40 -76.1447
      41 -76.6157      42 -76.1136      43 -76.1395      44 -76.1973      45 -76.2437
      46 -76.0690      47 -76.1467      48 -76.2418      49 -76.4776      50 -76.4191
      51 -76.2932      52 -76.2843      53 -76.2844      54 -75.9816      55 -76.0807
      56 -75.9621      57 -76.1712      58 -76.1170      59 -76.0907      60 -76.0360
      61 -76.2340      62 -76.1568      63 -76.0752      64 -75.9332      65 -76.2083
      66 -76.0686      67 -76.4279      68 -76.0776      69 -76.0637      70 -76.2057
      71 -75.9679      72 -62.5978      73 -62.4650      74 -62.4372      75 -62.4655
      76 -62.4016      77 -61.5626      78 -62.3497      79 -62.7121      80 -62.5333
      81 -62.3920      82 -62.4059      83 -62.3713      84 -62.5077      85 -62.4432
      86 -62.8033      87 -62.7854      88 -62.4552      89 -62.4400      90 -62.8627
      91 -62.4037      92 -62.3523      93 -62.2915      94 -62.5191      95 -62.4116
      96 -41.0441      97 -40.9751      98 -41.1628      99 -41.0292     100 -41.1971
     101 -40.8934     102 -41.2371     103 -41.0775     104 -43.2261     105 -43.2453
     106 -43.7889     107 -43.3631     108 -44.3076     109 -43.2739     110 -43.1347
     111 -43.1514     112 -42.3752     113 -42.1572     114 -42.1742     115 -42.4027
     116 -42.3326     117 -42.4743     118 -42.3394     119 -42.0847
```

Here p = 0.622, and C = 0.068 V with a scatter of 0.079 V, so the correction is 0.186 − 0.4920 × (−0.378)² + 0.4920 × (0.622)² − (0.622)(0.068) − (+1)(0.000) = +0.264 eV. Charge 0 then relaxes by (−1540.3248 + (0.264)) − (−1541.0560 + (0.000)) = 1.00 eV.

At charge −1, with the atoms of charge 0, VASP ended with these iterations and levels, in eV.

```
       N       E                     dE             d eps       ncg     rms          rms(c)
...
DAV:  17    -0.153564296448E+04   -0.44611E-02   -0.53253E-02  3456   0.640E-01    0.336E+00
DAV:  18    -0.153564726801E+04   -0.43035E-02   -0.18856E-02  3280   0.410E-01    0.225E+00
DAV:  19    -0.153564796957E+04   -0.70156E-03   -0.91589E-03  2912   0.331E-01    0.160E+00
DAV:  20    -0.153564809790E+04   -0.12833E-03   -0.87489E-03  2800   0.245E-01    0.110E+00
DAV:  21    -0.153564851989E+04   -0.42199E-03   -0.21898E-03  1568   0.198E-01    0.917E-01
DAV:  22    -0.153564874172E+04   -0.22183E-03   -0.18273E-03  1704   0.198E-01
   1 F= -.15356487E+04 E0= -.15356483E+04  d E =-.862374E-03  mag=    56.9997

  free  energy   TOTEN  =     -1535.64874172 eV
  energy  without entropy=    -1535.64787934  energy(sigma->0) =    -1535.64831053

 spin component 1
 k-point     1 :       0.2300    0.3120    0.3330
  band No.  band energies     occupation
    465       3.8491      1.00000
    466       3.8539      1.00000
    467       3.8702      1.00000
    468       3.8924      1.00000
    469       3.9074      1.00000
    470       5.4295      0.98833
    471       5.4936      0.01167
    472       5.5896      0.00000
    473       5.7314      0.00000
    474       5.8624      0.00000
    475       5.9423      0.00000
    476       6.0362      0.00000
 spin component 2
 k-point     1 :       0.2300    0.3120    0.3330
  band No.  band energies     occupation
    408       1.1275      1.00000
    409       1.1945      1.00000
    410       1.2205      1.00000
    411       1.2302      1.00000
    412       1.2928      1.00000
    413       3.1817      1.00000
    414       5.5518      0.00000
    415       5.5713      0.00000
    416       5.6503      0.00000
    417       5.7951      0.00000
    418       5.9660      0.00000
    419       6.0125      0.00000
```

This single point took 9 min of wall time on 16 CPU cores. Its potentials at the atoms were these, and are compared with those of the old charge's relaxed cell. Its atoms are O 1 to 71, Se 72 to 95, Sr 96 to 103, Cd 104 to 111 and Eu 112 to 119.

```
       1 -76.3913       2 -76.2078       3 -76.3223       4 -76.2328       5 -76.2974
       6 -76.4313       7 -76.1974       8 -76.1333       9 -76.3250      10 -76.1749
      11 -76.2104      12 -76.2317      13 -76.3115      14 -76.2429      15 -76.3439
      16 -76.1226      17 -76.1079      18 -76.1276      19 -76.2244      20 -76.0988
      21 -75.7287      22 -76.2606      23 -76.2068      24 -76.1292      25 -76.3256
      26 -76.3136      27 -76.2575      28 -76.0648      29 -76.2583      30 -76.1788
      31 -76.3130      32 -76.2439      33 -76.2408      34 -76.1788      35 -76.0557
      36 -76.3886      37 -76.3013      38 -76.2828      39 -76.3206      40 -76.2795
      41 -76.3763      42 -76.3197      43 -76.2348      44 -76.1849      45 -76.3142
      46 -76.2795      47 -76.2366      48 -76.1896      49 -76.2406      50 -76.1567
      51 -75.4944      52 -76.0612      53 -76.1524      54 -76.0947      55 -76.2141
      56 -76.1077      57 -76.3168      58 -76.2179      59 -76.2128      60 -76.2431
      61 -76.2944      62 -76.3071      63 -76.2835      64 -76.1803      65 -76.2754
      66 -76.1171      67 -76.3066      68 -76.2658      69 -76.1909      70 -76.2024
      71 -76.0791      72 -62.6194      73 -62.4937      74 -62.5442      75 -62.6461
      76 -62.4573      77 -60.3755      78 -62.5441      79 -62.4053      80 -62.4318
      81 -62.4797      82 -62.5809      83 -62.5169      84 -62.5698      85 -62.5524
      86 -62.4868      87 -62.6138      88 -62.4566      89 -62.6240      90 -62.4483
      91 -62.4506      92 -62.5311      93 -62.5165      94 -62.5620      95 -62.5130
      96 -41.2263      97 -41.0137      98 -41.2092      99 -41.2140     100 -41.0362
     101 -41.0527     102 -41.2163     103 -41.1671     104 -43.3085     105 -43.2678
     106 -43.0497     107 -43.2304     108 -43.1389     109 -43.2809     110 -43.2920
     111 -43.2848     112 -42.1719     113 -42.3486     114 -42.3475     115 -42.0434
     116 -42.2975     117 -42.3262     118 -42.3636     119 -42.2173
```

Here p = 0.000, and C = −0.124 V with a scatter of 0.054 V, so the correction is 0.000 − 0.4920 × (0.000)² + 0.4920 × (−1.000)² − (−1.000)(−0.124) − (−1)(0.000) = +0.368 eV. Charge −1 then relaxes by (−1535.6483 + (0.368)) − (−1536.0809 + (0.186)) = 0.61 eV. At these atoms the electron is spread widely enough to count as a band's, so the defect's own relaxation energy may be larger than this.

The level is the difference of the two formation energies, 4.06 − (2.77) = 1.29 eV above the valence band. A carrier spread out at the other charge's atoms, so the marked energies may be only bounds, with no band shape.

| The carrier comes from or goes to the | Zero-phonon line (eV) | Absorption (eV) | Emission (eV) | Width at 300 K (eV) |
|---|---|---|---|---|
| conduction band | 1.67 − 1.29 = 0.38 | 0.38 + 1.00 = 1.38 ± 0.07 | 0.38 − 0.61 = −0.23 ± 0.06 or less (so no light) |  |
| valence band | 1.29 | 1.29 + 0.61 = 1.90 ± 0.06 or more | 1.29 − 1.00 = 0.29 ± 0.07 |  |

### Limits

Only two points fix each parabola, so a large change of structure is described roughly. No transition's strength was calculated, nor the rate at which it would pass without light, so these are where bands would lie and not how bright they would be. An absorption above the gap would be hidden by the crystal's own. The error bars leave out the cell's size and the functional.
